# Simulated properties of Yb8Sm4Eu15, polymorph F3 (part 2 of 3)

Yb8Sm4Eu15 is treated as an alloy, with no charges. A structure search gave the polymorphs and their orderings their names. “The learned potential” is the interatomic potential of that search. Our DFT code, like VASP, is a plane-wave DFT code. These logs supplement a report on the compound, whose other calculations supply the inputs that aren't derived here.

F3-333, an ordering of polymorph F3, as calculated in r²SCAN+rVV10 with no U, in fractional coordinates:
P1; a 12.844, b 13.028, c 14.246, α 75.3, β 85.6, γ 73.7
Yb 0.999 0.000 0.999
Yb 0.781 0.111 0.223
Yb 0.704 0.148 0.964
Yb 0.665 0.667 0.332
Yb 0.444 0.779 0.554
Yb 0.685 0.908 0.647
Yb 0.925 0.037 0.741
Yb 0.222 0.891 0.776
Yb 0.204 0.647 0.463
Yb 0.575 0.463 0.760
Yb 0.426 0.536 0.241
Yb 0.758 0.871 0.907
Yb 0.389 0.056 0.610
Yb 0.650 0.426 0.020
Yb 0.165 0.166 0.834
Yb 0.148 0.926 0.516
Sm 0.462 0.020 0.870
Sm 0.353 0.574 0.981
Sm 0.186 0.407 0.149
Sm 0.316 0.091 0.352
Sm 0.484 0.258 0.186
Sm 0.630 0.185 0.704
Sm 0.518 0.742 0.813
Sm 0.408 0.297 0.927
Eu 0.833 0.834 0.166
Eu 0.241 0.130 0.092
Eu 0.537 0.980 0.129
Eu 0.945 0.276 0.056
Eu 0.075 0.962 0.257
Eu 0.592 0.704 0.073
Eu 0.741 0.630 0.591
Eu 0.037 0.482 0.631
Eu 0.112 0.444 0.890
Eu 0.056 0.723 0.943
Eu 0.853 0.075 0.482
Eu 0.815 0.593 0.850
Eu 0.982 0.760 0.684
Eu 0.093 0.203 0.575
Eu 0.962 0.518 0.371
Eu 0.889 0.555 0.111
Eu 0.369 0.814 0.295
Eu 0.130 0.685 0.203
Eu 0.333 0.332 0.668
Eu 0.557 0.221 0.446
Eu 0.723 0.388 0.280
Eu 0.796 0.351 0.539
Eu 0.613 0.944 0.387
Eu 0.908 0.798 0.425
Eu 0.871 0.314 0.797
Eu 0.500 0.499 0.500
Eu 0.278 0.612 0.722
Eu 0.295 0.853 0.036
Eu 0.261 0.368 0.408
Eu 0.020 0.239 0.315
Yb has 13 or 14 neighbours at 3.73–4.39 Å (uncounted ones from 4.35); Sm has 14 neighbours at 3.75–4.38 Å; Eu has 13 or 14 neighbours at 3.73–4.39 Å (uncounted ones from 4.38).

F3-596, an ordering of polymorph F3, as calculated in r²SCAN+rVV10 with no U, in fractional coordinates:
P1; a 12.844, b 13.028, c 14.246, α 75.3, β 85.6, γ 73.7
Yb 0.241 0.130 0.092
Yb 0.945 0.276 0.056
Yb 0.704 0.148 0.964
Yb 0.741 0.630 0.591
Yb 0.462 0.020 0.870
Yb 0.853 0.075 0.482
Yb 0.925 0.037 0.741
Yb 0.982 0.760 0.684
Yb 0.353 0.574 0.981
Yb 0.426 0.536 0.241
Yb 0.723 0.388 0.280
Yb 0.389 0.056 0.610
Yb 0.871 0.314 0.797
Yb 0.650 0.426 0.020
Yb 0.278 0.612 0.722
Yb 0.020 0.239 0.315
Sm 0.222 0.891 0.776
Sm 0.333 0.332 0.668
Sm 0.316 0.091 0.352
Sm 0.484 0.258 0.186
Sm 0.500 0.499 0.500
Sm 0.408 0.297 0.927
Sm 0.261 0.368 0.408
Sm 0.148 0.926 0.516
Eu 0.833 0.834 0.166
Eu 0.537 0.980 0.129
Eu 0.999 0.000 0.999
Eu 0.781 0.111 0.223
Eu 0.075 0.962 0.257
Eu 0.592 0.704 0.073
Eu 0.037 0.482 0.631
Eu 0.112 0.444 0.890
Eu 0.665 0.667 0.332
Eu 0.444 0.779 0.554
Eu 0.056 0.723 0.943
Eu 0.685 0.908 0.647
Eu 0.815 0.593 0.850
Eu 0.204 0.647 0.463
Eu 0.575 0.463 0.760
Eu 0.093 0.203 0.575
Eu 0.962 0.518 0.371
Eu 0.889 0.555 0.111
Eu 0.369 0.814 0.295
Eu 0.130 0.685 0.203
Eu 0.557 0.221 0.446
Eu 0.186 0.407 0.149
Eu 0.796 0.351 0.539
Eu 0.613 0.944 0.387
Eu 0.908 0.798 0.425
Eu 0.758 0.871 0.907
Eu 0.630 0.185 0.704
Eu 0.295 0.853 0.036
Eu 0.518 0.742 0.813
Eu 0.165 0.166 0.834
Yb has 13 or 14 neighbours at 3.74–4.39 Å (uncounted ones from 4.37); Sm has 13 or 14 neighbours at 3.75–4.38 Å (uncounted ones from 4.38); Eu has 13 or 14 neighbours at 3.73–4.39 Å (uncounted ones from 4.37).

F3-866, an ordering of polymorph F3, as calculated in r²SCAN+rVV10 with no U, in fractional coordinates:
P1; a 12.844, b 13.028, c 14.246, α 75.3, β 85.6, γ 73.7
Yb 0.075 0.962 0.257
Yb 0.462 0.020 0.870
Yb 0.056 0.723 0.943
Yb 0.222 0.891 0.776
Yb 0.575 0.463 0.760
Yb 0.962 0.518 0.371
Yb 0.130 0.685 0.203
Yb 0.316 0.091 0.352
Yb 0.426 0.536 0.241
Yb 0.613 0.944 0.387
Yb 0.908 0.798 0.425
Yb 0.758 0.871 0.907
Yb 0.650 0.426 0.020
Yb 0.295 0.853 0.036
Yb 0.408 0.297 0.927
Yb 0.148 0.926 0.516
Sm 0.592 0.704 0.073
Sm 0.741 0.630 0.591
Sm 0.037 0.482 0.631
Sm 0.665 0.667 0.332
Sm 0.853 0.075 0.482
Sm 0.369 0.814 0.295
Sm 0.333 0.332 0.668
Sm 0.500 0.499 0.500
Eu 0.833 0.834 0.166
Eu 0.241 0.130 0.092
Eu 0.537 0.980 0.129
Eu 0.999 0.000 0.999
Eu 0.945 0.276 0.056
Eu 0.781 0.111 0.223
Eu 0.704 0.148 0.964
Eu 0.112 0.444 0.890
Eu 0.444 0.779 0.554
Eu 0.685 0.908 0.647
Eu 0.815 0.593 0.850
Eu 0.925 0.037 0.741
Eu 0.204 0.647 0.463
Eu 0.982 0.760 0.684
Eu 0.093 0.203 0.575
Eu 0.889 0.555 0.111
Eu 0.557 0.221 0.446
Eu 0.353 0.574 0.981
Eu 0.186 0.407 0.149
Eu 0.723 0.388 0.280
Eu 0.796 0.351 0.539
Eu 0.484 0.258 0.186
Eu 0.389 0.056 0.610
Eu 0.871 0.314 0.797
Eu 0.630 0.185 0.704
Eu 0.278 0.612 0.722
Eu 0.518 0.742 0.813
Eu 0.261 0.368 0.408
Eu 0.165 0.166 0.834
Eu 0.020 0.239 0.315
Yb has 13 or 14 neighbours at 3.73–4.39 Å (uncounted ones from 4.35); Sm has 13 or 14 neighbours at 3.74–4.38 Å (uncounted ones from 4.39); Eu has 13 or 14 neighbours at 3.73–4.39 Å (uncounted ones from 4.38).

A calculation below may use another cell or other axes, or relax the structure again.

## Vibrations at the zone centre, in DFT: polymorph F3 of Yb8Sm4Eu15

Polymorph F3 of Yb8Sm4Eu15 has several orderings, and each that is calculated stands for those nearest to it. At 300 K, ordering F3-333 (P1) stands for 64%, ordering F3-596 (P1) stands for 23% and ordering F3-866 (P1) stands for 12% of the polymorph. Orderings that stand for the other 1% weren't taken further.

### Ordering F3-866 (P1)

#### The relaxed cell

A calculation with spin can converge on a state that isn't the lowest. With a U, here 4 eV on Eu, several fillings of a partly filled shell can each be self-consistent too. So a single point in r²SCAN+rVV10+U came before the relaxation, on a coarse k-mesh and with scf.lower_state_search set to standard. At that setting our DFT code can try other magnetic orders of the same cell and keep a lower one. It doesn't always try any, and no setting proves that a state is the lowest.

That run ended at an energy of -541682.8382 eV, with a net moment of 207.87 μB in its cell. The relaxed cell has a net moment of 206.29 μB, with opposed moments (29 Eu up, 1 Eu down).

Frequencies are curvatures of the energy at its minimum, and a low one moves a lot with a small error in the structure. So the cell and the atoms were relaxed again with the settings that give the forces: r²SCAN+rVV10 with a Hubbard U of 4 eV on Eu in our DFT code, with projector-augmented waves up to 500 eV and a mesh of 3×3×3 k-points through Γ. All the runs here are without spin–orbit coupling. Our DFT code's steps follow, between which the energy can also shift slightly as the basis follows the cell. The aim was forces under 0.004 eV/Å and stresses under 0.01 GPa.

| Step | Energy above the lowest (meV/atom) | Largest force component (eV/Å) | Pressure (GPa) |
| --- | --- | --- | --- |
| 1 | 15.996 | 0.3494 | -0.888 |
| 2 | 2.847 | 0.1106 | -0.354 |
| 3 | 0.220 | 0.0456 | 0.083 |
| 4 | 0.042 | 0.0123 | 0.027 |
| 5 | 0.050 | 0.0406 | -0.006 |
| 6 | 0.007 | 0.0132 | -0.004 |
| 7 | 0.000 | 0.0028 | 0.001 |
| 8 | 0.514 | 0.0028 | -0.013 |
| 9 | 0.503 | 0.0010 | 0.000 |
| 10 | 0.512 | 0.0010 | 0.000 |

The volume went from 40.978 to 39.006 Å³ per atom. The total energy at rest is -10031.1791 eV per atom, which compares only with runs of the same build and settings and the same U. The space group is P1 and the point group 1. The primitive cell that it returned, averaged over that symmetry, has these vectors, as rows in Å. They fix the Cartesian axes x, y and z of every tensor below:

```
12.5825  -0.0367  -0.0305
 3.5489  12.3299  -0.0058
 1.0244   3.4064  13.5636
```

| Atom | Fractional coordinates in the primitive cell | Moment (μB) |
| --- | --- | --- |
| Eu1 | 0.83529 0.82942 0.17436 | 7.14 |
| Eu2 | 0.24665 0.12429 0.09360 | 7.16 |
| Eu3 | 0.54058 0.97373 0.13491 | 7.11 |
| Eu4 | 1.00706 -0.00622 1.00458 | 7.17 |
| Eu5 | 0.94223 0.28102 0.05484 | 7.27 |
| Eu6 | 0.78212 0.10723 0.22689 | 7.17 |
| Eu7 | 0.70326 0.15075 0.96502 | 7.20 |
| Eu8 | 0.11096 0.44980 0.87945 | 7.20 |
| Eu9 | 0.44786 0.77837 0.55263 | 7.14 |
| Eu10 | 0.68767 0.90219 0.64834 | 7.18 |
| Eu11 | 0.81145 0.59344 0.84475 | 7.15 |
| Eu12 | 0.92432 0.03095 0.74326 | 7.16 |
| Eu13 | 0.20363 0.65109 0.46053 | 7.12 |
| Eu14 | 0.98403 0.75572 0.68447 | 7.12 |
| Eu15 | 0.09470 0.20115 0.57568 | 7.11 |
| Eu16 | 0.87695 0.56626 0.10664 | 7.14 |
| Eu17 | 0.56085 0.21731 0.44454 | 7.12 |
| Eu18 | 0.34714 0.57823 0.98342 | 7.12 |
| Eu19 | 0.17689 0.41178 0.14718 | 7.21 |
| Eu20 | 0.71701 0.39373 0.26977 | 7.12 |
| Eu21 | 0.79689 0.35535 0.52892 | -7.16 |
| Eu22 | 0.48049 0.25929 0.18356 | 7.22 |
| Eu23 | 0.38741 0.05653 0.61491 | 7.18 |
| Eu24 | 0.86909 0.31969 0.79226 | 7.16 |
| Eu25 | 0.62339 0.18537 0.70522 | 7.14 |
| Eu26 | 0.27946 0.61542 0.71920 | 7.13 |
| Eu27 | 0.51772 0.74156 0.82007 | 7.14 |
| Eu28 | 0.26110 0.37082 0.40806 | 7.14 |
| Eu29 | 0.17155 0.17160 0.82944 | 7.15 |
| Eu30 | 0.02128 0.23649 0.31937 | 7.13 |
| Yb1 | 0.08306 0.95458 0.27075 | -0.10 |
| Yb2 | 0.46104 0.01616 0.87882 | -0.13 |
| Yb3 | 0.05290 0.72466 0.94724 | -0.03 |
| Yb4 | 0.22160 0.88759 0.78650 | -0.04 |
| Yb5 | 0.57249 0.46693 0.74889 | -0.09 |
| Yb6 | 0.95886 0.52916 0.36815 | -0.05 |
| Yb7 | 0.13499 0.69020 0.20322 | -0.10 |
| Yb8 | 0.32133 0.07609 0.35484 | -0.04 |
| Yb9 | 0.42673 0.54483 0.24030 | -0.09 |
| Yb10 | 0.61984 0.93187 0.39133 | -0.09 |
| Yb11 | 0.90815 0.79294 0.42999 | -0.12 |
| Yb12 | 0.75241 0.86478 0.91616 | -0.07 |
| Yb13 | 0.63824 0.43785 0.01142 | -0.07 |
| Yb14 | 0.30098 0.84640 0.04333 | -0.08 |
| Yb15 | 0.40956 0.30231 0.91652 | -0.09 |
| Yb16 | 0.14788 0.92650 0.52100 | -0.09 |
| Sm1 | 0.58106 0.70604 0.08250 | -0.13 |
| Sm2 | 0.74509 0.62493 0.58055 | -0.12 |
| Sm3 | 0.03598 0.48371 0.61636 | -0.25 |
| Sm4 | 0.66149 0.66394 0.33526 | -0.12 |
| Sm5 | 0.86005 0.06115 0.48157 | -0.29 |
| Sm6 | 0.37685 0.80576 0.29403 | -0.12 |
| Sm7 | 0.33375 0.34648 0.66504 | -0.22 |
| Sm8 | 0.49926 0.50515 0.49562 | -0.10 |

The PAW data set of Sm is a trivalent one, with the 4f shell in the core. That fixes the shell's number of electrons, and leaves it with no bands and no magnetic moment in this calculation. So transitions from or to 4f levels are in none of the results, and nor is any coupling of those transitions to the vibrations.

The spins are collinear and not all parallel, with 206.3 μB in the cell: opposed moments (29 Eu up, 1 Eu down); the magnetic calculations found this polymorph's lowest order in another arrangement of its atoms, so it isn't used here.

The U is a setting shared with the magnetic calculations, and not calculated for this polymorph. A U belongs to its program's projectors, so this one is our DFT code's alone.

The tensors are averaged over the crystal's symmetry without its spins, which this order may break slightly.

On the 3×3×3 k-mesh, r²SCAN+rVV10+U gives this structure no gap. The levels are filled as a metal's, with a Gaussian smearing of 0.05 eV, and the frequencies can depend on both that width and the mesh. The response to an electric field wasn't calculated, as that is done here only for gaps above 0.3 eV.

#### Displaced cells and force constants

Each atom that symmetry doesn't relate to an earlier one was moved by 0.015 Å, in as many directions as its site's symmetry needs, and in both senses unless symmetry turns one into the other. That takes 324 cells, where there would be 324 without symmetry. Our DFT code returned these energies in eV (at zero smearing) and forces along x, y and z in eV/Å, with the shifts in Å:

```
at rest; energy -541683.673917
Eu1 -0.00048 -0.00027 -0.00101
Eu2 -0.00006 0.00048 0.00029
Eu3 -0.00038 -0.00046 0.00074
Eu4 -0.00001 -0.00027 -0.00026
Eu5 0.00025 0.00033 -0.00006
Eu6 0.00018 -0.00049 -0.00007
Eu7 -0.00026 0.00030 -0.00003
Eu8 -0.00001 -0.00005 0.00031
Eu9 0.00024 -0.00059 0.00025
Eu10 -0.00008 0.00014 0.00013
Eu11 -0.00025 -0.00023 0.00026
Eu12 -0.00011 -0.00006 0.00007
Eu13 -0.00010 -0.00095 -0.00012
Eu14 -0.00007 -0.00020 -0.00053
Eu15 -0.00002 0.00019 -0.00011
Eu16 0.00022 -0.00038 -0.00007
Eu17 -0.00063 -0.00013 0.00022
Eu18 0.00009 0.00005 -0.00045
Eu19 0.00002 0.00023 0.00008
Eu20 -0.00016 0.00060 -0.00063
Eu21 0.00028 0.00053 0.00060
Eu22 -0.00023 -0.00003 0.00039
Eu23 0.00060 -0.00017 0.00016
Eu24 -0.00012 0.00014 -0.00030
Eu25 -0.00030 -0.00019 0.00058
Eu26 -0.00006 -0.00026 0.00009
Eu27 -0.00045 -0.00013 -0.00030
Eu28 0.00019 0.00001 -0.00008
Eu29 0.00039 0.00036 0.00024
Eu30 -0.00001 -0.00077 -0.00049
Yb1 0.00047 0.00040 -0.00022
Yb2 -0.00013 0.00021 -0.00085
Yb3 -0.00015 0.00053 0.00009
Yb4 0.00027 -0.00034 -0.00031
Yb5 0.00016 -0.00013 -0.00010
Yb6 0.00004 0.00022 0.00038
Yb7 0.00013 0.00001 0.00078
Yb8 -0.00024 -0.00027 -0.00005
Yb9 0.00029 -0.00012 0.00074
Yb10 -0.00018 -0.00013 -0.00099
Yb11 -0.00028 0.00015 0.00009
Yb12 0.00016 0.00030 0.00016
Yb13 -0.00017 -0.00022 0.00002
Yb14 -0.00023 0.00029 0.00043
Yb15 0.00028 0.00009 -0.00026
Yb16 0.00001 -0.00025 -0.00033
Sm1 -0.00007 0.00060 -0.00001
Sm2 -0.00003 -0.00029 -0.00042
Sm3 0.00046 -0.00041 0.00053
Sm4 0.00052 0.00055 0.00026
Sm5 -0.00035 -0.00019 0.00047
Sm6 0.00057 0.00024 0.00014
Sm7 -0.00032 0.00001 -0.00015
Sm8 0.00018 0.00091 -0.00043

Eu1 moved by 0.01500 -0.00004 -0.00004; energy -541683.673665
Eu1 -0.03353 -0.00004 -0.00162
Eu2 0.00018 0.00078 0.00029
Eu3 0.00843 -0.00529 0.00234
Eu4 0.00470 0.00242 -0.00443
Eu5 0.00030 0.00016 0.00027
Eu6 0.00021 0.00075 0.00038
Eu7 -0.00025 0.00023 0.00007
Eu8 -0.00006 -0.00007 0.00034
Eu9 0.00056 -0.00071 -0.00003
Eu10 0.00002 0.00004 0.00011
Eu11 -0.00046 -0.00042 -0.00016
Eu12 -0.00032 -0.00040 -0.00001
Eu13 -0.00068 -0.00055 -0.00073
Eu14 -0.00016 -0.00009 -0.00068
Eu15 0.00009 0.00022 -0.00015
Eu16 -0.00001 0.00165 0.00072
Eu17 -0.00068 -0.00008 0.00031
Eu18 0.00039 -0.00013 -0.00054
Eu19 -0.00013 0.00083 0.00007
Eu20 -0.00020 0.00005 -0.00041
Eu21 0.00037 0.00061 0.00047
Eu22 -0.00074 -0.00014 0.00030
Eu23 0.00060 -0.00002 0.00014
Eu24 -0.00018 0.00051 -0.00047
Eu25 -0.00030 -0.00020 0.00073
Eu26 0.00001 -0.00021 0.00022
Eu27 -0.00045 0.00008 0.00023
Eu28 0.00018 -0.00033 0.00006
Eu29 0.00051 0.00016 0.00015
Eu30 -0.00012 -0.00064 -0.00053
Yb1 0.00106 -0.00006 -0.00012
Yb2 -0.00060 0.00020 -0.00126
Yb3 0.00081 0.00074 0.00035
Yb4 0.00030 -0.00035 -0.00048
Yb5 0.00010 -0.00019 -0.00009
Yb6 0.00054 -0.00006 0.00070
Yb7 0.00950 -0.00488 0.00214
Yb8 0.00009 -0.00021 -0.00026
Yb9 0.00047 0.00024 0.00059
Yb10 0.00111 -0.00097 -0.00186
Yb11 0.00092 0.00048 0.00355
Yb12 0.00116 0.00087 0.00349
Yb13 -0.00018 0.00010 0.00007
Yb14 -0.00041 0.00001 0.00044
Yb15 0.00037 -0.00008 -0.00007
Yb16 0.00007 -0.00004 -0.00005
Sm1 0.00111 0.00092 0.00025
Sm2 0.00002 -0.00033 -0.00025
Sm3 0.00034 -0.00068 0.00076
Sm4 0.00512 0.00446 -0.00566
Sm5 -0.00070 -0.00032 0.00035
Sm6 0.00059 0.00009 0.00025
Sm7 -0.00023 0.00007 -0.00028
Sm8 0.00020 0.00069 -0.00012

Eu1 moved by -0.01500 0.00004 0.00004; energy -541683.673673
Eu1 0.03245 -0.00047 -0.00043
Eu2 -0.00029 0.00017 0.00028
Eu3 -0.00936 0.00449 -0.00088
Eu4 -0.00468 -0.00292 0.00384
Eu5 0.00019 0.00049 -0.00039
Eu6 0.00013 -0.00176 -0.00052
Eu7 -0.00026 0.00035 -0.00010
Eu8 0.00005 -0.00005 0.00029
Eu9 -0.00008 -0.00045 0.00053
Eu10 -0.00018 0.00024 0.00016
Eu11 -0.00003 -0.00003 0.00068
Eu12 0.00010 0.00027 0.00017
Eu13 0.00047 -0.00136 0.00048
Eu14 0.00003 -0.00031 -0.00037
Eu15 -0.00013 0.00015 -0.00008
Eu16 0.00047 -0.00238 -0.00082
Eu17 -0.00058 -0.00019 0.00014
Eu18 -0.00020 0.00024 -0.00037
Eu19 0.00016 -0.00037 0.00008
Eu20 -0.00011 0.00116 -0.00085
Eu21 0.00020 0.00045 0.00073
Eu22 0.00029 0.00007 0.00048
Eu23 0.00059 -0.00033 0.00018
Eu24 -0.00006 -0.00021 -0.00014
Eu25 -0.00032 -0.00018 0.00043
Eu26 -0.00012 -0.00030 -0.00003
Eu27 -0.00045 -0.00033 -0.00082
Eu28 0.00020 0.00035 -0.00023
Eu29 0.00027 0.00054 0.00033
Eu30 0.00011 -0.00091 -0.00045
Yb1 -0.00004 0.00090 -0.00029
Yb2 0.00034 0.00022 -0.00043
Yb3 -0.00108 0.00032 -0.00020
Yb4 0.00025 -0.00033 -0.00014
Yb5 0.00022 -0.00009 -0.00011
Yb6 -0.00047 0.00054 0.00003
Yb7 -0.00901 0.00477 -0.00055
Yb8 -0.00057 -0.00033 0.00016
Yb9 0.00011 -0.00047 0.00088
Yb10 -0.00147 0.00072 -0.00010
Yb11 -0.00151 -0.00019 -0.00338
Yb12 -0.00082 -0.00026 -0.00318
Yb13 -0.00016 -0.00052 -0.00004
Yb14 -0.00006 0.00056 0.00042
Yb15 0.00018 0.00025 -0.00046
Yb16 -0.00006 -0.00046 -0.00060
Sm1 -0.00135 0.00023 -0.00030
Sm2 -0.00008 -0.00025 -0.00062
Sm3 0.00057 -0.00014 0.00028
Sm4 -0.00416 -0.00343 0.00632
Sm5 0.00000 -0.00005 0.00060
Sm6 0.00056 0.00036 0.00003
Sm7 -0.00041 -0.00007 -0.00002
Sm8 0.00017 0.00115 -0.00075

Eu1 moved by 0.00415 0.01441 -0.00001; energy -541683.673643
Eu1 -0.00950 -0.03414 -0.00224
Eu2 0.00034 0.00089 0.00016
Eu3 -0.00259 0.00014 0.00054
Eu4 0.00421 0.00167 -0.00395
Eu5 -0.00014 -0.00048 -0.00016
Eu6 0.00148 0.01008 0.00248
Eu7 -0.00010 0.00114 -0.00046
Eu8 -0.00005 0.00027 0.00057
Eu9 0.00033 -0.00079 0.00006
Eu10 -0.00010 0.00014 0.00034
Eu11 -0.00043 -0.00066 0.00001
Eu12 -0.00054 -0.00012 0.00040
Eu13 -0.00004 -0.00092 -0.00022
Eu14 -0.00005 -0.00010 -0.00061
Eu15 -0.00005 0.00020 -0.00010
Eu16 0.00166 0.01174 0.00358
Eu17 -0.00070 0.00022 0.00046
Eu18 -0.00001 0.00006 -0.00041
Eu19 0.00065 -0.00069 -0.00009
Eu20 -0.00055 -0.00017 -0.00039
Eu21 0.00036 0.00080 0.00047
Eu22 -0.00063 -0.00056 0.00011
Eu23 0.00072 -0.00015 0.00006
Eu24 0.00023 0.00035 -0.00031
Eu25 -0.00038 -0.00044 0.00021
Eu26 0.00021 -0.00019 0.00011
Eu27 -0.00048 0.00002 0.00003
Eu28 0.00009 -0.00015 -0.00021
Eu29 0.00038 0.00050 0.00029
Eu30 -0.00001 0.00011 -0.00062
Yb1 0.00055 0.00086 -0.00005
Yb2 -0.00013 0.00016 -0.00076
Yb3 0.00033 0.00135 -0.00011
Yb4 0.00020 -0.00039 -0.00035
Yb5 0.00010 -0.00031 -0.00020
Yb6 -0.00023 0.00253 -0.00102
Yb7 -0.00175 0.00126 0.00068
Yb8 -0.00038 -0.00007 -0.00017
Yb9 0.00067 -0.00004 0.00070
Yb10 -0.00043 0.00050 -0.00038
Yb11 0.00045 0.00031 0.00263
Yb12 0.00079 0.00059 0.00221
Yb13 -0.00006 0.00044 0.00008
Yb14 -0.00026 0.00008 0.00036
Yb15 0.00024 0.00015 -0.00015
Yb16 0.00014 -0.00031 -0.00016
Sm1 0.00059 0.00186 0.00049
Sm2 -0.00001 -0.00013 -0.00032
Sm3 0.00022 -0.00069 0.00038
Sm4 0.00478 0.00255 -0.00438
Sm5 -0.00048 -0.00082 -0.00009
Sm6 0.00064 -0.00004 0.00025
Sm7 -0.00020 0.00020 0.00009
Sm8 -0.00006 0.00109 0.00002

Eu1 moved by -0.00415 -0.01441 0.00001; energy -541683.673662
Eu1 0.00853 0.03371 0.00024
Eu2 -0.00045 0.00006 0.00040
Eu3 0.00187 -0.00108 0.00096
Eu4 -0.00421 -0.00220 0.00340
Eu5 0.00063 0.00115 0.00004
Eu6 -0.00111 -0.01083 -0.00255
Eu7 -0.00043 -0.00052 0.00037
Eu8 0.00005 -0.00039 0.00005
Eu9 0.00016 -0.00037 0.00044
Eu10 -0.00006 0.00014 -0.00009
Eu11 -0.00007 0.00020 0.00052
Eu12 0.00030 -0.00002 -0.00024
Eu13 -0.00016 -0.00099 -0.00001
Eu14 -0.00009 -0.00029 -0.00045
Eu15 0.00001 0.00017 -0.00014
Eu16 -0.00126 -0.01275 -0.00380
Eu17 -0.00056 -0.00049 0.00000
Eu18 0.00019 0.00004 -0.00050
Eu19 -0.00062 0.00116 0.00023
Eu20 0.00024 0.00140 -0.00087
Eu21 0.00020 0.00027 0.00073
Eu22 0.00017 0.00049 0.00068
Eu23 0.00046 -0.00019 0.00025
Eu24 -0.00047 -0.00005 -0.00030
Eu25 -0.00023 0.00005 0.00095
Eu26 -0.00032 -0.00034 0.00007
Eu27 -0.00043 -0.00028 -0.00063
Eu28 0.00029 0.00016 0.00005
Eu29 0.00042 0.00021 0.00019
Eu30 0.00000 -0.00166 -0.00035
Yb1 0.00043 -0.00004 -0.00036
Yb2 -0.00013 0.00026 -0.00094
Yb3 -0.00062 -0.00029 0.00028
Yb4 0.00035 -0.00029 -0.00027
Yb5 0.00021 0.00004 0.00001
Yb6 0.00033 -0.00213 0.00183
Yb7 0.00197 -0.00120 0.00088
Yb8 -0.00010 -0.00047 0.00007
Yb9 -0.00010 -0.00020 0.00078
Yb10 0.00008 -0.00077 -0.00161
Yb11 -0.00104 -0.00001 -0.00248
Yb12 -0.00045 0.00002 -0.00187
Yb13 -0.00028 -0.00086 -0.00005
Yb14 -0.00020 0.00050 0.00050
Yb15 0.00031 0.00003 -0.00038
Yb16 -0.00013 -0.00019 -0.00049
Sm1 -0.00079 -0.00068 -0.00052
Sm2 -0.00005 -0.00046 -0.00055
Sm3 0.00070 -0.00013 0.00067
Sm4 -0.00381 -0.00147 0.00498
Sm5 -0.00022 0.00044 0.00103
Sm6 0.00051 0.00049 0.00004
Sm7 -0.00044 -0.00019 -0.00038
Sm8 0.00043 0.00074 -0.00090

Eu1 moved by 0.00110 0.00364 0.01451; energy -541683.673653
Eu1 -0.00351 -0.00991 -0.03460
Eu2 -0.00011 0.00040 0.00040
Eu3 0.00069 -0.00095 0.00051
Eu4 -0.00302 -0.00197 0.00223
Eu5 0.00059 0.00034 -0.00004
Eu6 0.00081 0.00397 0.00074
Eu7 -0.00058 0.00012 0.00029
Eu8 0.00002 0.00026 0.00041
Eu9 -0.00013 -0.00060 0.00058
Eu10 -0.00030 0.00041 0.00053
Eu11 -0.00032 -0.00039 -0.00009
Eu12 0.00000 -0.00011 -0.00073
Eu13 -0.00078 -0.00080 -0.00070
Eu14 -0.00029 -0.00030 -0.00061
Eu15 -0.00011 0.00029 0.00005
Eu16 0.00104 0.00571 0.00130
Eu17 -0.00067 0.00006 0.00039
Eu18 -0.00020 0.00014 -0.00028
Eu19 -0.00001 0.00021 0.00019
Eu20 -0.00002 0.00050 -0.00041
Eu21 0.00017 0.00043 0.00069
Eu22 -0.00059 -0.00020 0.00042
Eu23 0.00071 -0.00030 0.00005
Eu24 -0.00012 0.00014 -0.00019
Eu25 -0.00030 -0.00036 0.00074
Eu26 0.00015 -0.00029 0.00006
Eu27 -0.00010 0.00008 -0.00018
Eu28 0.00035 -0.00016 -0.00007
Eu29 0.00038 0.00043 0.00034
Eu30 0.00009 -0.00047 -0.00056
Yb1 0.00020 0.00042 0.00051
Yb2 -0.00029 0.00020 -0.00120
Yb3 0.00013 0.00060 0.00064
Yb4 0.00001 -0.00044 -0.00018
Yb5 -0.00001 -0.00025 -0.00004
Yb6 0.00049 -0.00063 0.00188
Yb7 0.00064 0.00009 0.00126
Yb8 -0.00028 -0.00012 -0.00012
Yb9 0.00011 -0.00017 0.00050
Yb10 -0.00097 0.00105 0.00077
Yb11 0.00376 0.00178 0.01277
Yb12 0.00344 0.00174 0.01005
Yb13 -0.00016 0.00006 -0.00007
Yb14 0.00003 0.00016 0.00035
Yb15 0.00045 0.00006 -0.00028
Yb16 0.00027 -0.00017 -0.00032
Sm1 0.00007 0.00118 0.00020
Sm2 0.00051 -0.00007 -0.00139
Sm3 0.00065 -0.00074 0.00091
Sm4 -0.00322 -0.00195 0.00275
Sm5 -0.00059 -0.00111 -0.00018
Sm6 0.00099 0.00004 0.00008
Sm7 -0.00054 0.00011 -0.00008
Sm8 0.00054 0.00136 -0.00044

Eu1 moved by -0.00110 -0.00364 -0.01451; energy -541683.673655
Eu1 0.00258 0.00938 0.03240
Eu2 0.00000 0.00054 0.00017
Eu3 -0.00141 0.00002 0.00097
Eu4 0.00298 0.00145 -0.00275
Eu5 -0.00011 0.00032 -0.00009
Eu6 -0.00044 -0.00494 -0.00088
Eu7 0.00006 0.00048 -0.00033
Eu8 -0.00003 -0.00038 0.00022
Eu9 0.00061 -0.00056 -0.00007
Eu10 0.00014 -0.00013 -0.00026
Eu11 -0.00016 -0.00005 0.00063
Eu12 -0.00022 -0.00002 0.00091
Eu13 0.00057 -0.00111 0.00046
Eu14 0.00016 -0.00008 -0.00044
Eu15 0.00007 0.00008 -0.00027
Eu16 -0.00063 -0.00650 -0.00141
Eu17 -0.00059 -0.00032 0.00005
Eu18 0.00039 -0.00005 -0.00063
Eu19 0.00006 0.00023 -0.00003
Eu20 -0.00031 0.00070 -0.00085
Eu21 0.00040 0.00065 0.00051
Eu22 0.00013 0.00014 0.00036
Eu23 0.00046 -0.00005 0.00028
Eu24 -0.00011 0.00015 -0.00042
Eu25 -0.00032 -0.00002 0.00042
Eu26 -0.00027 -0.00021 0.00013
Eu27 -0.00080 -0.00033 -0.00042
Eu28 0.00003 0.00018 -0.00010
Eu29 0.00041 0.00028 0.00012
Eu30 -0.00010 -0.00108 -0.00043
Yb1 0.00075 0.00038 -0.00094
Yb2 0.00003 0.00021 -0.00048
Yb3 -0.00038 0.00043 -0.00052
Yb4 0.00054 -0.00023 -0.00044
Yb5 0.00032 -0.00003 -0.00016
Yb6 -0.00041 0.00107 -0.00113
Yb7 -0.00043 -0.00005 0.00031
Yb8 -0.00020 -0.00042 0.00001
Yb9 0.00047 -0.00007 0.00098
Yb10 0.00057 -0.00126 -0.00269
Yb11 -0.00421 -0.00145 -0.01226
Yb12 -0.00324 -0.00117 -0.01001
Yb13 -0.00017 -0.00049 0.00011
Yb14 -0.00049 0.00041 0.00051
Yb15 0.00010 0.00011 -0.00024
Yb16 -0.00025 -0.00032 -0.00033
Sm1 -0.00023 0.00003 -0.00022
Sm2 -0.00056 -0.00049 0.00051
Sm3 0.00026 -0.00007 0.00013
Sm4 0.00423 0.00301 -0.00221
Sm5 -0.00012 0.00071 0.00112
Sm6 0.00016 0.00042 0.00022
Sm7 -0.00010 -0.00010 -0.00021
Sm8 -0.00016 0.00048 -0.00043

Eu2 moved by 0.01500 -0.00004 -0.00004; energy -541683.673666
Eu1 -0.00024 0.00006 -0.00118
Eu2 -0.03250 0.00070 -0.00086
Eu3 0.00865 -0.00558 0.00251
Eu4 0.00231 0.00099 0.00045
Eu5 0.00666 -0.00336 0.00089
Eu6 -0.00018 -0.00036 0.00015
Eu7 -0.00093 0.00050 0.00036
Eu8 0.00068 -0.00027 0.00041
Eu9 0.00006 -0.00061 0.00040
Eu10 -0.00004 0.00006 0.00016
Eu11 -0.00013 -0.00047 0.00041
Eu12 -0.00021 -0.00015 0.00042
Eu13 -0.00010 -0.00086 -0.00016
Eu14 0.00001 -0.00023 -0.00070
Eu15 0.00006 0.00021 -0.00012
Eu16 0.00007 -0.00041 0.00011
Eu17 -0.00069 -0.00002 0.00061
Eu18 -0.00024 -0.00060 -0.00023
Eu19 0.00006 0.00103 0.00031
Eu20 0.00007 0.00045 -0.00072
Eu21 0.00039 0.00049 0.00056
Eu22 0.00179 0.00094 0.00106
Eu23 0.00045 -0.00023 0.00012
Eu24 -0.00023 0.00043 -0.00045
Eu25 -0.00032 -0.00015 0.00032
Eu26 -0.00002 -0.00012 0.00002
Eu27 -0.00042 -0.00018 -0.00031
Eu28 0.00004 -0.00040 -0.00059
Eu29 0.00093 0.00067 0.00326
Eu30 0.00109 -0.00079 -0.00077
Yb1 0.00538 0.00345 -0.00466
Yb2 0.00109 -0.00054 -0.00178
Yb3 -0.00011 0.00075 0.00019
Yb4 0.00019 -0.00058 -0.00049
Yb5 0.00004 -0.00024 0.00005
Yb6 -0.00005 0.00013 0.00043
Yb7 -0.00029 -0.00031 0.00102
Yb8 0.00081 0.00017 0.00297
Yb9 0.00032 0.00021 0.00090
Yb10 -0.00071 0.00004 -0.00146
Yb11 -0.00037 0.00007 0.00010
Yb12 0.00025 0.00018 0.00003
Yb13 0.00014 -0.00018 -0.00011
Yb14 -0.00011 0.00140 0.00043
Yb15 0.00474 0.00262 -0.00420
Yb16 -0.00007 -0.00033 -0.00008
Sm1 -0.00047 0.00081 0.00006
Sm2 0.00000 -0.00017 -0.00056
Sm3 0.00032 -0.00038 0.00038
Sm4 0.00086 0.00031 0.00014
Sm5 -0.00032 -0.00022 0.00020
Sm6 0.00161 0.00000 0.00016
Sm7 -0.00042 -0.00002 0.00041
Sm8 0.00013 0.00094 -0.00070

Eu2 moved by -0.01500 0.00004 0.00004; energy -541683.673680
Eu1 -0.00072 -0.00061 -0.00085
Eu2 0.03235 0.00025 0.00145
Eu3 -0.00925 0.00456 -0.00101
Eu4 -0.00238 -0.00157 -0.00099
Eu5 -0.00631 0.00410 -0.00104
Eu6 0.00056 -0.00062 -0.00028
Eu7 0.00037 0.00010 -0.00040
Eu8 -0.00067 0.00013 0.00025
Eu9 0.00042 -0.00055 0.00010
Eu10 -0.00011 0.00022 0.00011
Eu11 -0.00037 0.00002 0.00012
Eu12 -0.00001 0.00001 -0.00027
Eu13 -0.00011 -0.00105 -0.00008
Eu14 -0.00014 -0.00016 -0.00035
Eu15 -0.00010 0.00015 -0.00010
Eu16 0.00037 -0.00036 -0.00024
Eu17 -0.00056 -0.00024 -0.00016
Eu18 0.00042 0.00069 -0.00069
Eu19 -0.00003 -0.00060 -0.00018
Eu20 -0.00040 0.00074 -0.00053
Eu21 0.00016 0.00058 0.00064
Eu22 -0.00220 -0.00096 -0.00025
Eu23 0.00073 -0.00013 0.00021
Eu24 -0.00001 -0.00015 -0.00016
Eu25 -0.00029 -0.00023 0.00084
Eu26 -0.00009 -0.00039 0.00017
Eu27 -0.00049 -0.00007 -0.00029
Eu28 0.00033 0.00039 0.00041
Eu29 -0.00013 0.00005 -0.00277
Eu30 -0.00108 -0.00075 -0.00022
Yb1 -0.00451 -0.00271 0.00431
Yb2 -0.00135 0.00094 0.00007
Yb3 -0.00018 0.00031 -0.00002
Yb4 0.00036 -0.00009 -0.00012
Yb5 0.00028 -0.00003 -0.00026
Yb6 0.00013 0.00032 0.00033
Yb7 0.00055 0.00034 0.00055
Yb8 -0.00130 -0.00071 -0.00309
Yb9 0.00026 -0.00044 0.00058
Yb10 0.00035 -0.00030 -0.00053
Yb11 -0.00020 0.00023 0.00008
Yb12 0.00006 0.00042 0.00028
Yb13 -0.00047 -0.00025 0.00015
Yb14 -0.00034 -0.00078 0.00044
Yb15 -0.00413 -0.00240 0.00361
Yb16 0.00009 -0.00016 -0.00057
Sm1 0.00032 0.00040 -0.00010
Sm2 -0.00006 -0.00040 -0.00028
Sm3 0.00061 -0.00043 0.00066
Sm4 0.00018 0.00080 0.00036
Sm5 -0.00039 -0.00016 0.00074
Sm6 -0.00048 0.00050 0.00011
Sm7 -0.00023 0.00004 -0.00070
Sm8 0.00025 0.00089 -0.00016

Eu2 moved by 0.00415 0.01441 -0.00001; energy -541683.673659
Eu1 -0.00012 0.00015 -0.00124
Eu2 -0.00889 -0.02913 -0.00035
Eu3 -0.00271 0.00011 0.00026
Eu4 0.00087 0.00114 0.00029
Eu5 -0.00117 0.00080 -0.00033
Eu6 0.00010 -0.00091 0.00006
Eu7 -0.00049 0.00016 0.00029
Eu8 -0.00001 0.00009 0.00009
Eu9 0.00015 -0.00053 -0.00010
Eu10 0.00008 0.00013 0.00008
Eu11 -0.00045 -0.00037 0.00026
Eu12 -0.00013 -0.00011 0.00011
Eu13 0.00029 -0.00064 -0.00038
Eu14 -0.00019 -0.00017 -0.00061
Eu15 -0.00001 0.00036 -0.00002
Eu16 0.00003 -0.00082 -0.00020
Eu17 -0.00051 -0.00024 0.00042
Eu18 -0.00014 -0.00093 -0.00046
Eu19 0.00047 0.00816 0.00193
Eu20 -0.00039 0.00065 -0.00076
Eu21 0.00036 0.00053 0.00038
Eu22 0.00120 0.00111 0.00106
Eu23 0.00059 -0.00010 0.00025
Eu24 -0.00007 0.00030 -0.00051
Eu25 -0.00043 -0.00018 0.00053
Eu26 0.00019 -0.00018 0.00002
Eu27 -0.00048 0.00014 -0.00019
Eu28 0.00019 -0.00083 -0.00037
Eu29 0.00078 0.00018 0.00152
Eu30 0.00009 0.00014 -0.00023
Yb1 0.00464 0.00282 -0.00367
Yb2 -0.00024 0.00143 -0.00040
Yb3 0.00015 0.00122 0.00020
Yb4 -0.00002 -0.00106 -0.00070
Yb5 0.00014 -0.00021 -0.00005
Yb6 -0.00006 0.00044 0.00046
Yb7 -0.00027 -0.00085 0.00093
Yb8 0.00046 -0.00017 0.00174
Yb9 0.00047 0.00070 0.00077
Yb10 -0.00035 -0.00014 -0.00096
Yb11 -0.00048 0.00015 0.00017
Yb12 0.00005 0.00035 0.00030
Yb13 0.00008 0.00002 -0.00005
Yb14 0.00108 0.01217 0.00260
Yb15 0.00408 0.00288 -0.00394
Yb16 -0.00003 -0.00038 -0.00013
Sm1 0.00016 -0.00030 -0.00009
Sm2 0.00027 -0.00023 -0.00035
Sm3 0.00029 -0.00045 0.00045
Sm4 0.00058 0.00044 0.00035
Sm5 -0.00037 -0.00022 0.00039
Sm6 0.00060 0.00149 0.00061
Sm7 -0.00037 -0.00024 0.00028
Sm8 -0.00002 0.00097 -0.00082

Eu2 moved by -0.00415 -0.01441 0.00001; energy -541683.673710
Eu1 -0.00083 -0.00070 -0.00079
Eu2 0.00878 0.03011 0.00095
Eu3 0.00192 -0.00100 0.00120
Eu4 -0.00089 -0.00168 -0.00081
Eu5 0.00170 -0.00013 0.00021
Eu6 0.00027 -0.00007 -0.00019
Eu7 -0.00007 0.00047 -0.00035
Eu8 -0.00001 -0.00023 0.00055
Eu9 0.00033 -0.00064 0.00061
Eu10 -0.00023 0.00014 0.00019
Eu11 -0.00004 -0.00008 0.00025
Eu12 -0.00009 -0.00002 0.00002
Eu13 -0.00050 -0.00127 0.00014
Eu14 0.00006 -0.00021 -0.00043
Eu15 -0.00002 0.00001 -0.00020
Eu16 0.00038 0.00004 0.00006
Eu17 -0.00075 -0.00002 0.00004
Eu18 0.00032 0.00102 -0.00044
Eu19 -0.00043 -0.00756 -0.00174
Eu20 0.00006 0.00055 -0.00050
Eu21 0.00021 0.00055 0.00081
Eu22 -0.00165 -0.00118 -0.00028
Eu23 0.00058 -0.00025 0.00008
Eu24 -0.00016 -0.00001 -0.00008
Eu25 -0.00019 -0.00019 0.00064
Eu26 -0.00031 -0.00032 0.00017
Eu27 -0.00044 -0.00039 -0.00041
Eu28 0.00018 0.00083 0.00019
Eu29 0.00003 0.00052 -0.00103
Eu30 -0.00009 -0.00171 -0.00077
Yb1 -0.00377 -0.00204 0.00329
Yb2 -0.00004 -0.00100 -0.00128
Yb3 -0.00043 -0.00015 -0.00003
Yb4 0.00058 0.00040 0.00010
Yb5 0.00018 -0.00006 -0.00015
Yb6 0.00014 0.00001 0.00030
Yb7 0.00055 0.00088 0.00063
Yb8 -0.00095 -0.00036 -0.00188
Yb9 0.00012 -0.00093 0.00071
Yb10 -0.00001 -0.00012 -0.00101
Yb11 -0.00008 0.00016 0.00000
Yb12 0.00026 0.00025 0.00001
Yb13 -0.00041 -0.00045 0.00009
Yb14 -0.00155 -0.01191 -0.00182
Yb15 -0.00346 -0.00270 0.00338
Yb16 0.00005 -0.00011 -0.00052
Sm1 -0.00032 0.00152 0.00005
Sm2 -0.00033 -0.00034 -0.00050
Sm3 0.00064 -0.00036 0.00060
Sm4 0.00044 0.00067 0.00017
Sm5 -0.00036 -0.00016 0.00056
Sm6 0.00056 -0.00108 -0.00028
Sm7 -0.00027 0.00027 -0.00056
Sm8 0.00038 0.00087 -0.00004

Eu2 moved by 0.00110 0.00364 0.01451; energy -541683.673663
Eu1 -0.00039 -0.00030 -0.00093
Eu2 -0.00360 -0.00732 -0.03120
Eu3 0.00041 -0.00107 0.00055
Eu4 0.00064 0.00053 0.00060
Eu5 0.00076 -0.00004 0.00008
Eu6 0.00046 -0.00037 -0.00028
Eu7 0.00018 0.00040 0.00002
Eu8 -0.00009 -0.00004 0.00074
Eu9 0.00035 -0.00079 0.00057
Eu10 0.00011 -0.00005 0.00011
Eu11 -0.00012 -0.00028 0.00020
Eu12 0.00028 0.00012 0.00037
Eu13 -0.00022 -0.00102 -0.00007
Eu14 -0.00020 -0.00029 -0.00081
Eu15 0.00001 0.00029 0.00037
Eu16 0.00000 -0.00067 0.00001
Eu17 -0.00026 -0.00007 0.00038
Eu18 0.00039 -0.00002 -0.00054
Eu19 0.00023 0.00376 0.00131
Eu20 -0.00044 0.00047 -0.00083
Eu21 0.00020 0.00049 0.00053
Eu22 0.00059 0.00053 0.00125
Eu23 0.00029 -0.00002 0.00037
Eu24 -0.00011 0.00012 -0.00090
Eu25 -0.00045 -0.00013 0.00064
Eu26 -0.00021 -0.00032 0.00023
Eu27 -0.00041 -0.00006 -0.00022
Eu28 -0.00006 -0.00045 -0.00065
Eu29 0.00320 0.00128 0.00941
Eu30 0.00016 -0.00051 0.00065
Yb1 -0.00304 -0.00162 0.00325
Yb2 -0.00099 0.00134 0.00088
Yb3 -0.00003 0.00080 0.00004
Yb4 0.00011 -0.00090 -0.00102
Yb5 0.00019 -0.00012 -0.00021
Yb6 0.00007 0.00045 0.00044
Yb7 0.00022 -0.00010 0.00067
Yb8 0.00313 0.00065 0.01098
Yb9 0.00041 0.00009 0.00084
Yb10 -0.00039 0.00000 -0.00135
Yb11 -0.00018 0.00026 0.00004
Yb12 -0.00015 0.00034 0.00015
Yb13 -0.00013 -0.00017 0.00002
Yb14 0.00030 0.00528 0.00135
Yb15 -0.00264 -0.00159 0.00257
Yb16 0.00011 -0.00016 -0.00095
Sm1 0.00006 0.00017 -0.00021
Sm2 -0.00005 -0.00006 -0.00055
Sm3 0.00053 -0.00030 0.00057
Sm4 0.00095 0.00023 0.00035
Sm5 -0.00072 -0.00031 0.00064
Sm6 0.00077 0.00050 0.00075
Sm7 -0.00012 0.00021 -0.00101
Sm8 -0.00007 0.00072 -0.00030

Eu2 moved by -0.00110 -0.00364 -0.01451; energy -541683.673680
Eu1 -0.00057 -0.00025 -0.00109
Eu2 0.00346 0.00829 0.03170
Eu3 -0.00120 0.00018 0.00094
Eu4 -0.00065 -0.00105 -0.00110
Eu5 -0.00025 0.00068 -0.00022
Eu6 -0.00010 -0.00062 0.00014
Eu7 -0.00073 0.00020 -0.00007
Eu8 0.00009 -0.00009 -0.00010
Eu9 0.00013 -0.00038 -0.00006
Eu10 -0.00026 0.00033 0.00014
Eu11 -0.00039 -0.00018 0.00032
Eu12 -0.00052 -0.00025 -0.00023
Eu13 0.00001 -0.00089 -0.00017
Eu14 0.00006 -0.00010 -0.00024
Eu15 -0.00005 0.00009 -0.00059
Eu16 0.00043 -0.00011 -0.00015
Eu17 -0.00100 -0.00020 0.00008
Eu18 -0.00021 0.00012 -0.00037
Eu19 -0.00019 -0.00328 -0.00114
Eu20 0.00012 0.00073 -0.00042
Eu21 0.00036 0.00058 0.00066
Eu22 -0.00106 -0.00060 -0.00048
Eu23 0.00090 -0.00033 -0.00004
Eu24 -0.00013 0.00018 0.00031
Eu25 -0.00017 -0.00025 0.00053
Eu26 0.00010 -0.00019 -0.00006
Eu27 -0.00051 -0.00019 -0.00037
Eu28 0.00042 0.00044 0.00046
Eu29 -0.00245 -0.00057 -0.00913
Eu30 -0.00018 -0.00101 -0.00159
Yb1 0.00394 0.00239 -0.00366
Yb2 0.00077 -0.00096 -0.00263
Yb3 -0.00026 0.00026 0.00014
Yb4 0.00045 0.00024 0.00040
Yb5 0.00012 -0.00014 0.00001
Yb6 0.00001 0.00000 0.00033
Yb7 0.00004 0.00012 0.00090
Yb8 -0.00350 -0.00117 -0.01080
Yb9 0.00017 -0.00031 0.00063
Yb10 0.00003 -0.00026 -0.00063
Yb11 -0.00038 0.00004 0.00014
Yb12 0.00047 0.00027 0.00015
Yb13 -0.00020 -0.00026 0.00001
Yb14 -0.00077 -0.00475 -0.00048
Yb15 0.00323 0.00178 -0.00310
Yb16 -0.00009 -0.00033 0.00028
Sm1 -0.00021 0.00103 0.00019
Sm2 -0.00001 -0.00051 -0.00030
Sm3 0.00040 -0.00051 0.00048
Sm4 0.00007 0.00086 0.00016
Sm5 -0.00001 -0.00007 0.00031
Sm6 0.00038 -0.00003 -0.00047
Sm7 -0.00052 -0.00019 0.00070
Sm8 0.00044 0.00113 -0.00057

Eu3 moved by 0.01500 -0.00004 -0.00004; energy -541683.673598
Eu1 0.00850 -0.00521 0.00064
Eu2 0.00882 -0.00444 0.00168
Eu3 -0.03676 -0.00158 -0.00031
Eu4 0.00030 -0.00037 0.00007
Eu5 0.00042 0.00069 -0.00037
Eu6 0.00161 0.00002 0.00026
Eu7 0.00378 0.00348 -0.00416
Eu8 0.00010 -0.00054 0.00067
Eu9 0.00014 -0.00079 0.00046
Eu10 -0.00003 0.00028 0.00007
Eu11 -0.00020 -0.00025 0.00013
Eu12 0.00000 -0.00016 -0.00034
Eu13 -0.00015 -0.00129 0.00012
Eu14 -0.00019 0.00004 -0.00048
Eu15 -0.00012 0.00033 0.00012
Eu16 -0.00024 -0.00020 -0.00020
Eu17 -0.00063 -0.00046 -0.00017
Eu18 0.00006 0.00038 -0.00033
Eu19 -0.00013 0.00043 0.00015
Eu20 -0.00040 0.00076 -0.00057
Eu21 0.00035 0.00058 0.00040
Eu22 -0.00046 0.00070 0.00071
Eu23 0.00056 -0.00016 0.00015
Eu24 -0.00010 -0.00001 -0.00026
Eu25 -0.00048 -0.00046 0.00075
Eu26 0.00002 -0.00027 -0.00001
Eu27 -0.00028 -0.00009 -0.00068
Eu28 0.00025 0.00004 -0.00004
Eu29 0.00015 0.00061 -0.00014
Eu30 0.00034 -0.00101 -0.00087
Yb1 0.00030 0.00031 -0.00004
Yb2 0.00106 0.00064 0.00309
Yb3 0.00022 0.00051 -0.00003
Yb4 0.00030 -0.00027 0.00003
Yb5 0.00011 0.00000 -0.00011
Yb6 0.00033 0.00015 0.00054
Yb7 0.00030 0.00048 0.00063
Yb8 0.00082 -0.00068 -0.00032
Yb9 0.00047 -0.00022 0.00066
Yb10 0.00077 0.00023 0.00258
Yb11 -0.00069 0.00025 -0.00022
Yb12 0.00131 -0.00024 -0.00041
Yb13 -0.00030 -0.00053 0.00001
Yb14 0.00139 0.00083 0.00094
Yb15 0.00116 0.00046 -0.00043
Yb16 0.00024 -0.00035 -0.00072
Sm1 -0.00026 0.00229 0.00050
Sm2 0.00002 -0.00043 -0.00016
Sm3 0.00040 -0.00029 0.00031
Sm4 0.00058 0.00041 0.00084
Sm5 -0.00039 -0.00015 0.00110
Sm6 0.00687 0.00433 -0.00574
Sm7 -0.00043 -0.00010 0.00001
Sm8 0.00019 0.00121 -0.00060

Eu3 moved by -0.01500 0.00004 0.00004; energy -541683.673687
Eu1 -0.00929 0.00455 -0.00265
Eu2 -0.00908 0.00552 -0.00115
Eu3 0.03601 0.00067 0.00184
Eu4 -0.00033 -0.00016 -0.00058
Eu5 0.00009 -0.00004 0.00024
Eu6 -0.00121 -0.00096 -0.00038
Eu7 -0.00427 -0.00284 0.00405
Eu8 -0.00011 0.00043 -0.00004
Eu9 0.00035 -0.00038 0.00003
Eu10 -0.00013 -0.00001 0.00020
Eu11 -0.00029 -0.00021 0.00039
Eu12 -0.00022 0.00003 0.00049
Eu13 -0.00005 -0.00062 -0.00035
Eu14 0.00005 -0.00043 -0.00057
Eu15 0.00008 0.00005 -0.00034
Eu16 0.00065 -0.00055 0.00007
Eu17 -0.00063 0.00019 0.00062
Eu18 0.00013 -0.00027 -0.00059
Eu19 0.00017 0.00000 0.00000
Eu20 0.00007 0.00045 -0.00069
Eu21 0.00020 0.00048 0.00080
Eu22 -0.00001 -0.00080 0.00006
Eu23 0.00063 -0.00018 0.00017
Eu24 -0.00014 0.00030 -0.00034
Eu25 -0.00013 0.00008 0.00041
Eu26 -0.00014 -0.00024 0.00020
Eu27 -0.00063 -0.00015 0.00007
Eu28 0.00013 -0.00003 -0.00012
Eu29 0.00064 0.00010 0.00062
Eu30 -0.00036 -0.00055 -0.00011
Yb1 0.00065 0.00049 -0.00040
Yb2 -0.00129 -0.00021 -0.00479
Yb3 -0.00051 0.00055 0.00020
Yb4 0.00025 -0.00040 -0.00064
Yb5 0.00020 -0.00027 -0.00009
Yb6 -0.00026 0.00030 0.00021
Yb7 -0.00004 -0.00045 0.00094
Yb8 -0.00130 0.00016 0.00024
Yb9 0.00011 -0.00001 0.00081
Yb10 -0.00115 -0.00050 -0.00459
Yb11 0.00011 0.00006 0.00039
Yb12 -0.00099 0.00083 0.00071
Yb13 -0.00004 0.00010 0.00003
Yb14 -0.00196 -0.00033 -0.00013
Yb15 -0.00061 -0.00030 -0.00009
Yb16 -0.00023 -0.00015 0.00008
Sm1 0.00016 -0.00105 -0.00049
Sm2 -0.00008 -0.00015 -0.00070
Sm3 0.00052 -0.00052 0.00074
Sm4 0.00044 0.00072 -0.00034
Sm5 -0.00032 -0.00023 -0.00014
Sm6 -0.00579 -0.00393 0.00615
Sm7 -0.00021 0.00010 -0.00031
Sm8 0.00018 0.00063 -0.00027

Eu3 moved by 0.00415 0.01441 -0.00001; energy -541683.673609
Eu1 -0.00273 0.00035 -0.00119
Eu2 -0.00244 0.00105 -0.00007
Eu3 -0.01161 -0.03499 0.00006
Eu4 0.00021 -0.00063 0.00001
Eu5 0.00053 0.00064 -0.00030
Eu6 0.00123 0.00060 0.00022
Eu7 0.00378 0.00270 -0.00364
Eu8 0.00001 -0.00001 0.00060
Eu9 0.00004 -0.00070 0.00065
Eu10 -0.00009 0.00033 0.00025
Eu11 -0.00049 0.00025 0.00042
Eu12 -0.00010 -0.00037 -0.00009
Eu13 -0.00045 -0.00080 0.00011
Eu14 -0.00007 0.00004 -0.00051
Eu15 0.00006 0.00019 -0.00035
Eu16 0.00035 -0.00113 -0.00001
Eu17 -0.00082 -0.00094 -0.00005
Eu18 0.00025 0.00084 -0.00047
Eu19 -0.00010 -0.00008 -0.00025
Eu20 0.00027 0.00150 -0.00042
Eu21 0.00025 0.00044 0.00058
Eu22 0.00058 0.00919 0.00210
Eu23 0.00069 -0.00015 0.00019
Eu24 -0.00027 0.00021 -0.00028
Eu25 -0.00061 -0.00015 0.00073
Eu26 0.00001 -0.00025 0.00013
Eu27 -0.00081 -0.00074 -0.00090
Eu28 0.00006 0.00037 0.00004
Eu29 0.00059 0.00056 0.00008
Eu30 -0.00022 -0.00079 -0.00057
Yb1 0.00039 0.00033 -0.00034
Yb2 0.00039 0.00024 0.00125
Yb3 -0.00015 0.00078 0.00019
Yb4 0.00040 -0.00022 0.00007
Yb5 0.00023 0.00006 -0.00017
Yb6 -0.00020 0.00025 0.00034
Yb7 0.00066 0.00017 0.00082
Yb8 -0.00032 0.00049 0.00032
Yb9 0.00009 -0.00045 0.00061
Yb10 0.00033 -0.00019 0.00119
Yb11 -0.00018 0.00018 0.00009
Yb12 0.00007 0.00088 0.00049
Yb13 -0.00023 -0.00103 0.00011
Yb14 0.00086 0.00100 0.00081
Yb15 0.00071 -0.00004 0.00025
Yb16 0.00008 -0.00043 -0.00048
Sm1 0.00195 0.01519 0.00342
Sm2 -0.00016 -0.00042 -0.00080
Sm3 0.00072 -0.00049 0.00075
Sm4 0.00073 0.00214 -0.00124
Sm5 -0.00029 -0.00023 0.00086
Sm6 0.00583 0.00293 -0.00485
Sm7 -0.00050 -0.00021 -0.00045
Sm8 0.00052 0.00138 -0.00045

Eu3 moved by -0.00415 -0.01441 0.00001; energy -541683.673678
Eu1 0.00173 -0.00087 -0.00085
Eu2 0.00235 -0.00011 0.00065
Eu3 0.01088 0.03411 0.00144
Eu4 -0.00023 0.00010 -0.00054
Eu5 -0.00001 0.00003 0.00017
Eu6 -0.00085 -0.00159 -0.00035
Eu7 -0.00426 -0.00208 0.00354
Eu8 -0.00002 -0.00012 0.00005
Eu9 0.00045 -0.00046 -0.00015
Eu10 -0.00007 -0.00005 0.00002
Eu11 0.00000 -0.00072 0.00010
Eu12 -0.00012 0.00024 0.00024
Eu13 0.00024 -0.00112 -0.00036
Eu14 -0.00007 -0.00042 -0.00055
Eu15 -0.00009 0.00018 0.00011
Eu16 0.00007 0.00038 -0.00011
Eu17 -0.00044 0.00067 0.00049
Eu18 -0.00006 -0.00075 -0.00044
Eu19 0.00014 0.00050 0.00040
Eu20 -0.00058 -0.00029 -0.00084
Eu21 0.00031 0.00063 0.00061
Eu22 -0.00103 -0.00904 -0.00126
Eu23 0.00049 -0.00020 0.00013
Eu24 0.00003 0.00008 -0.00033
Eu25 0.00000 -0.00023 0.00044
Eu26 -0.00012 -0.00026 0.00005
Eu27 -0.00011 0.00049 0.00032
Eu28 0.00031 -0.00036 -0.00020
Eu29 0.00019 0.00014 0.00039
Eu30 0.00021 -0.00075 -0.00041
Yb1 0.00056 0.00047 -0.00009
Yb2 -0.00064 0.00019 -0.00291
Yb3 -0.00014 0.00029 -0.00002
Yb4 0.00016 -0.00045 -0.00069
Yb5 0.00009 -0.00033 -0.00003
Yb6 0.00027 0.00020 0.00042
Yb7 -0.00040 -0.00015 0.00075
Yb8 -0.00014 -0.00103 -0.00044
Yb9 0.00051 0.00023 0.00086
Yb10 -0.00071 -0.00010 -0.00320
Yb11 -0.00039 0.00013 0.00009
Yb12 0.00024 -0.00026 -0.00018
Yb13 -0.00011 0.00060 -0.00007
Yb14 -0.00139 -0.00046 0.00002
Yb15 -0.00016 0.00024 -0.00080
Yb16 -0.00007 -0.00006 -0.00016
Sm1 -0.00214 -0.01431 -0.00353
Sm2 0.00011 -0.00015 -0.00006
Sm3 0.00020 -0.00032 0.00029
Sm4 0.00031 -0.00109 0.00183
Sm5 -0.00041 -0.00015 0.00009
Sm6 -0.00474 -0.00248 0.00520
Sm7 -0.00014 0.00023 0.00016
Sm8 -0.00015 0.00046 -0.00041

Eu3 moved by 0.00110 0.00364 0.01451; energy -541683.673635
Eu1 0.00051 -0.00078 -0.00122
Eu2 0.00110 -0.00037 0.00012
Eu3 -0.00445 -0.00956 -0.03387
Eu4 0.00020 -0.00011 -0.00021
Eu5 0.00004 0.00029 -0.00015
Eu6 0.00051 -0.00033 0.00050
Eu7 -0.00309 -0.00176 0.00231
Eu8 0.00021 -0.00017 0.00029
Eu9 0.00049 -0.00048 -0.00098
Eu10 -0.00020 0.00028 0.00031
Eu11 -0.00028 -0.00020 0.00039
Eu12 -0.00024 -0.00014 0.00018
Eu13 0.00008 -0.00060 -0.00012
Eu14 -0.00002 -0.00027 -0.00067
Eu15 0.00001 0.00010 -0.00025
Eu16 0.00014 -0.00048 0.00019
Eu17 -0.00083 -0.00079 -0.00042
Eu18 0.00022 0.00038 -0.00059
Eu19 -0.00022 -0.00002 0.00007
Eu20 -0.00004 0.00098 -0.00069
Eu21 0.00025 0.00049 0.00080
Eu22 0.00042 0.00427 0.00096
Eu23 0.00056 -0.00020 0.00011
Eu24 -0.00004 0.00027 -0.00020
Eu25 -0.00001 0.00002 -0.00017
Eu26 -0.00014 -0.00013 0.00014
Eu27 -0.00105 -0.00081 -0.00095
Eu28 0.00019 0.00021 -0.00005
Eu29 -0.00008 0.00052 -0.00006
Eu30 -0.00021 -0.00066 -0.00043
Yb1 0.00068 0.00037 -0.00029
Yb2 0.00374 0.00166 0.01118
Yb3 -0.00025 0.00052 0.00003
Yb4 0.00058 -0.00026 -0.00016
Yb5 0.00020 -0.00022 -0.00014
Yb6 0.00032 0.00003 0.00042
Yb7 0.00005 -0.00001 0.00082
Yb8 -0.00053 0.00023 0.00126
Yb9 0.00023 -0.00025 0.00078
Yb10 0.00358 0.00118 0.01093
Yb11 -0.00073 0.00031 -0.00035
Yb12 -0.00037 0.00104 0.00163
Yb13 -0.00017 -0.00052 0.00014
Yb14 0.00038 0.00059 0.00101
Yb15 0.00022 0.00096 -0.00022
Yb16 -0.00029 -0.00028 0.00002
Sm1 0.00122 0.00707 0.00111
Sm2 0.00014 -0.00055 0.00004
Sm3 0.00039 -0.00019 0.00050
Sm4 0.00056 0.00035 0.00126
Sm5 0.00005 -0.00005 0.00075
Sm6 -0.00372 -0.00265 0.00370
Sm7 -0.00005 -0.00027 0.00026
Sm8 -0.00020 0.00087 -0.00016

Eu3 moved by -0.00110 -0.00364 -0.01451; energy -541683.673658
Eu1 -0.00153 0.00026 -0.00082
Eu2 -0.00115 0.00129 0.00045
Eu3 0.00372 0.00870 0.03537
Eu4 -0.00020 -0.00042 -0.00032
Eu5 0.00047 0.00039 0.00001
Eu6 -0.00017 -0.00066 -0.00064
Eu7 0.00254 0.00238 -0.00238
Eu8 -0.00022 0.00006 0.00036
Eu9 0.00000 -0.00069 0.00145
Eu10 0.00003 0.00000 -0.00005
Eu11 -0.00022 -0.00027 0.00014
Eu12 0.00004 0.00000 -0.00003
Eu13 -0.00029 -0.00131 -0.00011
Eu14 -0.00011 -0.00011 -0.00038
Eu15 -0.00005 0.00026 0.00001
Eu16 0.00029 -0.00028 -0.00032
Eu17 -0.00045 0.00051 0.00085
Eu18 -0.00004 -0.00028 -0.00033
Eu19 0.00026 0.00046 0.00008
Eu20 -0.00028 0.00022 -0.00058
Eu21 0.00031 0.00058 0.00040
Eu22 -0.00087 -0.00434 -0.00018
Eu23 0.00062 -0.00016 0.00020
Eu24 -0.00020 0.00003 -0.00040
Eu25 -0.00061 -0.00040 0.00136
Eu26 0.00002 -0.00038 0.00005
Eu27 0.00013 0.00057 0.00037
Eu28 0.00018 -0.00020 -0.00013
Eu29 0.00087 0.00017 0.00056
Eu30 0.00022 -0.00088 -0.00055
Yb1 0.00026 0.00043 -0.00015
Yb2 -0.00412 -0.00127 -0.01318
Yb3 -0.00004 0.00055 0.00015
Yb4 -0.00003 -0.00042 -0.00045
Yb5 0.00012 -0.00005 -0.00006
Yb6 -0.00024 0.00041 0.00033
Yb7 0.00021 0.00002 0.00075
Yb8 0.00001 -0.00071 -0.00130
Yb9 0.00035 0.00002 0.00069
Yb10 -0.00381 -0.00142 -0.01259
Yb11 0.00015 0.00000 0.00052
Yb12 0.00073 -0.00049 -0.00138
Yb13 -0.00017 0.00009 -0.00011
Yb14 -0.00084 -0.00003 -0.00016
Yb15 0.00034 -0.00079 -0.00031
Yb16 0.00030 -0.00022 -0.00066
Sm1 -0.00137 -0.00589 -0.00111
Sm2 -0.00019 -0.00002 -0.00088
Sm3 0.00053 -0.00063 0.00056
Sm4 0.00046 0.00075 -0.00075
Sm5 -0.00076 -0.00033 0.00020
Sm6 0.00486 0.00310 -0.00342
Sm7 -0.00059 0.00028 -0.00055
Sm8 0.00056 0.00097 -0.00071

Eu4 moved by 0.01500 -0.00004 -0.00004; energy -541683.673736
Eu1 0.00421 0.00274 -0.00522
Eu2 0.00231 0.00073 0.00073
Eu3 -0.00007 -0.00031 0.00086
Eu4 -0.02818 0.00000 -0.00056
Eu5 -0.00010 0.00152 0.00038
Eu6 0.00089 -0.00083 -0.00052
Eu7 0.00550 -0.00337 0.00054
Eu8 -0.00009 -0.00028 0.00059
Eu9 0.00014 -0.00061 0.00035
Eu10 -0.00007 0.00039 0.00034
Eu11 -0.00054 -0.00025 0.00019
Eu12 0.00092 0.00055 0.00234
Eu13 -0.00021 -0.00110 -0.00016
Eu14 -0.00014 -0.00043 -0.00065
Eu15 -0.00006 0.00006 -0.00007
Eu16 0.00026 -0.00116 0.00037
Eu17 -0.00045 -0.00004 0.00040
Eu18 -0.00063 0.00065 -0.00054
Eu19 -0.00025 0.00062 0.00022
Eu20 0.00013 0.00055 -0.00063
Eu21 0.00023 0.00072 0.00052
Eu22 0.00001 -0.00038 0.00013
Eu23 0.00055 -0.00042 -0.00008
Eu24 -0.00018 -0.00008 -0.00033
Eu25 -0.00046 -0.00021 0.00079
Eu26 0.00003 -0.00022 0.00017
Eu27 -0.00071 -0.00046 -0.00057
Eu28 0.00004 -0.00006 -0.00032
Eu29 0.00417 0.00254 -0.00299
Eu30 -0.00011 -0.00101 -0.00062
Yb1 0.00159 0.00084 0.00213
Yb2 -0.00101 0.00017 -0.00046
Yb3 -0.00012 0.00257 0.00065
Yb4 0.00116 -0.00075 -0.00070
Yb5 0.00036 -0.00009 -0.00010
Yb6 -0.00003 0.00022 0.00025
Yb7 0.00095 -0.00050 0.00081
Yb8 -0.00019 -0.00010 0.00044
Yb9 0.00045 -0.00023 0.00099
Yb10 -0.00015 0.00001 -0.00103
Yb11 -0.00021 0.00019 0.00031
Yb12 0.00099 0.00049 0.00010
Yb13 -0.00025 -0.00024 -0.00008
Yb14 0.00961 -0.00488 0.00238
Yb15 0.00037 0.00028 -0.00029
Yb16 0.00012 -0.00026 -0.00045
Sm1 -0.00015 0.00131 -0.00074
Sm2 -0.00008 -0.00001 -0.00035
Sm3 0.00055 -0.00032 0.00057
Sm4 -0.00016 0.00006 0.00037
Sm5 -0.00046 -0.00023 0.00030
Sm6 -0.00015 0.00057 -0.00062
Sm7 -0.00054 -0.00019 0.00022
Sm8 0.00027 0.00109 -0.00047

Eu4 moved by -0.01500 0.00004 0.00004; energy -541683.673674
Eu1 -0.00519 -0.00332 0.00321
Eu2 -0.00236 0.00025 -0.00012
Eu3 -0.00070 -0.00059 0.00061
Eu4 0.02804 -0.00058 0.00002
Eu5 0.00056 -0.00087 -0.00052
Eu6 -0.00051 -0.00014 0.00040
Eu7 -0.00615 0.00403 -0.00062
Eu8 0.00008 0.00016 0.00006
Eu9 0.00035 -0.00055 0.00016
Eu10 -0.00007 -0.00012 -0.00005
Eu11 0.00007 -0.00018 0.00032
Eu12 -0.00112 -0.00065 -0.00213
Eu13 0.00001 -0.00081 -0.00008
Eu14 0.00000 0.00004 -0.00039
Eu15 0.00002 0.00032 -0.00015
Eu16 0.00016 0.00039 -0.00052
Eu17 -0.00081 -0.00023 0.00004
Eu18 0.00080 -0.00056 -0.00037
Eu19 0.00029 -0.00017 -0.00006
Eu20 -0.00045 0.00066 -0.00062
Eu21 0.00033 0.00034 0.00068
Eu22 -0.00047 0.00030 0.00065
Eu23 0.00064 0.00007 0.00040
Eu24 -0.00005 0.00033 -0.00026
Eu25 -0.00015 -0.00017 0.00038
Eu26 -0.00016 -0.00029 0.00003
Eu27 -0.00019 0.00022 -0.00002
Eu28 0.00034 0.00008 0.00015
Eu29 -0.00335 -0.00181 0.00338
Eu30 0.00009 -0.00054 -0.00037
Yb1 -0.00067 -0.00005 -0.00258
Yb2 0.00072 0.00024 -0.00122
Yb3 -0.00011 -0.00147 -0.00045
Yb4 -0.00060 0.00007 0.00006
Yb5 -0.00005 -0.00019 -0.00009
Yb6 0.00011 0.00023 0.00050
Yb7 -0.00068 0.00054 0.00075
Yb8 -0.00028 -0.00044 -0.00055
Yb9 0.00013 0.00000 0.00048
Yb10 -0.00019 -0.00030 -0.00096
Yb11 -0.00036 0.00012 -0.00013
Yb12 -0.00075 0.00008 0.00019
Yb13 -0.00008 -0.00018 0.00013
Yb14 -0.00987 0.00531 -0.00148
Yb15 0.00019 -0.00010 -0.00024
Yb16 -0.00010 -0.00023 -0.00019
Sm1 0.00002 -0.00010 0.00070
Sm2 0.00002 -0.00058 -0.00051
Sm3 0.00038 -0.00048 0.00047
Sm4 0.00119 0.00104 0.00015
Sm5 -0.00026 -0.00015 0.00063
Sm6 0.00127 -0.00010 0.00090
Sm7 -0.00010 0.00021 -0.00052
Sm8 0.00009 0.00075 -0.00038

Eu4 moved by 0.00415 0.01441 -0.00001; energy -541683.673668
Eu1 0.00337 0.00176 -0.00437
Eu2 0.00184 0.00159 0.00082
Eu3 -0.00040 -0.00074 0.00100
Eu4 -0.00761 -0.03227 -0.00178
Eu5 0.00077 0.00930 0.00189
Eu6 0.00001 0.00020 0.00025
Eu7 -0.00203 0.00132 -0.00017
Eu8 -0.00013 -0.00078 0.00013
Eu9 0.00039 -0.00050 0.00018
Eu10 -0.00001 0.00028 0.00025
Eu11 -0.00001 0.00052 0.00034
Eu12 0.00056 0.00001 0.00143
Eu13 -0.00023 -0.00106 -0.00031
Eu14 -0.00022 -0.00101 -0.00069
Eu15 -0.00013 0.00000 -0.00005
Eu16 -0.00036 -0.00140 0.00031
Eu17 -0.00049 -0.00008 0.00029
Eu18 0.00050 -0.00116 -0.00060
Eu19 0.00004 0.00103 0.00009
Eu20 0.00007 0.00096 -0.00050
Eu21 0.00015 0.00057 0.00036
Eu22 -0.00060 0.00020 0.00025
Eu23 0.00045 -0.00038 0.00009
Eu24 -0.00023 0.00074 -0.00058
Eu25 -0.00022 -0.00019 0.00052
Eu26 -0.00021 0.00002 0.00024
Eu27 -0.00091 -0.00029 -0.00022
Eu28 0.00017 0.00002 -0.00030
Eu29 0.00406 0.00233 -0.00287
Eu30 -0.00007 -0.00164 -0.00068
Yb1 0.00130 0.00080 0.00178
Yb2 -0.00048 0.00013 -0.00068
Yb3 0.00106 0.01387 0.00302
Yb4 0.00035 0.00047 -0.00008
Yb5 -0.00003 -0.00007 -0.00013
Yb6 0.00017 0.00037 0.00005
Yb7 0.00009 0.00145 0.00010
Yb8 -0.00018 -0.00019 0.00024
Yb9 0.00022 -0.00002 0.00073
Yb10 -0.00018 -0.00022 -0.00104
Yb11 -0.00026 0.00019 0.00024
Yb12 0.00020 0.00088 -0.00005
Yb13 -0.00014 -0.00050 0.00001
Yb14 -0.00228 0.00167 0.00016
Yb15 0.00051 0.00011 -0.00035
Yb16 0.00006 -0.00011 -0.00015
Sm1 0.00057 0.00103 -0.00043
Sm2 -0.00007 -0.00016 -0.00042
Sm3 0.00066 -0.00029 0.00083
Sm4 -0.00016 0.00029 0.00071
Sm5 -0.00033 -0.00014 0.00033
Sm6 0.00062 0.00024 0.00011
Sm7 -0.00048 -0.00019 0.00001
Sm8 0.00032 0.00094 -0.00045

Eu4 moved by -0.00415 -0.01441 0.00001; energy -541683.673671
Eu1 -0.00436 -0.00231 0.00236
Eu2 -0.00192 -0.00065 -0.00026
Eu3 -0.00037 -0.00017 0.00047
Eu4 0.00757 0.03187 0.00127
Eu5 -0.00024 -0.00841 -0.00197
Eu6 0.00036 -0.00121 -0.00039
Eu7 0.00151 -0.00070 0.00011
Eu8 0.00012 0.00066 0.00052
Eu9 0.00009 -0.00067 0.00033
Eu10 -0.00014 0.00000 0.00002
Eu11 -0.00049 -0.00097 0.00017
Eu12 -0.00076 -0.00013 -0.00125
Eu13 0.00002 -0.00085 0.00008
Eu14 0.00009 0.00063 -0.00036
Eu15 0.00009 0.00037 -0.00018
Eu16 0.00079 0.00065 -0.00044
Eu17 -0.00076 -0.00019 0.00015
Eu18 -0.00033 0.00127 -0.00032
Eu19 -0.00001 -0.00055 0.00004
Eu20 -0.00038 0.00026 -0.00074
Eu21 0.00041 0.00050 0.00085
Eu22 0.00014 -0.00027 0.00053
Eu23 0.00074 0.00003 0.00024
Eu24 -0.00004 -0.00046 -0.00004
Eu25 -0.00040 -0.00019 0.00064
Eu26 0.00010 -0.00053 -0.00006
Eu27 0.00000 0.00003 -0.00037
Eu28 0.00022 0.00000 0.00014
Eu29 -0.00323 -0.00162 0.00330
Eu30 0.00004 0.00009 -0.00030
Yb1 -0.00037 0.00000 -0.00224
Yb2 0.00021 0.00029 -0.00101
Yb3 -0.00137 -0.01313 -0.00293
Yb4 0.00020 -0.00113 -0.00054
Yb5 0.00034 -0.00020 -0.00007
Yb6 -0.00009 0.00008 0.00071
Yb7 0.00018 -0.00149 0.00152
Yb8 -0.00030 -0.00036 -0.00033
Yb9 0.00037 -0.00022 0.00074
Yb10 -0.00016 -0.00006 -0.00094
Yb11 -0.00031 0.00011 -0.00006
Yb12 0.00007 -0.00029 0.00035
Yb13 -0.00019 0.00007 0.00002
Yb14 0.00180 -0.00108 0.00068
Yb15 0.00005 0.00007 -0.00018
Yb16 -0.00005 -0.00038 -0.00050
Sm1 -0.00070 0.00018 0.00040
Sm2 0.00000 -0.00042 -0.00043
Sm3 0.00025 -0.00052 0.00022
Sm4 0.00120 0.00082 -0.00019
Sm5 -0.00038 -0.00023 0.00060
Sm6 0.00052 0.00023 0.00020
Sm7 -0.00015 0.00022 -0.00031
Sm8 0.00005 0.00088 -0.00041

Eu4 moved by 0.00110 0.00364 0.01451; energy -541683.673690
Eu1 -0.00350 -0.00231 0.00156
Eu2 0.00111 0.00112 0.00112
Eu3 -0.00007 -0.00035 0.00079
Eu4 -0.00238 -0.00979 -0.02779
Eu5 0.00076 0.00414 0.00072
Eu6 -0.00028 -0.00006 0.00089
Eu7 0.00006 -0.00015 0.00022
Eu8 0.00043 -0.00025 0.00038
Eu9 0.00028 -0.00073 0.00018
Eu10 0.00055 0.00028 0.00030
Eu11 -0.00020 -0.00003 0.00004
Eu12 0.00262 0.00129 0.00875
Eu13 0.00011 -0.00096 0.00002
Eu14 -0.00040 -0.00047 -0.00110
Eu15 0.00003 0.00012 -0.00038
Eu16 0.00010 -0.00037 -0.00001
Eu17 -0.00044 -0.00010 0.00026
Eu18 0.00020 -0.00046 -0.00046
Eu19 0.00005 0.00043 -0.00013
Eu20 -0.00009 0.00085 -0.00060
Eu21 0.00027 0.00067 0.00061
Eu22 -0.00076 -0.00002 0.00024
Eu23 0.00024 0.00000 0.00040
Eu24 -0.00028 -0.00025 0.00016
Eu25 -0.00056 -0.00022 0.00027
Eu26 -0.00010 -0.00009 0.00009
Eu27 -0.00078 0.00002 -0.00019
Eu28 0.00021 -0.00023 0.00000
Eu29 -0.00212 -0.00122 0.00221
Eu30 -0.00021 -0.00156 -0.00110
Yb1 0.00345 0.00165 0.00877
Yb2 0.00002 0.00012 -0.00082
Yb3 0.00056 0.00672 0.00134
Yb4 -0.00017 0.00057 0.00103
Yb5 0.00027 -0.00016 -0.00013
Yb6 -0.00002 0.00019 0.00043
Yb7 0.00053 -0.00047 0.00201
Yb8 0.00004 -0.00026 0.00015
Yb9 0.00055 -0.00033 0.00085
Yb10 -0.00051 -0.00017 -0.00080
Yb11 -0.00006 0.00043 -0.00037
Yb12 0.00014 0.00058 0.00059
Yb13 -0.00021 -0.00027 0.00009
Yb14 0.00081 -0.00010 0.00067
Yb15 0.00025 0.00001 -0.00032
Yb16 -0.00007 -0.00017 -0.00028
Sm1 -0.00014 0.00087 -0.00031
Sm2 -0.00018 -0.00013 -0.00023
Sm3 0.00042 -0.00056 0.00058
Sm4 0.00069 0.00061 0.00007
Sm5 -0.00069 -0.00012 0.00051
Sm6 -0.00043 0.00043 -0.00059
Sm7 -0.00031 0.00014 -0.00029
Sm8 0.00024 0.00105 -0.00046

Eu4 moved by -0.00110 -0.00364 -0.01451; energy -541683.673705
Eu1 0.00253 0.00175 -0.00358
Eu2 -0.00125 -0.00017 -0.00058
Eu3 -0.00069 -0.00057 0.00069
Eu4 0.00234 0.00932 0.02737
Eu5 -0.00023 -0.00347 -0.00082
Eu6 0.00059 -0.00090 -0.00101
Eu7 -0.00056 0.00072 -0.00029
Eu8 -0.00044 0.00013 0.00025
Eu9 0.00021 -0.00042 0.00032
Eu10 -0.00072 0.00000 -0.00003
Eu11 -0.00029 -0.00042 0.00049
Eu12 -0.00290 -0.00144 -0.00877
Eu13 -0.00032 -0.00095 -0.00026
Eu14 0.00028 0.00010 0.00005
Eu15 -0.00007 0.00026 0.00016
Eu16 0.00033 -0.00038 -0.00012
Eu17 -0.00083 -0.00016 0.00018
Eu18 -0.00001 0.00055 -0.00045
Eu19 -0.00001 0.00002 0.00030
Eu20 -0.00023 0.00037 -0.00065
Eu21 0.00029 0.00038 0.00059
Eu22 0.00030 -0.00005 0.00056
Eu23 0.00096 -0.00035 -0.00008
Eu24 0.00003 0.00054 -0.00074
Eu25 -0.00005 -0.00015 0.00089
Eu26 -0.00002 -0.00042 0.00009
Eu27 -0.00013 -0.00026 -0.00040
Eu28 0.00017 0.00023 -0.00017
Eu29 0.00289 0.00192 -0.00175
Eu30 0.00021 0.00000 0.00009
Yb1 -0.00243 -0.00082 -0.00894
Yb2 -0.00028 0.00029 -0.00087
Yb3 -0.00085 -0.00569 -0.00115
Yb4 0.00076 -0.00128 -0.00172
Yb5 0.00004 -0.00010 -0.00007
Yb6 0.00010 0.00026 0.00032
Yb7 -0.00028 0.00048 -0.00044
Yb8 -0.00052 -0.00027 -0.00024
Yb9 0.00002 0.00009 0.00062
Yb10 0.00015 -0.00009 -0.00118
Yb11 -0.00051 -0.00013 0.00053
Yb12 0.00016 0.00002 -0.00028
Yb13 -0.00012 -0.00016 -0.00006
Yb14 -0.00132 0.00070 0.00018
Yb15 0.00030 0.00017 -0.00021
Yb16 0.00009 -0.00033 -0.00037
Sm1 0.00001 0.00032 0.00028
Sm2 0.00013 -0.00045 -0.00061
Sm3 0.00050 -0.00026 0.00047
Sm4 0.00036 0.00049 0.00047
Sm5 -0.00001 -0.00024 0.00041
Sm6 0.00157 0.00006 0.00087
Sm7 -0.00033 -0.00013 -0.00002
Sm8 0.00012 0.00077 -0.00042

Eu5 moved by 0.01500 -0.00004 -0.00004; energy -541683.673735
Eu1 -0.00042 -0.00068 -0.00056
Eu2 0.00651 -0.00293 0.00118
Eu3 -0.00022 -0.00022 0.00045
Eu4 -0.00034 0.00035 0.00012
Eu5 -0.02519 -0.00195 0.00071
Eu6 0.00453 0.00248 -0.00492
Eu7 0.00163 0.00147 0.00060
Eu8 0.00350 0.00206 -0.00355
Eu9 0.00027 -0.00049 0.00016
Eu10 0.00001 0.00003 -0.00004
Eu11 0.00038 -0.00029 0.00030
Eu12 0.00004 -0.00021 -0.00045
Eu13 -0.00008 -0.00094 -0.00031
Eu14 -0.00026 -0.00002 -0.00060
Eu15 -0.00022 0.00035 -0.00034
Eu16 -0.00064 0.00058 -0.00011
Eu17 -0.00066 -0.00026 -0.00007
Eu18 0.00042 0.00056 -0.00088
Eu19 0.00193 0.00106 0.00112
Eu20 0.00101 0.00007 -0.00138
Eu21 0.00027 0.00034 0.00039
Eu22 -0.00071 -0.00007 0.00094
Eu23 0.00079 -0.00012 0.00007
Eu24 0.00026 0.00025 0.00200
Eu25 -0.00027 -0.00001 0.00109
Eu26 -0.00010 -0.00045 0.00023
Eu27 -0.00044 -0.00036 -0.00007
Eu28 0.00010 0.00023 0.00053
Eu29 0.00081 0.00026 -0.00013
Eu30 0.00054 -0.00032 0.00205
Yb1 0.00094 0.00019 -0.00017
Yb2 -0.00001 0.00009 -0.00093
Yb3 -0.00026 0.00036 0.00022
Yb4 0.00023 -0.00045 -0.00021
Yb5 -0.00032 0.00011 -0.00039
Yb6 -0.00010 0.00014 0.00018
Yb7 0.00008 0.00010 0.00083
Yb8 -0.00040 -0.00024 -0.00032
Yb9 0.00040 -0.00026 0.00058
Yb10 -0.00032 -0.00022 -0.00080
Yb11 -0.00029 0.00023 0.00023
Yb12 0.00016 0.00043 0.00020
Yb13 0.00630 -0.00389 0.00125
Yb14 -0.00037 0.00049 0.00041
Yb15 0.00028 0.00012 -0.00009
Yb16 0.00000 -0.00034 -0.00020
Sm1 -0.00086 0.00147 -0.00011
Sm2 -0.00002 -0.00030 -0.00010
Sm3 0.00054 -0.00042 0.00053
Sm4 0.00035 0.00077 0.00016
Sm5 -0.00020 -0.00005 0.00068
Sm6 0.00062 -0.00011 0.00057
Sm7 -0.00030 -0.00007 -0.00044
Sm8 0.00020 0.00096 -0.00070

Eu5 moved by -0.01500 0.00004 0.00004; energy -541683.673716
Eu1 -0.00054 0.00014 -0.00147
Eu2 -0.00648 0.00381 -0.00058
Eu3 -0.00055 -0.00069 0.00104
Eu4 0.00030 -0.00083 -0.00063
Eu5 0.02570 0.00259 -0.00081
Eu6 -0.00422 -0.00347 0.00482
Eu7 -0.00219 -0.00091 -0.00066
Eu8 -0.00345 -0.00215 0.00411
Eu9 0.00022 -0.00067 0.00035
Eu10 -0.00016 0.00025 0.00031
Eu11 -0.00087 -0.00022 0.00027
Eu12 -0.00026 0.00008 0.00061
Eu13 -0.00012 -0.00098 0.00007
Eu14 0.00012 -0.00036 -0.00046
Eu15 0.00018 0.00002 0.00012
Eu16 0.00106 -0.00140 -0.00003
Eu17 -0.00060 -0.00001 0.00052
Eu18 -0.00022 -0.00046 -0.00003
Eu19 -0.00186 -0.00056 -0.00093
Eu20 -0.00132 0.00113 0.00009
Eu21 0.00028 0.00072 0.00080
Eu22 0.00029 0.00001 -0.00015
Eu23 0.00040 -0.00023 0.00024
Eu24 -0.00050 0.00005 -0.00256
Eu25 -0.00034 -0.00038 0.00007
Eu26 -0.00001 -0.00007 -0.00005
Eu27 -0.00046 0.00012 -0.00052
Eu28 0.00029 -0.00022 -0.00069
Eu29 -0.00004 0.00045 0.00062
Eu30 -0.00054 -0.00124 -0.00306
Yb1 0.00000 0.00060 -0.00026
Yb2 -0.00024 0.00033 -0.00076
Yb3 -0.00004 0.00069 -0.00005
Yb4 0.00032 -0.00023 -0.00041
Yb5 0.00065 -0.00038 0.00020
Yb6 0.00018 0.00032 0.00057
Yb7 0.00017 -0.00006 0.00074
Yb8 -0.00008 -0.00030 0.00022
Yb9 0.00015 0.00002 0.00090
Yb10 -0.00004 -0.00005 -0.00118
Yb11 -0.00028 0.00008 -0.00005
Yb12 0.00015 0.00016 0.00010
Yb13 -0.00681 0.00356 -0.00125
Yb14 -0.00009 0.00010 0.00044
Yb15 0.00025 0.00006 -0.00043
Yb16 0.00002 -0.00015 -0.00045
Sm1 0.00071 -0.00030 0.00009
Sm2 -0.00003 -0.00028 -0.00076
Sm3 0.00037 -0.00040 0.00051
Sm4 0.00071 0.00036 0.00038
Sm5 -0.00050 -0.00032 0.00026
Sm6 0.00054 0.00060 -0.00029
Sm7 -0.00034 0.00007 0.00014
Sm8 0.00017 0.00087 -0.00019

Eu5 moved by 0.00415 0.01441 -0.00001; energy -541683.673705
Eu1 -0.00063 -0.00115 -0.00068
Eu2 -0.00186 0.00106 0.00005
Eu3 0.00002 -0.00020 0.00054
Eu4 0.00107 0.00832 0.00138
Eu5 -0.00905 -0.02394 -0.00046
Eu6 0.00447 0.00170 -0.00403
Eu7 0.00096 0.00161 0.00018
Eu8 0.00324 0.00130 -0.00288
Eu9 0.00021 -0.00072 0.00054
Eu10 0.00002 0.00006 0.00004
Eu11 -0.00042 0.00058 -0.00060
Eu12 -0.00009 -0.00079 -0.00011
Eu13 -0.00015 -0.00104 -0.00015
Eu14 0.00012 0.00005 -0.00075
Eu15 0.00007 0.00042 -0.00006
Eu16 0.00100 0.00828 0.00183
Eu17 -0.00085 -0.00026 0.00008
Eu18 0.00049 0.00040 -0.00071
Eu19 0.00165 0.00116 0.00090
Eu20 -0.00048 0.00147 -0.00015
Eu21 0.00013 0.00045 0.00056
Eu22 -0.00015 -0.00048 0.00078
Eu23 0.00077 0.00006 0.00003
Eu24 0.00032 0.00014 0.00129
Eu25 -0.00023 -0.00012 0.00100
Eu26 -0.00019 -0.00027 0.00016
Eu27 -0.00068 -0.00010 -0.00027
Eu28 0.00030 -0.00023 0.00038
Eu29 0.00010 0.00067 0.00052
Eu30 0.00045 -0.00083 0.00093
Yb1 0.00041 0.00060 -0.00021
Yb2 -0.00012 0.00015 -0.00089
Yb3 -0.00058 -0.00027 0.00017
Yb4 0.00017 -0.00013 -0.00013
Yb5 0.00025 -0.00003 -0.00006
Yb6 -0.00006 -0.00021 0.00022
Yb7 0.00041 0.00058 0.00089
Yb8 -0.00014 -0.00015 -0.00023
Yb9 0.00014 -0.00001 0.00071
Yb10 -0.00034 -0.00011 -0.00089
Yb11 -0.00014 0.00028 0.00002
Yb12 0.00033 0.00088 0.00021
Yb13 -0.00193 0.00060 -0.00026
Yb14 -0.00009 -0.00018 0.00052
Yb15 0.00036 -0.00010 -0.00009
Yb16 -0.00013 -0.00034 -0.00054
Sm1 0.00012 -0.00035 -0.00013
Sm2 -0.00017 -0.00044 -0.00084
Sm3 0.00056 -0.00043 0.00059
Sm4 0.00056 0.00102 0.00028
Sm5 -0.00030 -0.00022 0.00095
Sm6 0.00052 0.00019 -0.00012
Sm7 -0.00044 -0.00015 -0.00020
Sm8 0.00009 0.00114 -0.00045

Eu5 moved by -0.00415 -0.01441 0.00001; energy -541683.673739
Eu1 -0.00034 0.00061 -0.00136
Eu2 0.00172 -0.00008 0.00050
Eu3 -0.00078 -0.00073 0.00096
Eu4 -0.00109 -0.00905 -0.00193
Eu5 0.00954 0.02464 0.00031
Eu6 -0.00415 -0.00269 0.00392
Eu7 -0.00152 -0.00100 -0.00025
Eu8 -0.00321 -0.00142 0.00350
Eu9 0.00027 -0.00045 -0.00004
Eu10 -0.00017 0.00021 0.00024
Eu11 -0.00009 -0.00105 0.00111
Eu12 -0.00012 0.00067 0.00027
Eu13 -0.00006 -0.00087 -0.00010
Eu14 -0.00025 -0.00043 -0.00032
Eu15 -0.00010 -0.00005 -0.00015
Eu16 -0.00055 -0.00883 -0.00191
Eu17 -0.00040 -0.00001 0.00037
Eu18 -0.00029 -0.00029 -0.00020
Eu19 -0.00161 -0.00072 -0.00073
Eu20 0.00018 -0.00028 -0.00116
Eu21 0.00044 0.00062 0.00063
Eu22 -0.00029 0.00042 0.00001
Eu23 0.00041 -0.00040 0.00030
Eu24 -0.00055 0.00012 -0.00185
Eu25 -0.00039 -0.00026 0.00016
Eu26 0.00007 -0.00024 0.00004
Eu27 -0.00024 -0.00016 -0.00032
Eu28 0.00007 0.00024 -0.00053
Eu29 0.00068 0.00006 -0.00001
Eu30 -0.00047 -0.00069 -0.00195
Yb1 0.00054 0.00016 -0.00019
Yb2 -0.00014 0.00027 -0.00080
Yb3 0.00028 0.00131 0.00001
Yb4 0.00038 -0.00055 -0.00049
Yb5 0.00008 -0.00024 -0.00015
Yb6 0.00013 0.00065 0.00052
Yb7 -0.00014 -0.00054 0.00068
Yb8 -0.00034 -0.00039 0.00013
Yb9 0.00043 -0.00022 0.00076
Yb10 -0.00002 -0.00016 -0.00109
Yb11 -0.00043 0.00002 0.00016
Yb12 -0.00002 -0.00028 0.00009
Yb13 0.00165 -0.00105 0.00031
Yb14 -0.00039 0.00077 0.00033
Yb15 0.00019 0.00028 -0.00045
Yb16 0.00014 -0.00015 -0.00011
Sm1 -0.00026 0.00154 0.00011
Sm2 0.00011 -0.00013 -0.00002
Sm3 0.00035 -0.00039 0.00046
Sm4 0.00048 0.00010 0.00026
Sm5 -0.00041 -0.00016 -0.00002
Sm6 0.00064 0.00029 0.00040
Sm7 -0.00018 0.00016 -0.00010
Sm8 0.00027 0.00069 -0.00043

Eu5 moved by 0.00110 0.00364 0.01451; energy -541683.673743
Eu1 -0.00021 -0.00069 -0.00087
Eu2 0.00043 0.00010 0.00045
Eu3 -0.00058 -0.00054 0.00068
Eu4 0.00068 0.00375 0.00044
Eu5 -0.00152 -0.00642 -0.02585
Eu6 -0.00328 -0.00250 0.00271
Eu7 0.00024 0.00043 0.00058
Eu8 -0.00290 -0.00150 0.00257
Eu9 0.00010 -0.00049 0.00031
Eu10 -0.00032 0.00014 0.00024
Eu11 -0.00012 -0.00012 0.00083
Eu12 -0.00042 -0.00013 -0.00034
Eu13 -0.00013 -0.00086 -0.00020
Eu14 -0.00028 -0.00033 -0.00041
Eu15 -0.00022 0.00028 0.00026
Eu16 0.00048 0.00329 0.00023
Eu17 -0.00104 -0.00026 0.00032
Eu18 -0.00004 0.00011 -0.00062
Eu19 0.00105 0.00074 0.00098
Eu20 -0.00081 0.00116 0.00062
Eu21 0.00005 0.00039 0.00012
Eu22 -0.00010 0.00008 0.00040
Eu23 0.00099 -0.00035 0.00018
Eu24 0.00243 0.00081 0.00848
Eu25 0.00001 -0.00015 0.00087
Eu26 -0.00001 -0.00024 0.00007
Eu27 -0.00016 -0.00024 -0.00031
Eu28 0.00076 0.00019 -0.00008
Eu29 -0.00017 0.00044 0.00080
Eu30 0.00269 0.00002 0.00801
Yb1 0.00037 0.00071 0.00023
Yb2 -0.00020 0.00028 -0.00090
Yb3 0.00003 0.00038 0.00006
Yb4 0.00035 0.00004 -0.00027
Yb5 0.00000 0.00008 -0.00036
Yb6 -0.00014 0.00012 -0.00006
Yb7 0.00006 0.00017 0.00080
Yb8 -0.00029 -0.00030 -0.00031
Yb9 0.00001 -0.00010 0.00081
Yb10 -0.00012 -0.00009 -0.00101
Yb11 -0.00028 0.00009 0.00003
Yb12 0.00010 0.00034 0.00004
Yb13 0.00064 -0.00048 0.00016
Yb14 -0.00013 0.00022 0.00028
Yb15 0.00034 0.00013 -0.00033
Yb16 0.00012 -0.00062 -0.00027
Sm1 -0.00022 0.00056 -0.00019
Sm2 0.00011 -0.00008 -0.00013
Sm3 0.00065 -0.00041 0.00036
Sm4 0.00066 0.00082 0.00031
Sm5 0.00009 -0.00005 -0.00021
Sm6 0.00087 0.00018 0.00008
Sm7 -0.00073 -0.00037 -0.00021
Sm8 0.00013 0.00120 -0.00047

Eu5 moved by -0.00110 -0.00364 -0.01451; energy -541683.673687
Eu1 -0.00076 0.00015 -0.00115
Eu2 -0.00057 0.00089 0.00012
Eu3 -0.00018 -0.00039 0.00082
Eu4 -0.00074 -0.00428 -0.00097
Eu5 0.00200 0.00707 0.02581
Eu6 0.00363 0.00152 -0.00284
Eu7 -0.00073 0.00017 -0.00060
Eu8 0.00289 0.00138 -0.00196
Eu9 0.00039 -0.00067 0.00018
Eu10 0.00016 0.00014 0.00003
Eu11 -0.00036 -0.00036 -0.00028
Eu12 0.00019 0.00001 0.00052
Eu13 -0.00007 -0.00105 -0.00004
Eu14 0.00014 -0.00006 -0.00066
Eu15 0.00017 0.00009 -0.00048
Eu16 -0.00003 -0.00403 -0.00036
Eu17 -0.00023 0.00000 0.00012
Eu18 0.00024 0.00000 -0.00028
Eu19 -0.00104 -0.00028 -0.00085
Eu20 0.00045 0.00007 -0.00187
Eu21 0.00052 0.00067 0.00107
Eu22 -0.00035 -0.00014 0.00038
Eu23 0.00021 0.00002 0.00013
Eu24 -0.00274 -0.00053 -0.00931
Eu25 -0.00063 -0.00023 0.00028
Eu26 -0.00011 -0.00028 0.00011
Eu27 -0.00075 -0.00001 -0.00029
Eu28 -0.00037 -0.00018 -0.00007
Eu29 0.00098 0.00025 -0.00033
Eu30 -0.00262 -0.00156 -0.00878
Yb1 0.00058 0.00008 -0.00065
Yb2 -0.00005 0.00014 -0.00079
Yb3 -0.00033 0.00067 0.00012
Yb4 0.00019 -0.00072 -0.00036
Yb5 0.00033 -0.00035 0.00016
Yb6 0.00021 0.00033 0.00080
Yb7 0.00020 -0.00012 0.00076
Yb8 -0.00019 -0.00024 0.00020
Yb9 0.00055 -0.00013 0.00066
Yb10 -0.00024 -0.00017 -0.00097
Yb11 -0.00030 0.00021 0.00015
Yb12 0.00022 0.00026 0.00027
Yb13 -0.00094 0.00001 -0.00013
Yb14 -0.00033 0.00036 0.00058
Yb15 0.00021 0.00005 -0.00020
Yb16 -0.00012 0.00013 -0.00039
Sm1 0.00007 0.00061 0.00018
Sm2 -0.00016 -0.00050 -0.00072
Sm3 0.00026 -0.00039 0.00069
Sm4 0.00039 0.00030 0.00023
Sm5 -0.00079 -0.00033 0.00116
Sm6 0.00029 0.00029 0.00021
Sm7 0.00009 0.00037 -0.00009
Sm8 0.00024 0.00062 -0.00042

Eu6 moved by 0.01500 -0.00004 -0.00004; energy -541683.673645
Eu1 -0.00044 0.00105 -0.00071
Eu2 -0.00044 0.00050 0.00059
Eu3 0.00101 0.00019 0.00081
Eu4 0.00068 -0.00066 -0.00067
Eu5 0.00464 0.00358 -0.00481
Eu6 -0.03199 -0.00249 0.00034
Eu7 0.00043 0.00051 0.00272
Eu8 -0.00001 -0.00007 0.00040
Eu9 0.00014 -0.00066 0.00032
Eu10 -0.00017 -0.00012 0.00051
Eu11 -0.00034 0.00013 0.00015
Eu12 0.00000 -0.00003 -0.00030
Eu13 -0.00005 -0.00105 0.00004
Eu14 -0.00015 -0.00027 -0.00031
Eu15 0.00009 0.00028 0.00026
Eu16 0.00019 -0.00059 0.00003
Eu17 0.00033 -0.00068 -0.00070
Eu18 0.00017 -0.00033 -0.00022
Eu19 0.00026 0.00053 -0.00014
Eu20 -0.00030 0.00126 -0.00039
Eu21 0.00017 0.00034 0.00039
Eu22 0.00666 -0.00373 0.00146
Eu23 0.00052 -0.00007 -0.00003
Eu24 -0.00029 -0.00021 -0.00023
Eu25 -0.00028 -0.00012 0.00058
Eu26 -0.00010 -0.00025 -0.00001
Eu27 -0.00029 -0.00014 -0.00030
Eu28 0.00044 -0.00039 -0.00038
Eu29 0.00055 0.00032 -0.00004
Eu30 0.00270 0.00041 0.00051
Yb1 0.00885 -0.00403 0.00102
Yb2 -0.00018 0.00029 -0.00056
Yb3 -0.00010 0.00057 0.00019
Yb4 0.00034 -0.00026 -0.00028
Yb5 0.00019 -0.00023 -0.00010
Yb6 0.00003 0.00040 0.00031
Yb7 -0.00021 0.00030 0.00083
Yb8 -0.00066 -0.00015 0.00012
Yb9 0.00020 -0.00015 0.00080
Yb10 0.00534 0.00350 -0.00603
Yb11 0.00051 0.00013 0.00015
Yb12 -0.00002 0.00016 -0.00001
Yb13 0.00044 0.00004 -0.00011
Yb14 0.00016 0.00005 0.00023
Yb15 0.00010 0.00019 -0.00038
Yb16 -0.00033 -0.00015 -0.00072
Sm1 -0.00031 0.00092 -0.00005
Sm2 -0.00002 -0.00004 -0.00049
Sm3 0.00028 -0.00048 0.00040
Sm4 0.00056 -0.00011 0.00020
Sm5 -0.00007 0.00040 0.00480
Sm6 0.00060 0.00067 0.00011
Sm7 -0.00012 -0.00003 -0.00003
Sm8 0.00029 0.00065 -0.00042

Eu6 moved by -0.01500 0.00004 0.00004; energy -541683.673705
Eu1 -0.00051 -0.00155 -0.00130
Eu2 0.00030 0.00045 -0.00003
Eu3 -0.00181 -0.00116 0.00065
Eu4 -0.00071 0.00012 0.00015
Eu5 -0.00410 -0.00289 0.00463
Eu6 0.03222 0.00153 -0.00050
Eu7 -0.00095 0.00009 -0.00277
Eu8 0.00000 -0.00003 0.00023
Eu9 0.00035 -0.00051 0.00019
Eu10 0.00000 0.00040 -0.00025
Eu11 -0.00015 -0.00059 0.00038
Eu12 -0.00022 -0.00011 0.00044
Eu13 -0.00016 -0.00086 -0.00029
Eu14 0.00002 -0.00012 -0.00074
Eu15 -0.00013 0.00010 -0.00047
Eu16 0.00025 -0.00018 -0.00016
Eu17 -0.00157 0.00042 0.00114
Eu18 0.00001 0.00044 -0.00069
Eu19 -0.00024 -0.00007 0.00030
Eu20 -0.00003 -0.00009 -0.00087
Eu21 0.00039 0.00073 0.00081
Eu22 -0.00726 0.00376 -0.00069
Eu23 0.00067 -0.00027 0.00036
Eu24 0.00005 0.00050 -0.00038
Eu25 -0.00033 -0.00026 0.00057
Eu26 -0.00002 -0.00025 0.00020
Eu27 -0.00062 -0.00011 -0.00030
Eu28 -0.00006 0.00040 0.00022
Eu29 0.00024 0.00038 0.00051
Eu30 -0.00263 -0.00191 -0.00146
Yb1 -0.00772 0.00470 -0.00142
Yb2 -0.00009 0.00013 -0.00114
Yb3 -0.00019 0.00049 -0.00003
Yb4 0.00020 -0.00041 -0.00034
Yb5 0.00013 -0.00004 -0.00011
Yb6 0.00005 0.00006 0.00044
Yb7 0.00046 -0.00026 0.00073
Yb8 0.00021 -0.00038 -0.00022
Yb9 0.00038 -0.00009 0.00068
Yb10 -0.00576 -0.00384 0.00414
Yb11 -0.00109 0.00019 0.00001
Yb12 0.00034 0.00044 0.00032
Yb13 -0.00077 -0.00047 0.00014
Yb14 -0.00061 0.00053 0.00062
Yb15 0.00046 -0.00002 -0.00014
Yb16 0.00033 -0.00034 0.00005
Sm1 0.00016 0.00026 0.00001
Sm2 -0.00003 -0.00055 -0.00037
Sm3 0.00064 -0.00033 0.00065
Sm4 0.00047 0.00123 0.00033
Sm5 -0.00065 -0.00078 -0.00383
Sm6 0.00055 -0.00020 0.00019
Sm7 -0.00053 0.00003 -0.00028
Sm8 0.00008 0.00117 -0.00046

Eu6 moved by 0.00415 0.01441 -0.00001; energy -541683.673680
Eu1 0.00075 0.01008 0.00085
Eu2 -0.00004 0.00004 0.00060
Eu3 0.00047 0.00068 0.00065
Eu4 -0.00015 0.00043 -0.00012
Eu5 0.00435 0.00261 -0.00395
Eu6 -0.01072 -0.03078 -0.00054
Eu7 0.00028 0.00016 0.00185
Eu8 -0.00017 0.00011 0.00035
Eu9 0.00005 -0.00047 0.00043
Eu10 -0.00031 0.00021 0.00043
Eu11 -0.00012 0.00005 0.00017
Eu12 0.00000 0.00021 0.00015
Eu13 -0.00029 -0.00087 -0.00016
Eu14 -0.00011 -0.00024 -0.00075
Eu15 0.00014 0.00008 0.00005
Eu16 -0.00002 -0.00112 -0.00007
Eu17 -0.00069 0.00070 0.00067
Eu18 -0.00008 0.00016 -0.00054
Eu19 0.00042 0.00044 -0.00006
Eu20 0.00060 0.01016 0.00080
Eu21 0.00019 0.00003 -0.00010
Eu22 -0.00180 0.00096 0.00005
Eu23 0.00043 -0.00026 0.00015
Eu24 -0.00037 0.00012 -0.00034
Eu25 -0.00022 -0.00015 0.00060
Eu26 -0.00012 -0.00036 0.00025
Eu27 -0.00023 -0.00022 -0.00019
Eu28 -0.00023 0.00022 -0.00015
Eu29 0.00037 0.00003 0.00015
Eu30 0.00178 0.00068 0.00027
Yb1 -0.00122 0.00138 -0.00054
Yb2 0.00000 0.00017 -0.00068
Yb3 -0.00007 0.00095 0.00029
Yb4 0.00028 -0.00023 -0.00024
Yb5 0.00013 -0.00021 -0.00015
Yb6 0.00026 0.00089 0.00053
Yb7 0.00025 -0.00065 0.00078
Yb8 -0.00033 -0.00053 0.00008
Yb9 0.00019 -0.00038 0.00078
Yb10 0.00431 0.00267 -0.00511
Yb11 -0.00005 0.00074 -0.00026
Yb12 -0.00006 -0.00004 -0.00004
Yb13 0.00019 -0.00024 0.00056
Yb14 -0.00041 0.00046 0.00043
Yb15 0.00013 0.00013 -0.00027
Yb16 -0.00007 -0.00016 -0.00032
Sm1 -0.00002 0.00136 -0.00001
Sm2 0.00027 0.00010 -0.00065
Sm3 0.00025 -0.00035 0.00036
Sm4 0.00035 -0.00089 0.00051
Sm5 0.00030 -0.00033 0.00307
Sm6 0.00106 0.00035 -0.00010
Sm7 -0.00012 -0.00024 -0.00015
Sm8 0.00028 0.00126 -0.00050

Eu6 moved by -0.00415 -0.01441 0.00001; energy -541683.673669
Eu1 -0.00175 -0.01085 -0.00291
Eu2 -0.00008 0.00093 -0.00003
Eu3 -0.00125 -0.00161 0.00083
Eu4 0.00012 -0.00094 -0.00038
Eu5 -0.00380 -0.00193 0.00378
Eu6 0.01108 0.02987 0.00040
Eu7 -0.00080 0.00044 -0.00190
Eu8 0.00017 -0.00023 0.00028
Eu9 0.00043 -0.00070 0.00007
Eu10 0.00016 0.00007 -0.00018
Eu11 -0.00037 -0.00051 0.00035
Eu12 -0.00022 -0.00034 0.00000
Eu13 0.00009 -0.00103 -0.00008
Eu14 -0.00002 -0.00015 -0.00031
Eu15 -0.00019 0.00029 -0.00028
Eu16 0.00044 0.00035 -0.00005
Eu17 -0.00056 -0.00099 -0.00023
Eu18 0.00027 -0.00006 -0.00037
Eu19 -0.00038 0.00000 0.00022
Eu20 -0.00092 -0.00873 -0.00203
Eu21 0.00037 0.00104 0.00128
Eu22 0.00135 -0.00103 0.00075
Eu23 0.00076 -0.00008 0.00017
Eu24 0.00013 0.00017 -0.00026
Eu25 -0.00039 -0.00024 0.00056
Eu26 0.00001 -0.00016 -0.00007
Eu27 -0.00069 -0.00003 -0.00040
Eu28 0.00060 -0.00022 -0.00001
Eu29 0.00043 0.00068 0.00032
Eu30 -0.00174 -0.00221 -0.00123
Yb1 0.00215 -0.00056 0.00010
Yb2 -0.00026 0.00025 -0.00102
Yb3 -0.00023 0.00011 -0.00012
Yb4 0.00026 -0.00044 -0.00038
Yb5 0.00019 -0.00006 -0.00005
Yb6 -0.00019 -0.00044 0.00023
Yb7 0.00000 0.00069 0.00079
Yb8 -0.00014 -0.00001 -0.00018
Yb9 0.00040 0.00013 0.00069
Yb10 -0.00474 -0.00295 0.00319
Yb11 -0.00051 -0.00048 0.00049
Yb12 0.00037 0.00065 0.00035
Yb13 -0.00053 -0.00017 -0.00055
Yb14 -0.00004 0.00011 0.00044
Yb15 0.00042 0.00004 -0.00026
Yb16 0.00008 -0.00034 -0.00034
Sm1 -0.00012 -0.00016 -0.00001
Sm2 -0.00032 -0.00067 -0.00020
Sm3 0.00066 -0.00046 0.00069
Sm4 0.00070 0.00199 0.00001
Sm5 -0.00101 -0.00004 -0.00214
Sm6 0.00010 0.00011 0.00039
Sm7 -0.00052 0.00024 -0.00015
Sm8 0.00010 0.00058 -0.00038

Eu6 moved by 0.00110 0.00364 0.01451; energy -541683.673655
Eu1 0.00028 0.00477 -0.00036
Eu2 0.00015 0.00042 0.00013
Eu3 0.00016 0.00004 0.00122
Eu4 -0.00046 0.00034 0.00064
Eu5 -0.00341 -0.00172 0.00274
Eu6 -0.00236 -0.00875 -0.03339
Eu7 0.00232 0.00110 0.00870
Eu8 0.00008 0.00003 0.00039
Eu9 0.00033 -0.00043 0.00036
Eu10 0.00004 0.00046 -0.00096
Eu11 -0.00030 -0.00019 0.00029
Eu12 -0.00044 -0.00007 -0.00005
Eu13 -0.00008 -0.00110 -0.00010
Eu14 0.00004 -0.00053 -0.00026
Eu15 0.00051 0.00033 0.00007
Eu16 0.00035 -0.00062 0.00004
Eu17 -0.00141 0.00105 0.00185
Eu18 0.00007 -0.00010 -0.00047
Eu19 0.00007 0.00005 0.00001
Eu20 0.00019 0.00424 0.00001
Eu21 -0.00013 0.00010 0.00006
Eu22 0.00051 -0.00046 0.00063
Eu23 0.00030 -0.00032 0.00040
Eu24 -0.00017 0.00015 -0.00074
Eu25 -0.00025 -0.00010 0.00122
Eu26 -0.00019 -0.00014 0.00015
Eu27 -0.00037 -0.00007 -0.00043
Eu28 -0.00005 0.00012 -0.00014
Eu29 0.00012 0.00027 0.00032
Eu30 0.00112 0.00000 0.00028
Yb1 0.00091 0.00000 -0.00025
Yb2 0.00001 0.00028 -0.00080
Yb3 0.00005 0.00082 0.00015
Yb4 0.00042 -0.00037 -0.00025
Yb5 0.00020 -0.00036 -0.00006
Yb6 0.00008 0.00022 0.00044
Yb7 0.00018 -0.00020 0.00086
Yb8 0.00003 -0.00022 -0.00017
Yb9 0.00034 -0.00023 0.00066
Yb10 -0.00337 -0.00240 0.00187
Yb11 -0.00028 0.00014 0.00074
Yb12 -0.00009 0.00001 -0.00013
Yb13 0.00004 0.00019 0.00030
Yb14 -0.00046 0.00025 0.00036
Yb15 0.00018 0.00014 -0.00047
Yb16 -0.00038 -0.00016 -0.00064
Sm1 -0.00009 0.00093 -0.00007
Sm2 -0.00017 -0.00043 -0.00029
Sm3 0.00035 -0.00038 0.00073
Sm4 0.00073 0.00026 0.00029
Sm5 0.00381 0.00121 0.01444
Sm6 0.00034 0.00025 -0.00011
Sm7 -0.00016 -0.00002 -0.00001
Sm8 0.00036 0.00109 -0.00035

Eu6 moved by -0.00110 -0.00364 -0.01451; energy -541683.673660
Eu1 -0.00124 -0.00534 -0.00166
Eu2 -0.00027 0.00052 0.00045
Eu3 -0.00090 -0.00095 0.00027
Eu4 0.00048 -0.00090 -0.00117
Eu5 0.00393 0.00239 -0.00286
Eu6 0.00270 0.00778 0.03316
Eu7 -0.00294 -0.00051 -0.00900
Eu8 -0.00009 -0.00014 0.00023
Eu9 0.00016 -0.00075 0.00015
Eu10 -0.00017 -0.00018 0.00121
Eu11 -0.00020 -0.00026 0.00022
Eu12 0.00022 -0.00007 0.00019
Eu13 -0.00011 -0.00080 -0.00015
Eu14 -0.00017 0.00014 -0.00079
Eu15 -0.00056 0.00004 -0.00026
Eu16 0.00007 -0.00016 -0.00016
Eu17 0.00013 -0.00128 -0.00136
Eu18 0.00011 0.00022 -0.00043
Eu19 -0.00004 0.00041 0.00016
Eu20 -0.00050 -0.00303 -0.00127
Eu21 0.00068 0.00095 0.00113
Eu22 -0.00095 0.00038 0.00016
Eu23 0.00089 -0.00001 -0.00007
Eu24 -0.00007 0.00013 0.00014
Eu25 -0.00036 -0.00028 -0.00006
Eu26 0.00006 -0.00037 0.00003
Eu27 -0.00054 -0.00017 -0.00017
Eu28 0.00043 -0.00009 -0.00003
Eu29 0.00067 0.00044 0.00013
Eu30 -0.00114 -0.00157 -0.00128
Yb1 -0.00002 0.00081 -0.00020
Yb2 -0.00028 0.00014 -0.00090
Yb3 -0.00034 0.00025 0.00002
Yb4 0.00012 -0.00029 -0.00036
Yb5 0.00012 0.00008 -0.00014
Yb6 0.00000 0.00023 0.00032
Yb7 0.00008 0.00022 0.00071
Yb8 -0.00050 -0.00033 0.00006
Yb9 0.00024 -0.00001 0.00082
Yb10 0.00300 0.00211 -0.00386
Yb11 -0.00028 0.00017 -0.00054
Yb12 0.00040 0.00060 0.00046
Yb13 -0.00037 -0.00062 -0.00027
Yb14 0.00002 0.00033 0.00050
Yb15 0.00038 0.00003 -0.00006
Yb16 0.00038 -0.00033 -0.00002
Sm1 -0.00007 0.00027 0.00003
Sm2 0.00012 -0.00015 -0.00057
Sm3 0.00058 -0.00043 0.00032
Sm4 0.00030 0.00085 0.00024
Sm5 -0.00442 -0.00157 -0.01321
Sm6 0.00081 0.00021 0.00041
Sm7 -0.00049 0.00002 -0.00030
Sm8 0.00001 0.00074 -0.00051

Eu7 moved by 0.01500 -0.00004 -0.00004; energy -541683.673692
Eu1 -0.00050 -0.00007 -0.00141
Eu2 -0.00068 0.00044 0.00081
Eu3 0.00361 0.00255 -0.00318
Eu4 0.00586 -0.00383 0.00051
Eu5 0.00218 0.00109 0.00013
Eu6 0.00087 -0.00014 0.00249
Eu7 -0.02962 0.00016 -0.00020
Eu8 0.00012 0.00025 0.00014
Eu9 0.00032 -0.00044 0.00008
Eu10 -0.00006 -0.00013 0.00000
Eu11 -0.00042 -0.00076 0.00075
Eu12 0.00010 -0.00026 0.00034
Eu13 -0.00001 -0.00086 -0.00007
Eu14 -0.00007 -0.00030 -0.00060
Eu15 0.00008 0.00013 -0.00050
Eu16 0.00008 0.00007 -0.00013
Eu17 -0.00060 -0.00023 0.00007
Eu18 0.00015 0.00045 -0.00051
Eu19 -0.00016 -0.00022 -0.00030
Eu20 -0.00030 0.00051 -0.00105
Eu21 0.00059 0.00058 0.00096
Eu22 0.00116 -0.00069 -0.00033
Eu23 0.00060 0.00002 0.00040
Eu24 0.00452 0.00309 -0.00464
Eu25 0.00037 0.00015 0.00328
Eu26 0.00000 -0.00043 0.00037
Eu27 -0.00046 -0.00002 -0.00016
Eu28 0.00043 0.00015 0.00043
Eu29 0.00021 0.00055 0.00030
Eu30 -0.00008 -0.00063 -0.00007
Yb1 0.00039 0.00045 -0.00040
Yb2 0.00111 0.00023 -0.00060
Yb3 -0.00057 0.00062 -0.00012
Yb4 0.00058 -0.00047 -0.00049
Yb5 0.00072 -0.00013 -0.00017
Yb6 0.00009 0.00014 0.00035
Yb7 0.00029 0.00012 0.00091
Yb8 -0.00018 -0.00038 -0.00041
Yb9 0.00016 -0.00011 0.00070
Yb10 -0.00010 -0.00034 -0.00098
Yb11 -0.00047 0.00006 0.00025
Yb12 0.00033 0.00137 0.00047
Yb13 -0.00003 0.00063 0.00022
Yb14 -0.00025 0.00056 0.00041
Yb15 0.00944 -0.00468 0.00164
Yb16 -0.00013 -0.00016 -0.00025
Sm1 -0.00015 0.00019 0.00020
Sm2 0.00000 -0.00025 -0.00052
Sm3 0.00020 -0.00047 0.00059
Sm4 0.00066 0.00075 0.00049
Sm5 -0.00019 -0.00017 0.00036
Sm6 0.00052 -0.00026 0.00029
Sm7 -0.00062 0.00033 -0.00073
Sm8 -0.00009 0.00068 -0.00023

Eu7 moved by -0.01500 0.00004 0.00004; energy -541683.673700
Eu1 -0.00049 -0.00042 -0.00067
Eu2 0.00060 0.00051 -0.00025
Eu3 -0.00443 -0.00350 0.00474
Eu4 -0.00579 0.00320 -0.00102
Eu5 -0.00166 -0.00037 -0.00023
Eu6 -0.00051 -0.00085 -0.00263
Eu7 0.02914 0.00039 0.00018
Eu8 -0.00012 -0.00035 0.00050
Eu9 0.00016 -0.00073 0.00042
Eu10 -0.00010 0.00040 0.00027
Eu11 -0.00007 0.00030 -0.00021
Eu12 -0.00035 0.00014 -0.00014
Eu13 -0.00019 -0.00106 -0.00016
Eu14 -0.00007 -0.00009 -0.00047
Eu15 -0.00012 0.00025 0.00027
Eu16 0.00034 -0.00083 0.00000
Eu17 -0.00066 -0.00003 0.00038
Eu18 0.00004 -0.00036 -0.00040
Eu19 0.00018 0.00066 0.00046
Eu20 -0.00003 0.00069 -0.00021
Eu21 -0.00003 0.00049 0.00025
Eu22 -0.00160 0.00061 0.00109
Eu23 0.00059 -0.00036 -0.00007
Eu24 -0.00472 -0.00277 0.00398
Eu25 -0.00096 -0.00052 -0.00211
Eu26 -0.00011 -0.00009 -0.00018
Eu27 -0.00042 -0.00021 -0.00043
Eu28 -0.00006 -0.00015 -0.00060
Eu29 0.00058 0.00016 0.00018
Eu30 0.00008 -0.00090 -0.00092
Yb1 0.00053 0.00035 -0.00004
Yb2 -0.00147 0.00013 -0.00112
Yb3 0.00029 0.00043 0.00029
Yb4 -0.00002 -0.00020 -0.00013
Yb5 -0.00040 -0.00015 -0.00004
Yb6 -0.00001 0.00031 0.00041
Yb7 -0.00003 -0.00009 0.00066
Yb8 -0.00030 -0.00016 0.00031
Yb9 0.00042 -0.00012 0.00077
Yb10 -0.00025 0.00006 -0.00102
Yb11 -0.00010 0.00024 -0.00006
Yb12 0.00000 -0.00074 -0.00015
Yb13 -0.00031 -0.00109 -0.00018
Yb14 -0.00020 0.00001 0.00044
Yb15 -0.00909 0.00501 -0.00222
Yb16 0.00014 -0.00033 -0.00039
Sm1 0.00000 0.00100 -0.00021
Sm2 -0.00006 -0.00035 -0.00034
Sm3 0.00072 -0.00033 0.00046
Sm4 0.00039 0.00035 0.00003
Sm5 -0.00052 -0.00020 0.00059
Sm6 0.00062 0.00073 0.00000
Sm7 -0.00002 -0.00031 0.00043
Sm8 0.00046 0.00115 -0.00063

Eu7 moved by 0.00415 0.01441 -0.00001; energy -541683.673698
Eu1 -0.00053 0.00063 -0.00150
Eu2 -0.00005 0.00025 0.00055
Eu3 0.00375 0.00188 -0.00302
Eu4 -0.00197 0.00079 -0.00074
Eu5 0.00193 0.00151 -0.00021
Eu6 0.00056 -0.00058 0.00146
Eu7 -0.00856 -0.02744 -0.00053
Eu8 0.00054 0.00004 0.00026
Eu9 0.00022 -0.00057 0.00031
Eu10 -0.00026 -0.00052 -0.00038
Eu11 -0.00074 -0.00162 0.00069
Eu12 0.00002 0.00064 0.00046
Eu13 -0.00006 -0.00094 -0.00004
Eu14 0.00000 0.00007 -0.00043
Eu15 -0.00002 0.00007 -0.00031
Eu16 0.00041 0.00042 0.00006
Eu17 -0.00052 0.00009 0.00032
Eu18 0.00062 -0.00119 -0.00069
Eu19 -0.00051 0.00020 -0.00019
Eu20 -0.00044 -0.00033 -0.00117
Eu21 0.00049 0.00052 0.00089
Eu22 -0.00035 0.00058 0.00067
Eu23 0.00062 -0.00017 0.00047
Eu24 0.00351 0.00253 -0.00373
Eu25 0.00043 -0.00012 0.00271
Eu26 -0.00030 -0.00006 0.00013
Eu27 -0.00054 0.00040 -0.00028
Eu28 0.00021 -0.00001 0.00001
Eu29 0.00036 0.00012 0.00055
Eu30 0.00003 -0.00074 -0.00028
Yb1 0.00050 0.00037 -0.00027
Yb2 0.00033 0.00105 -0.00070
Yb3 0.00003 -0.00037 0.00000
Yb4 0.00023 -0.00025 -0.00031
Yb5 0.00035 0.00000 0.00009
Yb6 0.00005 0.00020 0.00035
Yb7 -0.00002 0.00012 0.00081
Yb8 -0.00030 -0.00030 -0.00029
Yb9 0.00024 0.00021 0.00079
Yb10 -0.00013 -0.00019 -0.00088
Yb11 -0.00040 0.00009 -0.00003
Yb12 0.00136 0.00997 0.00211
Yb13 0.00048 0.01028 0.00209
Yb14 0.00013 0.00049 0.00042
Yb15 -0.00180 0.00133 -0.00072
Yb16 -0.00007 -0.00017 -0.00023
Sm1 -0.00039 -0.00024 -0.00006
Sm2 0.00016 -0.00003 -0.00055
Sm3 -0.00007 -0.00052 0.00067
Sm4 0.00090 0.00049 0.00019
Sm5 -0.00027 -0.00010 0.00055
Sm6 0.00012 0.00015 0.00042
Sm7 -0.00016 0.00014 -0.00020
Sm8 -0.00008 0.00074 -0.00044

Eu7 moved by -0.00415 -0.01441 0.00001; energy -541683.673700
Eu1 -0.00043 -0.00117 -0.00051
Eu2 -0.00007 0.00070 0.00000
Eu3 -0.00456 -0.00281 0.00453
Eu4 0.00191 -0.00131 0.00019
Eu5 -0.00142 -0.00086 0.00010
Eu6 -0.00022 -0.00038 -0.00163
Eu7 0.00808 0.02813 0.00045
Eu8 -0.00054 -0.00013 0.00038
Eu9 0.00027 -0.00060 0.00020
Eu10 0.00009 0.00083 0.00065
Eu11 0.00025 0.00114 -0.00015
Eu12 -0.00026 -0.00076 -0.00027
Eu13 -0.00014 -0.00097 -0.00019
Eu14 -0.00013 -0.00047 -0.00064
Eu15 -0.00002 0.00030 0.00008
Eu16 0.00003 -0.00117 -0.00019
Eu17 -0.00073 -0.00036 0.00014
Eu18 -0.00043 0.00127 -0.00022
Eu19 0.00052 0.00025 0.00033
Eu20 0.00012 0.00151 -0.00010
Eu21 0.00007 0.00055 0.00032
Eu22 -0.00007 -0.00067 0.00007
Eu23 0.00058 -0.00017 -0.00014
Eu24 -0.00373 -0.00222 0.00312
Eu25 -0.00102 -0.00028 -0.00152
Eu26 0.00018 -0.00046 0.00006
Eu27 -0.00037 -0.00064 -0.00031
Eu28 0.00017 0.00002 -0.00017
Eu29 0.00043 0.00058 -0.00006
Eu30 -0.00004 -0.00080 -0.00070
Yb1 0.00044 0.00043 -0.00017
Yb2 -0.00065 -0.00066 -0.00101
Yb3 -0.00032 0.00143 0.00017
Yb4 0.00033 -0.00042 -0.00031
Yb5 -0.00004 -0.00024 -0.00034
Yb6 0.00003 0.00025 0.00041
Yb7 0.00027 -0.00009 0.00076
Yb8 -0.00018 -0.00023 0.00020
Yb9 0.00033 -0.00045 0.00069
Yb10 -0.00022 -0.00009 -0.00110
Yb11 -0.00017 0.00021 0.00021
Yb12 -0.00107 -0.00965 -0.00186
Yb13 -0.00080 -0.01042 -0.00198
Yb14 -0.00058 0.00009 0.00044
Yb15 0.00237 -0.00118 0.00022
Yb16 0.00008 -0.00032 -0.00042
Sm1 0.00025 0.00144 0.00004
Sm2 -0.00022 -0.00055 -0.00030
Sm3 0.00098 -0.00029 0.00037
Sm4 0.00015 0.00060 0.00034
Sm5 -0.00043 -0.00027 0.00040
Sm6 0.00102 0.00032 -0.00013
Sm7 -0.00049 -0.00013 -0.00010
Sm8 0.00045 0.00108 -0.00043

Eu7 moved by 0.00110 0.00364 0.01451; energy -541683.673720
Eu1 -0.00041 -0.00048 -0.00074
Eu2 0.00032 0.00063 0.00032
Eu3 -0.00329 -0.00233 0.00305
Eu4 0.00006 -0.00030 -0.00008
Eu5 0.00128 0.00067 0.00042
Eu6 0.00301 0.00061 0.00882
Eu7 -0.00271 -0.00716 -0.02776
Eu8 -0.00009 -0.00016 0.00017
Eu9 0.00031 -0.00059 0.00027
Eu10 -0.00036 -0.00017 -0.00060
Eu11 -0.00014 -0.00061 0.00043
Eu12 -0.00026 0.00065 0.00097
Eu13 -0.00022 -0.00083 0.00000
Eu14 -0.00007 0.00027 -0.00039
Eu15 -0.00034 0.00006 0.00004
Eu16 0.00023 -0.00039 -0.00039
Eu17 -0.00089 -0.00009 0.00089
Eu18 0.00025 -0.00042 -0.00042
Eu19 -0.00062 0.00039 0.00003
Eu20 -0.00056 0.00023 -0.00162
Eu21 0.00054 0.00092 0.00015
Eu22 -0.00090 0.00098 0.00148
Eu23 0.00134 0.00017 0.00043
Eu24 -0.00314 -0.00176 0.00262
Eu25 0.00228 0.00075 0.00952
Eu26 0.00013 -0.00057 0.00006
Eu27 -0.00029 0.00001 -0.00031
Eu28 0.00022 -0.00007 0.00004
Eu29 0.00067 0.00066 0.00031
Eu30 0.00051 -0.00072 -0.00041
Yb1 0.00041 0.00041 -0.00034
Yb2 0.00035 0.00026 -0.00009
Yb3 -0.00021 0.00029 0.00012
Yb4 -0.00017 -0.00033 -0.00033
Yb5 0.00016 0.00033 0.00053
Yb6 -0.00003 0.00015 0.00040
Yb7 0.00035 0.00000 0.00071
Yb8 -0.00059 -0.00036 0.00000
Yb9 0.00025 0.00011 0.00082
Yb10 -0.00014 -0.00012 -0.00132
Yb11 -0.00029 -0.00012 0.00025
Yb12 0.00077 0.00438 0.00110
Yb13 -0.00005 0.00412 0.00090
Yb14 -0.00029 0.00035 0.00043
Yb15 0.00169 -0.00048 -0.00013
Yb16 0.00003 -0.00025 -0.00027
Sm1 -0.00019 0.00015 -0.00028
Sm2 -0.00012 -0.00050 -0.00038
Sm3 0.00071 -0.00038 0.00026
Sm4 0.00062 0.00060 0.00044
Sm5 -0.00020 -0.00038 0.00063
Sm6 0.00048 0.00031 -0.00001
Sm7 -0.00065 0.00025 -0.00066
Sm8 0.00034 0.00078 -0.00013

Eu7 moved by -0.00110 -0.00364 -0.01451; energy -541683.673680
Eu1 -0.00054 -0.00006 -0.00132
Eu2 -0.00042 0.00031 0.00025
Eu3 0.00253 0.00141 -0.00156
Eu4 -0.00011 -0.00021 -0.00042
Eu5 -0.00081 -0.00002 -0.00057
Eu6 -0.00256 -0.00157 -0.00872
Eu7 0.00219 0.00776 0.02775
Eu8 0.00008 0.00006 0.00046
Eu9 0.00017 -0.00059 0.00024
Eu10 0.00022 0.00044 0.00088
Eu11 -0.00036 0.00015 0.00009
Eu12 0.00006 -0.00079 -0.00082
Eu13 0.00003 -0.00108 -0.00024
Eu14 -0.00007 -0.00066 -0.00068
Eu15 0.00030 0.00032 -0.00026
Eu16 0.00019 -0.00037 0.00026
Eu17 -0.00036 -0.00017 -0.00045
Eu18 -0.00007 0.00052 -0.00048
Eu19 0.00065 0.00006 0.00013
Eu20 0.00023 0.00096 0.00035
Eu21 0.00002 0.00014 0.00106
Eu22 0.00040 -0.00101 -0.00067
Eu23 -0.00016 -0.00050 -0.00010
Eu24 0.00292 0.00206 -0.00323
Eu25 -0.00296 -0.00115 -0.00854
Eu26 -0.00025 0.00006 0.00013
Eu27 -0.00060 -0.00026 -0.00028
Eu28 0.00015 0.00008 -0.00021
Eu29 0.00011 0.00005 0.00017
Eu30 -0.00052 -0.00082 -0.00057
Yb1 0.00052 0.00039 -0.00010
Yb2 -0.00064 0.00015 -0.00161
Yb3 -0.00007 0.00077 0.00006
Yb4 0.00073 -0.00034 -0.00028
Yb5 0.00016 -0.00058 -0.00075
Yb6 0.00012 0.00030 0.00036
Yb7 -0.00009 0.00001 0.00086
Yb8 0.00012 -0.00019 -0.00011
Yb9 0.00033 -0.00035 0.00066
Yb10 -0.00020 -0.00015 -0.00067
Yb11 -0.00027 0.00042 -0.00007
Yb12 -0.00045 -0.00380 -0.00079
Yb13 -0.00028 -0.00452 -0.00086
Yb14 -0.00015 0.00022 0.00043
Yb15 -0.00110 0.00063 -0.00037
Yb16 -0.00001 -0.00024 -0.00038
Sm1 0.00004 0.00105 0.00025
Sm2 0.00006 -0.00008 -0.00048
Sm3 0.00022 -0.00042 0.00079
Sm4 0.00042 0.00049 0.00009
Sm5 -0.00051 0.00001 0.00032
Sm6 0.00066 0.00016 0.00031
Sm7 0.00000 -0.00023 0.00036
Sm8 0.00004 0.00105 -0.00072

Eu8 moved by 0.01500 -0.00004 -0.00004; energy -541683.673664
Eu1 -0.00054 -0.00030 -0.00097
Eu2 0.00061 0.00030 0.00017
Eu3 -0.00027 -0.00049 0.00096
Eu4 -0.00010 -0.00037 0.00022
Eu5 0.00371 0.00268 -0.00388
Eu6 0.00017 -0.00067 0.00007
Eu7 -0.00014 0.00082 -0.00025
Eu8 -0.03247 0.00035 0.00085
Eu9 0.00023 -0.00085 0.00042
Eu10 -0.00001 0.00013 0.00052
Eu11 0.00789 -0.00470 0.00115
Eu12 -0.00035 0.00017 -0.00012
Eu13 -0.00023 -0.00130 -0.00011
Eu14 0.00016 -0.00064 -0.00011
Eu15 0.00003 -0.00017 -0.00061
Eu16 0.00067 -0.00017 -0.00004
Eu17 -0.00032 -0.00009 0.00024
Eu18 0.00138 0.00009 0.00016
Eu19 0.00053 0.00057 0.00192
Eu20 -0.00009 0.00046 -0.00090
Eu21 0.00020 0.00069 0.00082
Eu22 -0.00078 0.00026 -0.00026
Eu23 0.00050 -0.00041 0.00037
Eu24 0.00199 0.00125 0.00044
Eu25 -0.00004 -0.00064 0.00031
Eu26 0.00583 0.00329 -0.00526
Eu27 -0.00024 0.00052 -0.00077
Eu28 0.00026 0.00016 -0.00015
Eu29 0.00032 0.00139 0.00065
Eu30 -0.00033 -0.00100 -0.00030
Yb1 0.00038 0.00051 -0.00019
Yb2 -0.00038 0.00038 -0.00079
Yb3 0.00027 0.00142 0.00029
Yb4 0.00010 -0.00063 -0.00024
Yb5 -0.00025 -0.00013 0.00015
Yb6 0.00022 0.00027 0.00000
Yb7 -0.00009 0.00015 0.00077
Yb8 -0.00031 -0.00041 0.00006
Yb9 0.00036 0.00009 0.00104
Yb10 -0.00024 -0.00013 -0.00111
Yb11 -0.00034 0.00014 0.00014
Yb12 -0.00031 0.00034 0.00017
Yb13 0.00003 -0.00044 0.00027
Yb14 -0.00018 0.00037 0.00043
Yb15 0.00929 -0.00464 0.00095
Yb16 -0.00003 -0.00004 -0.00031
Sm1 0.00029 0.00027 -0.00025
Sm2 -0.00049 -0.00001 -0.00049
Sm3 0.00068 0.00006 0.00425
Sm4 0.00078 0.00056 0.00039
Sm5 -0.00019 -0.00031 0.00043
Sm6 0.00048 0.00011 0.00012
Sm7 0.00108 -0.00012 -0.00098
Sm8 0.00031 0.00080 -0.00074

Eu8 moved by -0.01500 0.00004 0.00004; energy -541683.673683
Eu1 -0.00043 -0.00024 -0.00105
Eu2 -0.00073 0.00069 0.00037
Eu3 -0.00049 -0.00045 0.00053
Eu4 0.00006 -0.00016 -0.00075
Eu5 -0.00325 -0.00205 0.00383
Eu6 0.00018 -0.00031 -0.00021
Eu7 -0.00038 -0.00023 0.00020
Eu8 0.03234 -0.00044 -0.00017
Eu9 0.00026 -0.00031 0.00008
Eu10 -0.00016 0.00017 -0.00026
Eu11 -0.00854 0.00434 -0.00063
Eu12 0.00012 -0.00030 0.00028
Eu13 0.00002 -0.00061 -0.00012
Eu14 -0.00028 0.00019 -0.00092
Eu15 -0.00007 0.00055 0.00038
Eu16 -0.00023 -0.00058 -0.00009
Eu17 -0.00095 -0.00016 0.00022
Eu18 -0.00114 0.00007 -0.00101
Eu19 -0.00050 -0.00013 -0.00179
Eu20 -0.00024 0.00075 -0.00036
Eu21 0.00035 0.00038 0.00038
Eu22 0.00031 -0.00031 0.00105
Eu23 0.00070 0.00006 -0.00006
Eu24 -0.00229 -0.00099 -0.00108
Eu25 -0.00057 0.00026 0.00084
Eu26 -0.00590 -0.00375 0.00536
Eu27 -0.00065 -0.00077 0.00017
Eu28 0.00012 -0.00017 -0.00002
Eu29 0.00049 -0.00064 -0.00016
Eu30 0.00033 -0.00054 -0.00069
Yb1 0.00055 0.00029 -0.00024
Yb2 0.00012 0.00005 -0.00091
Yb3 -0.00057 -0.00041 -0.00013
Yb4 0.00044 -0.00006 -0.00038
Yb5 0.00054 -0.00014 -0.00034
Yb6 -0.00014 0.00019 0.00076
Yb7 0.00034 -0.00012 0.00079
Yb8 -0.00016 -0.00012 -0.00015
Yb9 0.00022 -0.00033 0.00044
Yb10 -0.00012 -0.00013 -0.00087
Yb11 -0.00023 0.00016 0.00004
Yb12 0.00063 0.00024 0.00014
Yb13 -0.00035 0.00001 -0.00025
Yb14 -0.00028 0.00021 0.00043
Yb15 -0.00853 0.00469 -0.00145
Yb16 0.00005 -0.00045 -0.00035
Sm1 -0.00044 0.00091 0.00023
Sm2 0.00045 -0.00058 -0.00035
Sm3 0.00025 -0.00086 -0.00320
Sm4 0.00026 0.00053 0.00012
Sm5 -0.00051 -0.00007 0.00053
Sm6 0.00067 0.00038 0.00017
Sm7 -0.00173 0.00012 0.00064
Sm8 0.00007 0.00103 -0.00014

Eu8 moved by 0.00415 0.01441 -0.00001; energy -541683.673660
Eu1 -0.00050 0.00005 -0.00077
Eu2 -0.00005 0.00063 0.00026
Eu3 -0.00082 -0.00027 0.00067
Eu4 -0.00024 -0.00094 -0.00014
Eu5 0.00322 0.00175 -0.00289
Eu6 0.00016 -0.00036 0.00001
Eu7 0.00005 0.00044 -0.00022
Eu8 -0.00869 -0.03095 0.00036
Eu9 0.00001 -0.00055 0.00047
Eu10 -0.00052 0.00014 0.00027
Eu11 -0.00213 0.00112 0.00013
Eu12 0.00013 0.00087 0.00020
Eu13 -0.00039 -0.00117 0.00003
Eu14 -0.00033 0.00187 -0.00229
Eu15 -0.00023 -0.00037 -0.00040
Eu16 0.00079 0.00026 -0.00044
Eu17 -0.00042 0.00005 0.00019
Eu18 0.00047 0.00084 0.00019
Eu19 0.00055 0.00059 0.00156
Eu20 -0.00020 0.00019 -0.00059
Eu21 0.00043 0.00052 0.00087
Eu22 0.00006 0.00012 0.00024
Eu23 0.00044 0.00020 0.00032
Eu24 0.00144 0.00136 0.00025
Eu25 -0.00068 -0.00003 0.00042
Eu26 0.00516 0.00204 -0.00455
Eu27 0.00031 0.00014 -0.00056
Eu28 0.00040 0.00040 -0.00002
Eu29 0.00109 0.01179 0.00228
Eu30 -0.00047 -0.00086 -0.00047
Yb1 0.00053 0.00050 -0.00016
Yb2 0.00006 -0.00042 -0.00089
Yb3 0.00081 0.00998 0.00253
Yb4 -0.00018 -0.00126 -0.00022
Yb5 0.00010 -0.00029 -0.00016
Yb6 0.00012 0.00045 0.00036
Yb7 -0.00020 -0.00032 0.00055
Yb8 -0.00029 -0.00065 -0.00034
Yb9 0.00037 -0.00013 0.00085
Yb10 -0.00014 -0.00032 -0.00086
Yb11 -0.00035 -0.00006 0.00008
Yb12 0.00026 -0.00055 0.00011
Yb13 0.00000 -0.00058 0.00012
Yb14 0.00011 0.00089 0.00056
Yb15 -0.00171 0.00104 -0.00031
Yb16 0.00020 -0.00014 -0.00049
Sm1 -0.00021 0.00073 -0.00021
Sm2 0.00001 0.00004 -0.00042
Sm3 0.00078 -0.00114 0.00276
Sm4 0.00079 0.00062 0.00015
Sm5 -0.00027 -0.00024 0.00044
Sm6 0.00056 0.00008 0.00021
Sm7 -0.00057 0.00086 0.00032
Sm8 0.00027 0.00090 -0.00049

Eu8 moved by -0.00415 -0.01441 0.00001; energy -541683.673691
Eu1 -0.00046 -0.00059 -0.00126
Eu2 -0.00004 0.00030 0.00033
Eu3 0.00006 -0.00064 0.00081
Eu4 0.00022 0.00042 -0.00039
Eu5 -0.00276 -0.00111 0.00280
Eu6 0.00020 -0.00062 -0.00014
Eu7 -0.00059 0.00015 0.00017
Eu8 0.00866 0.03089 0.00024
Eu9 0.00047 -0.00060 0.00004
Eu10 0.00036 0.00013 0.00000
Eu11 0.00167 -0.00158 0.00042
Eu12 -0.00035 -0.00101 -0.00004
Eu13 0.00018 -0.00074 -0.00026
Eu14 0.00019 -0.00226 0.00119
Eu15 0.00020 0.00074 0.00019
Eu16 -0.00033 -0.00104 0.00028
Eu17 -0.00085 -0.00032 0.00027
Eu18 -0.00027 -0.00073 -0.00107
Eu19 -0.00053 -0.00013 -0.00143
Eu20 -0.00011 0.00102 -0.00066
Eu21 0.00013 0.00054 0.00033
Eu22 -0.00051 -0.00019 0.00055
Eu23 0.00074 -0.00056 0.00000
Eu24 -0.00171 -0.00107 -0.00086
Eu25 0.00007 -0.00036 0.00075
Eu26 -0.00524 -0.00253 0.00469
Eu27 -0.00121 -0.00039 -0.00004
Eu28 -0.00001 -0.00040 -0.00016
Eu29 -0.00030 -0.01131 -0.00187
Eu30 0.00047 -0.00070 -0.00051
Yb1 0.00041 0.00030 -0.00027
Yb2 -0.00034 0.00085 -0.00081
Yb3 -0.00108 -0.00867 -0.00228
Yb4 0.00072 0.00057 -0.00039
Yb5 0.00021 0.00002 -0.00005
Yb6 -0.00004 0.00000 0.00040
Yb7 0.00045 0.00034 0.00100
Yb8 -0.00018 0.00012 0.00024
Yb9 0.00021 -0.00010 0.00063
Yb10 -0.00021 0.00005 -0.00111
Yb11 -0.00022 0.00037 0.00009
Yb12 0.00007 0.00113 0.00020
Yb13 -0.00032 0.00015 -0.00009
Yb14 -0.00057 -0.00032 0.00029
Yb15 0.00222 -0.00084 -0.00022
Yb16 -0.00018 -0.00035 -0.00016
Sm1 0.00005 0.00047 0.00018
Sm2 -0.00005 -0.00063 -0.00043
Sm3 0.00016 0.00031 -0.00170
Sm4 0.00026 0.00048 0.00036
Sm5 -0.00043 -0.00014 0.00052
Sm6 0.00058 0.00041 0.00008
Sm7 -0.00008 -0.00084 -0.00062
Sm8 0.00010 0.00093 -0.00037

Eu8 moved by 0.00110 0.00364 0.01451; energy -541683.673671
Eu1 -0.00045 0.00008 -0.00093
Eu2 0.00002 0.00026 0.00074
Eu3 -0.00014 -0.00023 0.00062
Eu4 0.00019 -0.00071 -0.00011
Eu5 -0.00270 -0.00145 0.00230
Eu6 0.00025 -0.00045 0.00003
Eu7 -0.00037 0.00032 -0.00021
Eu8 -0.00189 -0.00794 -0.02821
Eu9 0.00037 -0.00055 0.00030
Eu10 0.00020 -0.00004 0.00010
Eu11 0.00037 -0.00042 -0.00037
Eu12 0.00002 0.00016 -0.00003
Eu13 -0.00003 -0.00090 -0.00101
Eu14 -0.00008 -0.00138 0.00066
Eu15 -0.00033 -0.00051 -0.00077
Eu16 0.00017 0.00019 0.00023
Eu17 -0.00062 -0.00017 0.00042
Eu18 0.00059 0.00056 0.00044
Eu19 0.00247 0.00159 0.00801
Eu20 -0.00036 0.00045 -0.00034
Eu21 0.00076 0.00071 0.00089
Eu22 -0.00040 -0.00022 -0.00012
Eu23 0.00046 0.00022 0.00026
Eu24 0.00078 0.00087 0.00010
Eu25 -0.00068 0.00014 0.00069
Eu26 -0.00373 -0.00239 0.00248
Eu27 -0.00063 -0.00007 -0.00034
Eu28 0.00015 0.00021 0.00076
Eu29 0.00087 0.00534 0.00045
Eu30 -0.00011 -0.00068 -0.00091
Yb1 0.00039 0.00047 -0.00016
Yb2 -0.00006 0.00003 -0.00096
Yb3 0.00037 0.00537 0.00128
Yb4 0.00027 -0.00043 -0.00031
Yb5 0.00042 -0.00027 -0.00029
Yb6 -0.00016 0.00021 0.00019
Yb7 0.00002 -0.00039 0.00043
Yb8 -0.00021 -0.00068 -0.00006
Yb9 0.00062 0.00003 0.00065
Yb10 -0.00020 0.00000 -0.00101
Yb11 -0.00011 -0.00030 0.00058
Yb12 0.00009 0.00013 0.00025
Yb13 0.00002 -0.00024 0.00006
Yb14 -0.00014 0.00042 0.00042
Yb15 0.00196 -0.00075 -0.00014
Yb16 -0.00010 -0.00027 -0.00018
Sm1 -0.00033 0.00076 -0.00007
Sm2 -0.00063 -0.00015 -0.00076
Sm3 0.00391 0.00057 0.01092
Sm4 0.00087 0.00049 0.00031
Sm5 -0.00057 -0.00027 0.00053
Sm6 0.00037 0.00007 0.00041
Sm7 -0.00169 0.00121 0.00185
Sm8 -0.00019 0.00087 -0.00016

Eu8 moved by -0.00110 -0.00364 -0.01451; energy -541683.673716
Eu1 -0.00051 -0.00061 -0.00110
Eu2 -0.00014 0.00070 -0.00018
Eu3 -0.00061 -0.00069 0.00087
Eu4 -0.00021 0.00019 -0.00041
Eu5 0.00319 0.00209 -0.00240
Eu6 0.00010 -0.00054 -0.00016
Eu7 -0.00017 0.00027 0.00016
Eu8 0.00184 0.00783 0.02895
Eu9 0.00012 -0.00061 0.00019
Eu10 -0.00037 0.00032 0.00016
Eu11 -0.00080 -0.00008 0.00091
Eu12 -0.00025 -0.00028 0.00019
Eu13 -0.00019 -0.00101 0.00079
Eu14 -0.00004 0.00097 -0.00169
Eu15 0.00030 0.00090 0.00056
Eu16 0.00024 -0.00095 -0.00036
Eu17 -0.00064 -0.00008 0.00003
Eu18 -0.00042 -0.00046 -0.00135
Eu19 -0.00238 -0.00113 -0.00766
Eu20 0.00004 0.00075 -0.00091
Eu21 -0.00020 0.00036 0.00031
Eu22 -0.00006 0.00015 0.00090
Eu23 0.00073 -0.00057 0.00007
Eu24 -0.00099 -0.00057 -0.00067
Eu25 0.00007 -0.00053 0.00047
Eu26 0.00361 0.00189 -0.00230
Eu27 -0.00028 -0.00017 -0.00027
Eu28 0.00023 -0.00021 -0.00092
Eu29 -0.00009 -0.00463 0.00003
Eu30 0.00010 -0.00087 -0.00009
Yb1 0.00054 0.00032 -0.00026
Yb2 -0.00021 0.00039 -0.00073
Yb3 -0.00065 -0.00428 -0.00112
Yb4 0.00028 -0.00025 -0.00031
Yb5 -0.00010 0.00000 0.00009
Yb6 0.00024 0.00025 0.00059
Yb7 0.00023 0.00041 0.00113
Yb8 -0.00026 0.00014 -0.00002
Yb9 -0.00003 -0.00026 0.00084
Yb10 -0.00015 -0.00027 -0.00097
Yb11 -0.00046 0.00061 -0.00041
Yb12 0.00023 0.00047 0.00006
Yb13 -0.00034 -0.00018 -0.00001
Yb14 -0.00031 0.00016 0.00044
Yb15 -0.00145 0.00094 -0.00040
Yb16 0.00012 -0.00023 -0.00047
Sm1 0.00017 0.00044 0.00004
Sm2 0.00061 -0.00045 -0.00009
Sm3 -0.00311 -0.00140 -0.01015
Sm4 0.00017 0.00061 0.00020
Sm5 -0.00014 -0.00011 0.00043
Sm6 0.00079 0.00043 -0.00012
Sm7 0.00112 -0.00125 -0.00223
Sm8 0.00057 0.00095 -0.00070

Eu9 moved by 0.01500 -0.00004 -0.00004; energy -541683.673683
Eu1 -0.00016 -0.00028 -0.00142
Eu2 -0.00024 0.00044 0.00042
Eu3 -0.00049 -0.00065 0.00106
Eu4 -0.00012 -0.00008 -0.00026
Eu5 0.00028 0.00029 -0.00021
Eu6 0.00007 -0.00066 0.00007
Eu7 -0.00018 0.00024 0.00006
Eu8 -0.00003 -0.00029 0.00050
Eu9 -0.03398 -0.00234 0.00153
Eu10 0.00188 0.00109 0.00076
Eu11 -0.00042 0.00016 -0.00015
Eu12 0.00015 -0.00032 -0.00014
Eu13 0.00200 -0.00006 0.00051
Eu14 -0.00030 -0.00027 -0.00015
Eu15 -0.00044 0.00041 -0.00033
Eu16 0.00045 -0.00030 -0.00008
Eu17 -0.00060 -0.00067 0.00045
Eu18 -0.00007 -0.00008 -0.00042
Eu19 0.00000 0.00013 0.00003
Eu20 -0.00007 0.00049 -0.00042
Eu21 0.00030 0.00061 0.00067
Eu22 -0.00029 0.00012 0.00016
Eu23 0.00048 0.00055 0.00021
Eu24 0.00009 -0.00020 0.00000
Eu25 -0.00033 0.00004 0.00051
Eu26 0.00463 0.00314 -0.00508
Eu27 0.00028 0.00036 0.00248
Eu28 -0.00003 0.00035 -0.00007
Eu29 0.00038 0.00048 0.00019
Eu30 0.00017 -0.00095 -0.00017
Yb1 -0.00019 0.00063 -0.00074
Yb2 -0.00022 0.00010 -0.00096
Yb3 -0.00015 0.00046 -0.00003
Yb4 0.00062 -0.00021 0.00007
Yb5 0.00052 -0.00025 0.00008
Yb6 0.00056 -0.00016 0.00033
Yb7 0.00018 0.00016 0.00106
Yb8 0.00076 -0.00073 0.00024
Yb9 0.00030 -0.00021 0.00053
Yb10 0.00650 0.00366 -0.00694
Yb11 -0.00037 0.00040 0.00026
Yb12 0.00012 0.00040 0.00059
Yb13 -0.00013 -0.00025 0.00011
Yb14 -0.00012 0.00022 0.00012
Yb15 0.00026 0.00030 -0.00026
Yb16 0.00841 -0.00486 0.00076
Sm1 -0.00009 0.00039 -0.00036
Sm2 0.00885 -0.00569 0.00065
Sm3 0.00016 0.00030 0.00024
Sm4 0.00054 0.00031 -0.00088
Sm5 -0.00058 0.00030 0.00031
Sm6 0.00116 0.00071 0.00406
Sm7 -0.00026 -0.00055 -0.00028
Sm8 -0.00019 0.00266 0.00020

Eu9 moved by -0.01500 0.00004 0.00004; energy -541683.673635
Eu1 -0.00081 -0.00027 -0.00060
Eu2 0.00012 0.00052 0.00014
Eu3 -0.00028 -0.00028 0.00044
Eu4 0.00009 -0.00045 -0.00026
Eu5 0.00023 0.00036 0.00008
Eu6 0.00028 -0.00032 -0.00021
Eu7 -0.00034 0.00035 -0.00011
Eu8 0.00001 0.00017 0.00012
Eu9 0.03450 0.00117 -0.00101
Eu10 -0.00199 -0.00077 -0.00046
Eu11 -0.00008 -0.00063 0.00067
Eu12 -0.00037 0.00018 0.00030
Eu13 -0.00226 -0.00189 -0.00078
Eu14 0.00019 -0.00012 -0.00092
Eu15 0.00041 -0.00005 0.00009
Eu16 -0.00002 -0.00045 -0.00004
Eu17 -0.00067 0.00040 0.00000
Eu18 0.00026 0.00019 -0.00049
Eu19 0.00003 0.00031 0.00015
Eu20 -0.00026 0.00071 -0.00085
Eu21 0.00026 0.00046 0.00053
Eu22 -0.00016 -0.00018 0.00064
Eu23 0.00070 -0.00094 0.00009
Eu24 -0.00033 0.00049 -0.00061
Eu25 -0.00028 -0.00041 0.00065
Eu26 -0.00480 -0.00369 0.00534
Eu27 -0.00119 -0.00062 -0.00310
Eu28 0.00041 -0.00035 -0.00010
Eu29 0.00041 0.00024 0.00030
Eu30 -0.00016 -0.00059 -0.00081
Yb1 0.00114 0.00017 0.00033
Yb2 -0.00004 0.00032 -0.00073
Yb3 -0.00015 0.00060 0.00021
Yb4 -0.00009 -0.00047 -0.00069
Yb5 -0.00021 0.00000 -0.00030
Yb6 -0.00048 0.00060 0.00043
Yb7 0.00008 -0.00014 0.00050
Yb8 -0.00122 0.00017 -0.00032
Yb9 0.00027 -0.00003 0.00095
Yb10 -0.00677 -0.00386 0.00485
Yb11 -0.00023 -0.00010 -0.00007
Yb12 0.00020 0.00020 -0.00027
Yb13 -0.00020 -0.00018 -0.00007
Yb14 -0.00034 0.00036 0.00074
Yb15 0.00029 -0.00013 -0.00027
Yb16 -0.00860 0.00449 -0.00144
Sm1 -0.00006 0.00080 0.00034
Sm2 -0.00871 0.00499 -0.00146
Sm3 0.00075 -0.00111 0.00080
Sm4 0.00048 0.00078 0.00139
Sm5 -0.00012 -0.00067 0.00064
Sm6 0.00002 -0.00022 -0.00376
Sm7 -0.00039 0.00056 -0.00004
Sm8 0.00058 -0.00080 -0.00106

Eu9 moved by 0.00415 0.01441 -0.00001; energy -541683.673640
Eu1 -0.00051 -0.00046 -0.00110
Eu2 -0.00014 0.00052 0.00010
Eu3 -0.00060 -0.00058 0.00096
Eu4 -0.00006 -0.00013 -0.00043
Eu5 0.00035 0.00015 0.00002
Eu6 0.00008 -0.00039 0.00011
Eu7 -0.00010 0.00026 -0.00001
Eu8 -0.00027 -0.00002 0.00039
Eu9 -0.01100 -0.03508 0.00152
Eu10 0.00128 0.00093 0.00048
Eu11 -0.00001 0.00019 0.00018
Eu12 -0.00021 0.00018 0.00006
Eu13 0.00147 -0.00014 0.00047
Eu14 -0.00012 -0.00060 -0.00042
Eu15 -0.00005 -0.00035 -0.00025
Eu16 0.00025 -0.00019 -0.00007
Eu17 -0.00114 -0.00143 0.00032
Eu18 -0.00012 -0.00004 -0.00030
Eu19 0.00002 0.00000 0.00029
Eu20 -0.00024 0.00107 -0.00056
Eu21 0.00058 0.00046 0.00061
Eu22 -0.00003 0.00013 0.00028
Eu23 0.00136 0.00882 0.00213
Eu24 -0.00024 0.00011 -0.00041
Eu25 -0.00013 0.00085 0.00055
Eu26 0.00450 0.00208 -0.00434
Eu27 -0.00003 -0.00011 0.00129
Eu28 0.00034 0.00103 -0.00006
Eu29 0.00027 0.00065 0.00045
Eu30 -0.00006 -0.00060 -0.00047
Yb1 0.00048 0.00049 -0.00027
Yb2 -0.00022 -0.00017 -0.00100
Yb3 -0.00017 0.00037 0.00002
Yb4 0.00086 -0.00005 -0.00043
Yb5 0.00009 0.00113 -0.00089
Yb6 -0.00009 0.00030 0.00040
Yb7 0.00033 0.00009 0.00096
Yb8 -0.00020 0.00150 -0.00131
Yb9 0.00032 -0.00021 0.00075
Yb10 0.00505 0.00244 -0.00578
Yb11 -0.00036 0.00011 0.00015
Yb12 0.00021 0.00022 0.00035
Yb13 -0.00025 -0.00031 -0.00020
Yb14 -0.00018 0.00046 0.00044
Yb15 0.00047 0.00036 -0.00030
Yb16 -0.00169 0.00087 -0.00063
Sm1 -0.00015 0.00071 -0.00006
Sm2 -0.00270 0.00058 -0.00078
Sm3 0.00059 0.00002 0.00032
Sm4 -0.00012 0.00128 0.00131
Sm5 -0.00001 -0.00007 0.00042
Sm6 0.00127 0.00012 0.00313
Sm7 -0.00049 -0.00122 -0.00032
Sm8 0.00162 0.01360 0.00181

Eu9 moved by -0.00415 -0.01441 0.00001; energy -541683.673647
Eu1 -0.00045 -0.00009 -0.00093
Eu2 0.00002 0.00042 0.00047
Eu3 -0.00016 -0.00034 0.00052
Eu4 0.00005 -0.00041 -0.00009
Eu5 0.00015 0.00050 -0.00015
Eu6 0.00028 -0.00058 -0.00023
Eu7 -0.00043 0.00034 -0.00005
Eu8 0.00026 -0.00010 0.00024
Eu9 0.01152 0.03407 -0.00101
Eu10 -0.00141 -0.00065 -0.00019
Eu11 -0.00048 -0.00064 0.00034
Eu12 -0.00002 -0.00031 0.00009
Eu13 -0.00171 -0.00176 -0.00073
Eu14 -0.00001 0.00021 -0.00064
Eu15 0.00001 0.00071 0.00002
Eu16 0.00017 -0.00056 -0.00006
Eu17 -0.00013 0.00116 0.00014
Eu18 0.00031 0.00015 -0.00061
Eu19 0.00002 0.00045 -0.00012
Eu20 -0.00007 0.00013 -0.00070
Eu21 -0.00003 0.00063 0.00058
Eu22 -0.00043 -0.00019 0.00050
Eu23 -0.00017 -0.00896 -0.00176
Eu24 0.00000 0.00017 -0.00020
Eu25 -0.00048 -0.00123 0.00061
Eu26 -0.00467 -0.00259 0.00457
Eu27 -0.00088 -0.00014 -0.00192
Eu28 0.00004 -0.00101 -0.00010
Eu29 0.00052 0.00006 0.00003
Eu30 0.00004 -0.00096 -0.00051
Yb1 0.00046 0.00031 -0.00016
Yb2 -0.00005 0.00058 -0.00069
Yb3 -0.00012 0.00070 0.00015
Yb4 -0.00030 -0.00063 -0.00018
Yb5 0.00025 -0.00144 0.00074
Yb6 0.00018 0.00015 0.00035
Yb7 -0.00007 -0.00007 0.00061
Yb8 -0.00029 -0.00200 0.00116
Yb9 0.00026 -0.00002 0.00075
Yb10 -0.00534 -0.00272 0.00374
Yb11 -0.00021 0.00020 0.00002
Yb12 0.00010 0.00037 -0.00004
Yb13 -0.00008 -0.00011 0.00024
Yb14 -0.00027 0.00011 0.00042
Yb15 0.00008 -0.00019 -0.00022
Yb16 0.00173 -0.00138 -0.00001
Sm1 0.00001 0.00050 0.00004
Sm2 0.00264 -0.00113 -0.00009
Sm3 0.00033 -0.00083 0.00073
Sm4 0.00115 -0.00016 -0.00079
Sm5 -0.00071 -0.00031 0.00052
Sm6 -0.00010 0.00035 -0.00281
Sm7 -0.00013 0.00123 0.00000
Sm8 -0.00128 -0.01209 -0.00275

Eu9 moved by 0.00110 0.00364 0.01451; energy -541683.673683
Eu1 -0.00076 -0.00043 -0.00066
Eu2 0.00007 0.00009 0.00064
Eu3 -0.00024 -0.00014 -0.00051
Eu4 0.00006 -0.00033 -0.00036
Eu5 0.00018 0.00061 -0.00005
Eu6 0.00022 -0.00030 0.00003
Eu7 -0.00038 0.00039 -0.00003
Eu8 0.00009 0.00011 0.00034
Eu9 -0.00156 -0.00838 -0.03046
Eu10 0.00104 0.00076 0.00079
Eu11 -0.00058 -0.00021 -0.00024
Eu12 -0.00027 0.00010 0.00008
Eu13 0.00109 -0.00058 0.00010
Eu14 0.00011 -0.00016 -0.00062
Eu15 -0.00010 0.00003 -0.00008
Eu16 0.00029 -0.00048 0.00023
Eu17 -0.00052 -0.00028 0.00049
Eu18 0.00001 0.00006 -0.00069
Eu19 -0.00014 0.00034 0.00022
Eu20 -0.00002 0.00088 -0.00051
Eu21 0.00040 0.00051 0.00058
Eu22 -0.00023 -0.00030 0.00036
Eu23 0.00092 0.00428 0.00091
Eu24 0.00012 0.00006 -0.00031
Eu25 -0.00037 0.00017 0.00046
Eu26 -0.00371 -0.00280 0.00249
Eu27 0.00203 0.00132 0.00844
Eu28 0.00021 0.00044 -0.00027
Eu29 0.00030 0.00053 0.00042
Eu30 0.00003 -0.00088 -0.00041
Yb1 0.00013 0.00047 -0.00082
Yb2 -0.00024 -0.00014 -0.00113
Yb3 -0.00033 0.00049 0.00028
Yb4 0.00074 -0.00031 -0.00010
Yb5 0.00045 -0.00089 0.00065
Yb6 -0.00001 0.00035 0.00033
Yb7 0.00059 0.00020 0.00116
Yb8 -0.00003 -0.00115 0.00119
Yb9 0.00012 -0.00024 0.00079
Yb10 -0.00452 -0.00278 0.00238
Yb11 -0.00005 0.00005 0.00005
Yb12 0.00050 0.00030 0.00021
Yb13 -0.00013 -0.00054 0.00024
Yb14 -0.00046 0.00031 0.00021
Yb15 0.00025 0.00003 0.00000
Yb16 0.00063 -0.00063 -0.00022
Sm1 -0.00044 0.00085 -0.00035
Sm2 0.00057 -0.00117 -0.00101
Sm3 0.00032 -0.00028 0.00088
Sm4 -0.00039 0.00144 0.00172
Sm5 -0.00060 -0.00013 0.00056
Sm6 0.00391 0.00144 0.01158
Sm7 -0.00029 -0.00015 -0.00003
Sm8 0.00103 0.00697 -0.00003

Eu9 moved by -0.00110 -0.00364 -0.01451; energy -541683.673674
Eu1 -0.00021 -0.00011 -0.00136
Eu2 -0.00019 0.00086 -0.00008
Eu3 -0.00053 -0.00078 0.00202
Eu4 -0.00009 -0.00020 -0.00016
Eu5 0.00032 0.00004 -0.00007
Eu6 0.00013 -0.00067 -0.00017
Eu7 -0.00014 0.00021 -0.00003
Eu8 -0.00010 -0.00023 0.00029
Eu9 0.00203 0.00726 0.03105
Eu10 -0.00122 -0.00048 -0.00054
Eu11 0.00008 -0.00024 0.00076
Eu12 0.00004 -0.00023 0.00008
Eu13 -0.00129 -0.00132 -0.00032
Eu14 -0.00023 -0.00023 -0.00043
Eu15 0.00006 0.00034 -0.00015
Eu16 0.00015 -0.00026 -0.00037
Eu17 -0.00075 0.00001 -0.00005
Eu18 0.00018 0.00004 -0.00022
Eu19 0.00017 0.00011 -0.00006
Eu20 -0.00030 0.00031 -0.00076
Eu21 0.00016 0.00056 0.00062
Eu22 -0.00023 0.00023 0.00043
Eu23 0.00028 -0.00461 -0.00059
Eu24 -0.00037 0.00023 -0.00029
Eu25 -0.00023 -0.00056 0.00070
Eu26 0.00358 0.00227 -0.00231
Eu27 -0.00288 -0.00155 -0.00881
Eu28 0.00017 -0.00044 0.00011
Eu29 0.00049 0.00018 0.00006
Eu30 -0.00003 -0.00067 -0.00057
Yb1 0.00083 0.00033 0.00039
Yb2 -0.00002 0.00055 -0.00058
Yb3 0.00004 0.00057 -0.00011
Yb4 -0.00023 -0.00034 -0.00047
Yb5 -0.00013 0.00061 -0.00085
Yb6 0.00009 0.00010 0.00042
Yb7 -0.00034 -0.00017 0.00040
Yb8 -0.00044 0.00063 -0.00130
Yb9 0.00046 0.00002 0.00069
Yb10 0.00419 0.00254 -0.00435
Yb11 -0.00052 0.00025 0.00013
Yb12 -0.00018 0.00030 0.00011
Yb13 -0.00020 0.00011 -0.00020
Yb14 0.00001 0.00027 0.00066
Yb15 0.00030 0.00014 -0.00053
Yb16 -0.00057 0.00011 -0.00042
Sm1 0.00029 0.00035 0.00032
Sm2 -0.00067 0.00063 0.00018
Sm3 0.00061 -0.00053 0.00017
Sm4 0.00149 -0.00040 -0.00125
Sm5 -0.00010 -0.00024 0.00038
Sm6 -0.00286 -0.00099 -0.01159
Sm7 -0.00036 0.00016 -0.00028
Sm8 -0.00066 -0.00518 -0.00084

Eu10 moved by 0.01500 -0.00004 -0.00004; energy -541683.673646
Eu1 -0.00039 -0.00033 -0.00125
Eu2 -0.00002 0.00062 0.00043
Eu3 -0.00033 -0.00048 0.00060
Eu4 -0.00002 -0.00021 0.00038
Eu5 0.00032 0.00041 -0.00035
Eu6 0.00010 -0.00071 0.00010
Eu7 -0.00024 0.00011 -0.00027
Eu8 0.00007 -0.00054 0.00072
Eu9 0.00215 0.00024 0.00105
Eu10 -0.03366 -0.00050 -0.00022
Eu11 0.00008 -0.00047 0.00034
Eu12 0.00193 0.00081 0.00064
Eu13 0.00036 -0.00117 -0.00041
Eu14 0.00826 -0.00511 0.00119
Eu15 0.00032 0.00049 -0.00035
Eu16 0.00018 -0.00043 0.00002
Eu17 -0.00036 -0.00047 0.00048
Eu18 0.00030 -0.00012 -0.00040
Eu19 0.00007 0.00024 0.00004
Eu20 -0.00034 0.00104 -0.00075
Eu21 0.00049 0.00009 0.00063
Eu22 -0.00033 0.00006 0.00064
Eu23 0.00757 -0.00417 0.00115
Eu24 -0.00023 0.00040 -0.00020
Eu25 -0.00054 0.00062 0.00078
Eu26 0.00033 0.00023 -0.00026
Eu27 0.00419 0.00252 -0.00520
Eu28 0.00042 -0.00036 0.00015
Eu29 0.00076 0.00005 -0.00003
Eu30 -0.00001 -0.00117 -0.00018
Yb1 0.00065 0.00031 -0.00055
Yb2 0.00031 0.00040 -0.00061
Yb3 -0.00063 0.00071 -0.00029
Yb4 0.00015 -0.00020 -0.00009
Yb5 -0.00003 -0.00056 0.00005
Yb6 0.00009 0.00018 0.00038
Yb7 0.00013 0.00003 0.00078
Yb8 -0.00077 -0.00011 -0.00040
Yb9 0.00031 -0.00016 0.00064
Yb10 0.00079 0.00055 0.00275
Yb11 0.00054 -0.00020 -0.00028
Yb12 0.00104 0.00049 0.00266
Yb13 -0.00025 -0.00003 -0.00006
Yb14 -0.00021 0.00024 0.00017
Yb15 0.00028 0.00003 -0.00028
Yb16 -0.00018 -0.00020 0.00010
Sm1 0.00001 0.00062 0.00025
Sm2 -0.00045 0.00083 -0.00031
Sm3 0.00044 -0.00021 0.00058
Sm4 0.00073 0.00021 -0.00002
Sm5 0.00536 0.00364 -0.00519
Sm6 0.00071 0.00035 0.00066
Sm7 -0.00045 -0.00004 -0.00009
Sm8 0.00014 0.00133 -0.00042

Eu10 moved by -0.01500 0.00004 0.00004; energy -541683.673679
Eu1 -0.00058 -0.00022 -0.00078
Eu2 -0.00010 0.00033 0.00013
Eu3 -0.00043 -0.00044 0.00086
Eu4 -0.00002 -0.00033 -0.00090
Eu5 0.00017 0.00025 0.00021
Eu6 0.00026 -0.00027 -0.00024
Eu7 -0.00027 0.00047 0.00023
Eu8 -0.00008 0.00042 -0.00009
Eu9 -0.00171 -0.00144 -0.00058
Eu10 0.03352 0.00078 0.00054
Eu11 -0.00059 0.00006 0.00014
Eu12 -0.00209 -0.00090 -0.00046
Eu13 -0.00057 -0.00074 0.00017
Eu14 -0.00825 0.00462 -0.00222
Eu15 -0.00037 -0.00012 0.00011
Eu16 0.00025 -0.00031 -0.00015
Eu17 -0.00089 0.00016 0.00002
Eu18 -0.00011 0.00023 -0.00050
Eu19 -0.00003 0.00021 0.00012
Eu20 0.00002 0.00017 -0.00051
Eu21 0.00006 0.00097 0.00057
Eu22 -0.00012 -0.00011 0.00014
Eu23 -0.00651 0.00391 -0.00084
Eu24 -0.00001 -0.00010 -0.00039
Eu25 -0.00010 -0.00104 0.00037
Eu26 -0.00045 -0.00073 0.00045
Eu27 -0.00515 -0.00279 0.00468
Eu28 -0.00005 0.00037 -0.00031
Eu29 0.00004 0.00065 0.00051
Eu30 0.00000 -0.00038 -0.00080
Yb1 0.00029 0.00050 0.00011
Yb2 -0.00058 0.00002 -0.00107
Yb3 0.00033 0.00035 0.00045
Yb4 0.00042 -0.00048 -0.00054
Yb5 0.00035 0.00030 -0.00025
Yb6 -0.00001 0.00027 0.00037
Yb7 0.00013 -0.00001 0.00079
Yb8 0.00030 -0.00043 0.00031
Yb9 0.00027 -0.00008 0.00084
Yb10 -0.00111 -0.00081 -0.00472
Yb11 -0.00110 0.00049 0.00043
Yb12 -0.00074 0.00011 -0.00235
Yb13 -0.00008 -0.00041 0.00010
Yb14 -0.00024 0.00034 0.00069
Yb15 0.00028 0.00015 -0.00025
Yb16 0.00017 -0.00029 -0.00074
Sm1 -0.00015 0.00057 -0.00026
Sm2 0.00042 -0.00140 -0.00052
Sm3 0.00047 -0.00059 0.00048
Sm4 0.00031 0.00090 0.00055
Sm5 -0.00596 -0.00395 0.00604
Sm6 0.00044 0.00012 -0.00038
Sm7 -0.00018 0.00004 -0.00022
Sm8 0.00023 0.00049 -0.00046

Eu10 moved by 0.00415 0.01441 -0.00001; energy -541683.673711
Eu1 -0.00055 -0.00025 -0.00081
Eu2 -0.00013 0.00053 0.00014
Eu3 -0.00023 -0.00031 0.00080
Eu4 0.00023 -0.00017 0.00002
Eu5 0.00017 0.00030 -0.00012
Eu6 -0.00009 -0.00040 0.00028
Eu7 -0.00051 -0.00035 -0.00023
Eu8 0.00000 -0.00017 0.00025
Eu9 0.00166 0.00019 0.00088
Eu10 -0.01006 -0.02989 0.00165
Eu11 -0.00033 0.00139 -0.00093
Eu12 0.00130 0.00100 0.00034
Eu13 -0.00025 -0.00079 -0.00004
Eu14 -0.00245 0.00045 -0.00094
Eu15 0.00039 0.00040 -0.00032
Eu16 0.00013 -0.00061 -0.00036
Eu17 -0.00060 0.00119 -0.00036
Eu18 -0.00002 0.00021 -0.00024
Eu19 0.00015 0.00010 0.00026
Eu20 0.00015 0.00083 -0.00090
Eu21 -0.00006 -0.00065 0.00074
Eu22 -0.00041 -0.00012 0.00016
Eu23 -0.00141 0.00032 -0.00002
Eu24 0.00005 0.00131 -0.00030
Eu25 0.00050 0.00861 0.00253
Eu26 0.00031 0.00018 -0.00008
Eu27 0.00351 0.00201 -0.00458
Eu28 -0.00003 -0.00006 -0.00021
Eu29 0.00032 0.00041 0.00024
Eu30 -0.00024 -0.00067 -0.00020
Yb1 0.00049 0.00040 -0.00023
Yb2 0.00014 0.00072 -0.00102
Yb3 -0.00017 0.00057 0.00003
Yb4 0.00016 -0.00041 -0.00031
Yb5 -0.00013 -0.00108 -0.00021
Yb6 -0.00003 0.00069 0.00059
Yb7 0.00017 0.00010 0.00077
Yb8 -0.00022 -0.00028 -0.00005
Yb9 0.00020 -0.00029 0.00059
Yb10 0.00049 0.00000 0.00154
Yb11 -0.00053 0.00049 0.00047
Yb12 0.00068 0.00060 0.00196
Yb13 0.00002 -0.00017 -0.00012
Yb14 -0.00021 0.00024 0.00043
Yb15 0.00021 0.00038 -0.00008
Yb16 -0.00014 -0.00033 -0.00022
Sm1 -0.00015 0.00059 0.00024
Sm2 0.00063 0.00880 0.00197
Sm3 0.00057 -0.00066 0.00023
Sm4 0.00046 0.00012 0.00003
Sm5 0.00509 0.00252 -0.00449
Sm6 0.00066 0.00026 0.00017
Sm7 -0.00033 -0.00030 0.00009
Sm8 0.00053 0.00193 -0.00015

Eu10 moved by -0.00415 -0.01441 0.00001; energy -541683.673647
Eu1 -0.00040 -0.00029 -0.00123
Eu2 0.00002 0.00041 0.00043
Eu3 -0.00053 -0.00059 0.00067
Eu4 -0.00026 -0.00035 -0.00054
Eu5 0.00033 0.00035 -0.00001
Eu6 0.00045 -0.00057 -0.00042
Eu7 -0.00001 0.00095 0.00017
Eu8 -0.00001 0.00006 0.00038
Eu9 -0.00120 -0.00134 -0.00040
Eu10 0.00992 0.03003 -0.00133
Eu11 -0.00014 -0.00183 0.00147
Eu12 -0.00150 -0.00113 -0.00017
Eu13 0.00007 -0.00113 -0.00020
Eu14 0.00228 -0.00082 -0.00012
Eu15 -0.00043 -0.00003 0.00009
Eu16 0.00030 -0.00015 0.00024
Eu17 -0.00067 -0.00145 0.00078
Eu18 0.00021 -0.00011 -0.00066
Eu19 -0.00012 0.00034 -0.00010
Eu20 -0.00047 0.00037 -0.00036
Eu21 0.00061 0.00171 0.00046
Eu22 -0.00005 0.00005 0.00062
Eu23 0.00262 -0.00067 0.00034
Eu24 -0.00029 -0.00102 -0.00031
Eu25 -0.00111 -0.00878 -0.00129
Eu26 -0.00043 -0.00068 0.00027
Eu27 -0.00446 -0.00227 0.00402
Eu28 0.00041 0.00007 0.00005
Eu29 0.00046 0.00030 0.00023
Eu30 0.00024 -0.00087 -0.00078
Yb1 0.00045 0.00040 -0.00021
Yb2 -0.00042 -0.00030 -0.00067
Yb3 -0.00012 0.00050 0.00015
Yb4 0.00040 -0.00026 -0.00031
Yb5 0.00045 0.00082 0.00000
Yb6 0.00010 -0.00025 0.00016
Yb7 0.00009 -0.00009 0.00080
Yb8 -0.00026 -0.00026 -0.00006
Yb9 0.00039 0.00005 0.00089
Yb10 -0.00083 -0.00026 -0.00348
Yb11 -0.00004 -0.00017 -0.00029
Yb12 -0.00037 0.00000 -0.00168
Yb13 -0.00035 -0.00025 0.00016
Yb14 -0.00025 0.00034 0.00043
Yb15 0.00035 -0.00021 -0.00044
Yb16 0.00015 -0.00016 -0.00042
Sm1 0.00001 0.00063 -0.00028
Sm2 -0.00070 -0.00963 -0.00290
Sm3 0.00034 -0.00015 0.00083
Sm4 0.00058 0.00098 0.00051
Sm5 -0.00573 -0.00288 0.00536
Sm6 0.00049 0.00020 0.00012
Sm7 -0.00030 0.00031 -0.00040
Sm8 -0.00017 -0.00009 -0.00071

Eu10 moved by 0.00110 0.00364 0.01451; energy -541683.673667
Eu1 -0.00053 -0.00005 -0.00061
Eu2 -0.00005 0.00042 0.00024
Eu3 -0.00040 -0.00029 0.00091
Eu4 0.00024 -0.00018 -0.00005
Eu5 0.00006 0.00027 0.00006
Eu6 0.00048 -0.00027 -0.00112
Eu7 -0.00046 -0.00036 -0.00070
Eu8 0.00037 -0.00007 0.00023
Eu9 0.00121 -0.00022 0.00100
Eu10 -0.00315 -0.00579 -0.03157
Eu11 -0.00032 -0.00108 0.00102
Eu12 0.00092 0.00088 0.00067
Eu13 -0.00031 -0.00098 0.00001
Eu14 0.00108 -0.00095 -0.00098
Eu15 -0.00039 0.00021 -0.00009
Eu16 0.00025 -0.00051 0.00017
Eu17 -0.00066 -0.00061 0.00114
Eu18 0.00013 0.00021 -0.00033
Eu19 0.00002 0.00025 0.00005
Eu20 -0.00021 0.00049 -0.00038
Eu21 0.00022 0.00016 0.00072
Eu22 -0.00016 -0.00021 0.00070
Eu23 0.00123 -0.00075 0.00005
Eu24 -0.00020 0.00066 -0.00033
Eu25 0.00006 0.00400 0.00153
Eu26 -0.00023 -0.00035 0.00017
Eu27 -0.00362 -0.00201 0.00265
Eu28 0.00048 -0.00009 -0.00020
Eu29 0.00037 0.00042 0.00024
Eu30 0.00031 -0.00038 -0.00052
Yb1 0.00011 0.00043 0.00003
Yb2 0.00023 0.00005 -0.00067
Yb3 -0.00060 0.00058 -0.00037
Yb4 0.00047 -0.00034 -0.00039
Yb5 0.00031 -0.00040 -0.00009
Yb6 -0.00002 0.00056 0.00056
Yb7 0.00004 -0.00003 0.00082
Yb8 -0.00074 -0.00014 -0.00068
Yb9 0.00013 -0.00027 0.00084
Yb10 0.00335 0.00161 0.01088
Yb11 -0.00067 0.00053 0.00123
Yb12 0.00267 0.00137 0.00959
Yb13 -0.00022 -0.00022 0.00018
Yb14 -0.00038 0.00030 0.00061
Yb15 0.00029 0.00030 -0.00014
Yb16 0.00010 -0.00021 -0.00034
Sm1 -0.00005 0.00059 -0.00058
Sm2 0.00032 0.00373 0.00034
Sm3 0.00029 -0.00041 0.00058
Sm4 0.00033 0.00017 -0.00030
Sm5 -0.00404 -0.00275 0.00324
Sm6 0.00128 0.00041 0.00029
Sm7 -0.00024 -0.00014 -0.00013
Sm8 0.00035 0.00133 -0.00028

Eu10 moved by -0.00110 -0.00364 -0.01451; energy -541683.673679
Eu1 -0.00044 -0.00050 -0.00141
Eu2 -0.00006 0.00052 0.00032
Eu3 -0.00036 -0.00062 0.00058
Eu4 -0.00026 -0.00035 -0.00047
Eu5 0.00044 0.00039 -0.00018
Eu6 -0.00013 -0.00071 0.00103
Eu7 -0.00007 0.00095 0.00062
Eu8 -0.00038 -0.00005 0.00040
Eu9 -0.00071 -0.00094 -0.00049
Eu10 0.00301 0.00613 0.03201
Eu11 -0.00018 0.00063 -0.00053
Eu12 -0.00116 -0.00101 -0.00053
Eu13 0.00011 -0.00092 -0.00026
Eu14 -0.00126 0.00059 -0.00008
Eu15 0.00034 0.00016 -0.00015
Eu16 0.00017 -0.00025 -0.00030
Eu17 -0.00060 0.00033 -0.00068
Eu18 0.00006 -0.00011 -0.00057
Eu19 0.00002 0.00020 0.00011
Eu20 -0.00010 0.00072 -0.00088
Eu21 0.00033 0.00091 0.00047
Eu22 -0.00030 0.00015 0.00009
Eu23 0.00001 0.00038 0.00025
Eu24 -0.00004 -0.00036 -0.00028
Eu25 -0.00066 -0.00438 -0.00036
Eu26 0.00012 -0.00016 0.00001
Eu27 0.00270 0.00173 -0.00324
Eu28 -0.00010 0.00011 0.00003
Eu29 0.00041 0.00029 0.00023
Eu30 -0.00033 -0.00117 -0.00046
Yb1 0.00084 0.00037 -0.00046
Yb2 -0.00052 0.00039 -0.00098
Yb3 0.00029 0.00048 0.00054
Yb4 0.00008 -0.00034 -0.00023
Yb5 0.00001 0.00013 -0.00012
Yb6 0.00009 -0.00011 0.00019
Yb7 0.00021 0.00005 0.00075
Yb8 0.00027 -0.00040 0.00058
Yb9 0.00045 0.00003 0.00064
Yb10 -0.00381 -0.00192 -0.01318
Yb11 0.00015 -0.00028 -0.00111
Yb12 -0.00227 -0.00075 -0.00901
Yb13 -0.00011 -0.00021 -0.00015
Yb14 -0.00008 0.00028 0.00026
Yb15 0.00027 -0.00013 -0.00039
Yb16 -0.00009 -0.00029 -0.00031
Sm1 -0.00009 0.00062 0.00054
Sm2 -0.00039 -0.00435 -0.00119
Sm3 0.00063 -0.00040 0.00047
Sm4 0.00072 0.00095 0.00085
Sm5 0.00336 0.00242 -0.00232
Sm6 -0.00014 0.00006 0.00000
Sm7 -0.00041 0.00015 -0.00018
Sm8 0.00001 0.00049 -0.00059

Eu11 moved by 0.01500 -0.00004 -0.00004; energy -541683.673626
Eu1 -0.00069 -0.00039 -0.00105
Eu2 0.00006 0.00022 0.00048
Eu3 -0.00033 -0.00074 0.00079
Eu4 -0.00033 0.00006 -0.00027
Eu5 0.00087 0.00000 0.00009
Eu6 0.00008 -0.00034 -0.00014
Eu7 -0.00044 -0.00017 0.00022
Eu8 0.00828 -0.00444 0.00138
Eu9 0.00008 -0.00030 -0.00014
Eu10 0.00026 -0.00009 0.00011
Eu11 -0.03369 0.00078 0.00190
Eu12 -0.00028 -0.00071 0.00037
Eu13 0.00016 -0.00097 -0.00053
Eu14 0.00589 0.00356 -0.00587
Eu15 0.00002 0.00008 -0.00009
Eu16 0.00048 0.00036 0.00257
Eu17 -0.00056 -0.00022 0.00003
Eu18 -0.00044 0.00005 -0.00001
Eu19 -0.00030 0.00035 -0.00020
Eu20 -0.00039 0.00054 -0.00042
Eu21 0.00018 0.00052 0.00057
Eu22 -0.00031 -0.00015 0.00048
Eu23 0.00081 -0.00028 0.00035
Eu24 -0.00035 0.00087 -0.00009
Eu25 -0.00029 0.00005 0.00046
Eu26 -0.00022 -0.00031 0.00041
Eu27 0.00921 -0.00602 0.00073
Eu28 0.00048 0.00023 0.00011
Eu29 -0.00019 0.00040 0.00006
Eu30 -0.00007 -0.00084 -0.00043
Yb1 0.00045 0.00034 -0.00027
Yb2 -0.00023 0.00056 -0.00085
Yb3 0.00061 0.00036 0.00000
Yb4 0.00027 0.00005 -0.00056
Yb5 0.00143 0.00012 0.00039
Yb6 -0.00002 0.00032 0.00047
Yb7 0.00019 0.00014 0.00117
Yb8 -0.00023 -0.00028 -0.00027
Yb9 0.00044 -0.00018 0.00048
Yb10 -0.00024 -0.00025 -0.00088
Yb11 -0.00028 0.00009 0.00046
Yb12 0.00039 0.00121 0.00030
Yb13 0.00594 0.00299 -0.00541
Yb14 0.00015 0.00008 0.00046
Yb15 0.00030 0.00043 -0.00028
Yb16 -0.00014 -0.00040 -0.00017
Sm1 0.00023 0.00123 0.00091
Sm2 0.00055 -0.00002 0.00267
Sm3 0.00106 -0.00054 -0.00045
Sm4 0.00087 0.00053 -0.00053
Sm5 -0.00038 -0.00012 0.00034
Sm6 0.00067 0.00009 0.00016
Sm7 -0.00010 -0.00018 -0.00009
Sm8 0.00014 0.00123 -0.00003

Eu11 moved by -0.01500 0.00004 0.00004; energy -541683.673704
Eu1 -0.00027 -0.00015 -0.00098
Eu2 -0.00017 0.00073 0.00009
Eu3 -0.00043 -0.00018 0.00070
Eu4 0.00029 -0.00059 -0.00024
Eu5 -0.00038 0.00069 -0.00023
Eu6 0.00027 -0.00065 0.00001
Eu7 -0.00008 0.00077 -0.00027
Eu8 -0.00815 0.00423 -0.00076
Eu9 0.00042 -0.00087 0.00065
Eu10 -0.00041 0.00031 0.00020
Eu11 0.03320 -0.00123 -0.00140
Eu12 0.00005 0.00058 -0.00022
Eu13 -0.00035 -0.00093 0.00028
Eu14 -0.00596 -0.00391 0.00472
Eu15 -0.00006 0.00030 -0.00014
Eu16 -0.00007 -0.00115 -0.00271
Eu17 -0.00070 -0.00004 0.00043
Eu18 0.00065 0.00006 -0.00090
Eu19 0.00032 0.00011 0.00038
Eu20 0.00007 0.00067 -0.00084
Eu21 0.00038 0.00056 0.00063
Eu22 -0.00015 0.00009 0.00031
Eu23 0.00039 -0.00005 -0.00003
Eu24 0.00013 -0.00051 -0.00050
Eu25 -0.00032 -0.00043 0.00069
Eu26 0.00009 -0.00021 -0.00022
Eu27 -0.01029 0.00588 -0.00134
Eu28 -0.00010 -0.00022 -0.00026
Eu29 0.00098 0.00031 0.00042
Eu30 0.00007 -0.00070 -0.00055
Yb1 0.00049 0.00046 -0.00017
Yb2 -0.00003 -0.00015 -0.00085
Yb3 -0.00083 0.00074 0.00020
Yb4 0.00028 -0.00072 -0.00006
Yb5 -0.00120 -0.00043 -0.00062
Yb6 0.00010 0.00012 0.00029
Yb7 0.00006 -0.00012 0.00040
Yb8 -0.00024 -0.00026 0.00017
Yb9 0.00014 -0.00006 0.00099
Yb10 -0.00011 -0.00002 -0.00110
Yb11 -0.00030 0.00020 -0.00027
Yb12 -0.00009 -0.00064 -0.00001
Yb13 -0.00634 -0.00348 0.00555
Yb14 -0.00060 0.00050 0.00039
Yb15 0.00025 -0.00025 -0.00025
Yb16 0.00016 -0.00009 -0.00048
Sm1 -0.00039 -0.00003 -0.00090
Sm2 -0.00057 -0.00056 -0.00353
Sm3 -0.00014 -0.00027 0.00148
Sm4 0.00017 0.00057 0.00104
Sm5 -0.00033 -0.00026 0.00061
Sm6 0.00048 0.00037 0.00012
Sm7 -0.00055 0.00019 -0.00022
Sm8 0.00023 0.00060 -0.00082

Eu11 moved by 0.00415 0.01441 -0.00001; energy -541683.673620
Eu1 -0.00073 -0.00069 -0.00109
Eu2 -0.00026 0.00032 0.00031
Eu3 -0.00038 -0.00005 0.00067
Eu4 -0.00013 0.00057 -0.00026
Eu5 0.00040 0.00106 -0.00010
Eu6 0.00050 -0.00027 -0.00012
Eu7 -0.00083 -0.00106 0.00001
Eu8 -0.00209 0.00135 0.00011
Eu9 0.00058 -0.00020 0.00005
Eu10 -0.00025 0.00177 -0.00114
Eu11 -0.00861 -0.03308 0.00065
Eu12 -0.00077 -0.00103 0.00051
Eu13 -0.00010 -0.00114 -0.00025
Eu14 0.00487 0.00200 -0.00472
Eu15 -0.00001 0.00046 -0.00005
Eu16 0.00086 -0.00017 0.00203
Eu17 -0.00071 -0.00018 0.00029
Eu18 -0.00037 -0.00036 -0.00030
Eu19 0.00038 0.00031 0.00018
Eu20 -0.00041 0.00059 -0.00016
Eu21 0.00017 0.00038 0.00013
Eu22 -0.00040 0.00001 0.00049
Eu23 0.00042 -0.00035 0.00004
Eu24 0.00090 0.01181 0.00216
Eu25 -0.00004 0.00059 0.00077
Eu26 -0.00013 -0.00055 0.00028
Eu27 -0.00292 0.00068 -0.00055
Eu28 0.00043 0.00028 -0.00004
Eu29 0.00024 -0.00043 -0.00003
Eu30 -0.00009 -0.00105 -0.00069
Yb1 0.00031 0.00037 -0.00028
Yb2 0.00005 -0.00036 -0.00086
Yb3 -0.00002 0.00121 0.00000
Yb4 0.00075 -0.00008 -0.00039
Yb5 0.00050 0.00068 0.00022
Yb6 0.00007 0.00040 0.00048
Yb7 0.00014 0.00006 0.00093
Yb8 -0.00017 -0.00031 0.00006
Yb9 0.00035 -0.00021 0.00060
Yb10 -0.00024 -0.00045 -0.00121
Yb11 -0.00032 0.00027 0.00040
Yb12 0.00103 0.01066 0.00276
Yb13 0.00451 0.00222 -0.00418
Yb14 -0.00031 0.00029 0.00043
Yb15 0.00052 0.00029 -0.00033
Yb16 -0.00013 -0.00039 -0.00024
Sm1 0.00043 0.00146 -0.00041
Sm2 0.00027 -0.00018 0.00190
Sm3 0.00049 0.00027 0.00080
Sm4 0.00070 0.00069 0.00010
Sm5 -0.00009 -0.00004 0.00019
Sm6 0.00071 0.00022 0.00020
Sm7 -0.00047 0.00007 -0.00032
Sm8 0.00049 0.00118 -0.00020

Eu11 moved by -0.00415 -0.01441 0.00001; energy -541683.673703
Eu1 -0.00024 0.00013 -0.00094
Eu2 0.00014 0.00062 0.00025
Eu3 -0.00037 -0.00088 0.00082
Eu4 0.00011 -0.00111 -0.00026
Eu5 0.00011 -0.00041 0.00000
Eu6 -0.00014 -0.00072 0.00000
Eu7 0.00031 0.00167 -0.00007
Eu8 0.00204 -0.00145 0.00050
Eu9 -0.00009 -0.00097 0.00046
Eu10 0.00007 -0.00149 0.00139
Eu11 0.00814 0.03263 -0.00016
Eu12 0.00054 0.00087 -0.00035
Eu13 -0.00010 -0.00077 0.00000
Eu14 -0.00497 -0.00238 0.00361
Eu15 -0.00003 -0.00009 -0.00017
Eu16 -0.00044 -0.00060 -0.00218
Eu17 -0.00054 -0.00008 0.00017
Eu18 0.00056 0.00048 -0.00060
Eu19 -0.00035 0.00016 -0.00002
Eu20 0.00009 0.00062 -0.00110
Eu21 0.00040 0.00069 0.00107
Eu22 -0.00005 -0.00008 0.00030
Eu23 0.00077 0.00001 0.00029
Eu24 -0.00114 -0.01175 -0.00282
Eu25 -0.00058 -0.00097 0.00038
Eu26 0.00001 0.00005 -0.00010
Eu27 0.00204 -0.00093 -0.00004
Eu28 -0.00006 -0.00027 -0.00011
Eu29 0.00055 0.00113 0.00051
Eu30 0.00008 -0.00049 -0.00029
Yb1 0.00062 0.00044 -0.00015
Yb2 -0.00030 0.00077 -0.00084
Yb3 -0.00023 -0.00013 0.00019
Yb4 -0.00020 -0.00058 -0.00024
Yb5 -0.00023 -0.00097 -0.00044
Yb6 0.00001 0.00005 0.00027
Yb7 0.00012 -0.00004 0.00064
Yb8 -0.00030 -0.00023 -0.00016
Yb9 0.00022 -0.00003 0.00087
Yb10 -0.00012 0.00018 -0.00078
Yb11 -0.00025 0.00003 -0.00021
Yb12 -0.00070 -0.00978 -0.00236
Yb13 -0.00489 -0.00264 0.00426
Yb14 -0.00015 0.00029 0.00042
Yb15 0.00004 -0.00011 -0.00020
Yb16 0.00014 -0.00010 -0.00041
Sm1 -0.00058 -0.00028 0.00040
Sm2 -0.00031 -0.00041 -0.00274
Sm3 0.00042 -0.00106 0.00025
Sm4 0.00033 0.00041 0.00042
Sm5 -0.00061 -0.00034 0.00074
Sm6 0.00044 0.00025 0.00008
Sm7 -0.00017 -0.00007 0.00002
Sm8 -0.00012 0.00065 -0.00067

Eu11 moved by 0.00110 0.00364 0.01451; energy -541683.673666
Eu1 -0.00095 -0.00051 -0.00133
Eu2 0.00004 0.00040 0.00023
Eu3 -0.00050 -0.00016 0.00082
Eu4 -0.00011 0.00005 -0.00051
Eu5 0.00030 -0.00035 0.00069
Eu6 0.00015 -0.00049 -0.00002
Eu7 0.00007 0.00024 0.00005
Eu8 0.00034 -0.00011 -0.00034
Eu9 -0.00006 -0.00045 -0.00029
Eu10 -0.00002 -0.00069 0.00091
Eu11 -0.00096 -0.00858 -0.03010
Eu12 0.00000 0.00003 0.00038
Eu13 -0.00053 -0.00110 0.00023
Eu14 -0.00375 -0.00293 0.00249
Eu15 0.00020 0.00037 -0.00007
Eu16 0.00301 0.00142 0.01031
Eu17 -0.00070 -0.00005 0.00030
Eu18 0.00036 -0.00022 -0.00044
Eu19 -0.00024 0.00013 -0.00018
Eu20 -0.00004 0.00082 -0.00156
Eu21 0.00037 0.00020 0.00004
Eu22 -0.00009 0.00007 0.00025
Eu23 0.00069 -0.00029 0.00015
Eu24 0.00039 0.00594 0.00071
Eu25 -0.00026 -0.00014 0.00053
Eu26 -0.00002 -0.00023 -0.00008
Eu27 0.00031 -0.00073 -0.00072
Eu28 0.00019 0.00005 0.00019
Eu29 0.00014 0.00022 0.00020
Eu30 0.00002 -0.00088 -0.00030
Yb1 0.00042 0.00030 -0.00025
Yb2 -0.00005 0.00002 -0.00091
Yb3 -0.00014 0.00070 0.00074
Yb4 0.00022 -0.00039 -0.00031
Yb5 0.00054 0.00036 0.00053
Yb6 -0.00010 0.00056 0.00067
Yb7 0.00041 0.00019 0.00080
Yb8 -0.00031 -0.00017 -0.00005
Yb9 -0.00001 -0.00026 0.00086
Yb10 -0.00004 -0.00065 -0.00063
Yb11 -0.00029 0.00011 -0.00038
Yb12 0.00044 0.00550 0.00129
Yb13 -0.00441 -0.00248 0.00338
Yb14 -0.00043 0.00045 0.00043
Yb15 0.00033 0.00013 -0.00031
Yb16 0.00028 -0.00025 -0.00051
Sm1 0.00074 0.00008 -0.00008
Sm2 0.00301 0.00161 0.01002
Sm3 0.00001 0.00007 0.00126
Sm4 0.00080 0.00042 0.00002
Sm5 -0.00036 -0.00035 0.00066
Sm6 0.00052 0.00051 0.00040
Sm7 -0.00057 0.00012 -0.00009
Sm8 0.00071 0.00125 -0.00021

Eu11 moved by -0.00110 -0.00364 -0.01451; energy -541683.673694
Eu1 -0.00002 -0.00004 -0.00070
Eu2 -0.00015 0.00054 0.00033
Eu3 -0.00025 -0.00076 0.00066
Eu4 0.00008 -0.00058 -0.00001
Eu5 0.00019 0.00102 -0.00082
Eu6 0.00021 -0.00050 -0.00011
Eu7 -0.00058 0.00035 -0.00011
Eu8 -0.00039 0.00001 0.00096
Eu9 0.00056 -0.00073 0.00079
Eu10 -0.00013 0.00096 -0.00060
Eu11 0.00044 0.00812 0.03060
Eu12 -0.00023 -0.00016 -0.00022
Eu13 0.00034 -0.00081 -0.00047
Eu14 0.00362 0.00258 -0.00356
Eu15 -0.00024 0.00000 -0.00015
Eu16 -0.00250 -0.00213 -0.01020
Eu17 -0.00056 -0.00021 0.00015
Eu18 -0.00015 0.00032 -0.00046
Eu19 0.00028 0.00034 0.00033
Eu20 -0.00028 0.00039 0.00029
Eu21 0.00019 0.00088 0.00117
Eu22 -0.00037 -0.00012 0.00054
Eu23 0.00051 -0.00003 0.00017
Eu24 -0.00063 -0.00566 -0.00129
Eu25 -0.00036 -0.00024 0.00063
Eu26 -0.00010 -0.00029 0.00027
Eu27 -0.00114 0.00046 0.00011
Eu28 0.00019 -0.00004 -0.00035
Eu29 0.00065 0.00048 0.00029
Eu30 -0.00003 -0.00067 -0.00067
Yb1 0.00051 0.00051 -0.00019
Yb2 -0.00021 0.00039 -0.00078
Yb3 -0.00014 0.00036 -0.00055
Yb4 0.00032 -0.00027 -0.00031
Yb5 -0.00024 -0.00065 -0.00072
Yb6 0.00018 -0.00011 0.00008
Yb7 -0.00016 -0.00017 0.00078
Yb8 -0.00017 -0.00037 -0.00005
Yb9 0.00058 0.00002 0.00061
Yb10 -0.00031 0.00037 -0.00135
Yb11 -0.00029 0.00019 0.00057
Yb12 -0.00011 -0.00484 -0.00099
Yb13 0.00404 0.00202 -0.00335
Yb14 -0.00003 0.00013 0.00043
Yb15 0.00023 0.00005 -0.00022
Yb16 -0.00027 -0.00024 -0.00015
Sm1 -0.00092 0.00113 0.00013
Sm2 -0.00316 -0.00224 -0.01116
Sm3 0.00096 -0.00093 -0.00025
Sm4 0.00024 0.00068 0.00051
Sm5 -0.00035 -0.00002 0.00028
Sm6 0.00064 -0.00005 -0.00012
Sm7 -0.00007 -0.00012 -0.00022
Sm8 -0.00034 0.00057 -0.00066

Eu12 moved by 0.01500 -0.00004 -0.00004; energy -541683.673666
Eu1 -0.00069 -0.00065 -0.00079
Eu2 -0.00016 0.00049 0.00070
Eu3 -0.00027 -0.00048 0.00060
Eu4 0.00100 0.00012 0.00239
Eu5 0.00040 0.00030 -0.00037
Eu6 0.00029 -0.00040 -0.00045
Eu7 -0.00002 0.00036 -0.00023
Eu8 -0.00025 0.00026 0.00039
Eu9 0.00050 -0.00075 0.00011
Eu10 0.00191 0.00100 0.00082
Eu11 -0.00041 -0.00087 0.00055
Eu12 -0.03148 -0.00001 -0.00080
Eu13 -0.00014 -0.00115 -0.00009
Eu14 -0.00026 0.00092 -0.00050
Eu15 0.00465 0.00346 -0.00437
Eu16 0.00017 -0.00018 -0.00002
Eu17 -0.00110 0.00022 -0.00039
Eu18 0.00029 -0.00008 -0.00020
Eu19 0.00000 0.00009 0.00003
Eu20 -0.00013 0.00043 -0.00047
Eu21 0.00068 0.00030 0.00082
Eu22 -0.00002 0.00015 0.00040
Eu23 0.00039 -0.00013 0.00053
Eu24 -0.00012 0.00102 -0.00005
Eu25 0.00740 -0.00445 0.00159
Eu26 -0.00059 0.00033 -0.00001
Eu27 -0.00032 0.00012 -0.00060
Eu28 0.00022 -0.00022 0.00014
Eu29 0.00113 0.00060 0.00025
Eu30 -0.00023 -0.00094 -0.00043
Yb1 0.00045 0.00043 -0.00037
Yb2 -0.00068 0.00024 -0.00045
Yb3 0.00083 0.00052 0.00005
Yb4 0.00946 -0.00544 0.00163
Yb5 0.00012 0.00011 -0.00007
Yb6 -0.00004 0.00035 0.00021
Yb7 0.00018 -0.00007 0.00080
Yb8 -0.00007 -0.00034 -0.00033
Yb9 0.00032 0.00000 0.00065
Yb10 -0.00010 -0.00002 -0.00063
Yb11 -0.00031 -0.00003 -0.00015
Yb12 0.00487 0.00299 -0.00407
Yb13 -0.00012 -0.00034 0.00000
Yb14 -0.00058 0.00044 0.00023
Yb15 0.00054 -0.00017 -0.00035
Yb16 0.00090 -0.00048 -0.00083
Sm1 -0.00021 0.00040 -0.00011
Sm2 -0.00010 0.00010 -0.00040
Sm3 0.00048 -0.00091 0.00051
Sm4 0.00056 0.00049 0.00024
Sm5 0.00055 0.00023 0.00438
Sm6 0.00052 0.00043 0.00025
Sm7 -0.00058 0.00045 -0.00077
Sm8 0.00031 0.00063 -0.00009

Eu12 moved by -0.01500 0.00004 0.00004; energy -541683.673695
Eu1 -0.00027 0.00010 -0.00124
Eu2 0.00004 0.00046 -0.00013
Eu3 -0.00050 -0.00045 0.00089
Eu4 -0.00105 -0.00066 -0.00292
Eu5 0.00010 0.00036 0.00026
Eu6 0.00007 -0.00057 0.00031
Eu7 -0.00048 0.00022 0.00016
Eu8 0.00023 -0.00037 0.00025
Eu9 -0.00001 -0.00041 0.00039
Eu10 -0.00211 -0.00076 -0.00058
Eu11 -0.00008 0.00042 -0.00004
Eu12 0.03132 -0.00007 0.00097
Eu13 -0.00007 -0.00077 -0.00015
Eu14 0.00015 -0.00126 -0.00054
Eu15 -0.00465 -0.00305 0.00409
Eu16 0.00026 -0.00058 -0.00011
Eu17 -0.00015 -0.00049 0.00084
Eu18 -0.00011 0.00020 -0.00070
Eu19 0.00004 0.00037 0.00014
Eu20 -0.00019 0.00076 -0.00079
Eu21 -0.00011 0.00075 0.00040
Eu22 -0.00044 -0.00021 0.00039
Eu23 0.00079 -0.00021 -0.00021
Eu24 -0.00014 -0.00077 -0.00057
Eu25 -0.00815 0.00417 -0.00046
Eu26 0.00046 -0.00083 0.00019
Eu27 -0.00058 -0.00037 0.00001
Eu28 0.00017 0.00024 -0.00030
Eu29 -0.00033 0.00013 0.00023
Eu30 0.00023 -0.00061 -0.00056
Yb1 0.00049 0.00037 -0.00007
Yb2 0.00044 0.00017 -0.00125
Yb3 -0.00113 0.00056 0.00011
Yb4 -0.00871 0.00464 -0.00219
Yb5 0.00021 -0.00039 -0.00013
Yb6 0.00012 0.00010 0.00054
Yb7 0.00008 0.00009 0.00076
Yb8 -0.00040 -0.00020 0.00022
Yb9 0.00026 -0.00024 0.00082
Yb10 -0.00025 -0.00025 -0.00135
Yb11 -0.00027 0.00033 0.00033
Yb12 -0.00462 -0.00244 0.00447
Yb13 -0.00021 -0.00009 0.00004
Yb14 0.00012 0.00014 0.00062
Yb15 0.00001 0.00034 -0.00018
Yb16 -0.00086 -0.00004 0.00016
Sm1 0.00007 0.00080 0.00010
Sm2 0.00005 -0.00068 -0.00046
Sm3 0.00044 0.00009 0.00054
Sm4 0.00049 0.00061 0.00028
Sm5 -0.00125 -0.00059 -0.00345
Sm6 0.00062 0.00004 0.00004
Sm7 -0.00006 -0.00044 0.00046
Sm8 0.00005 0.00120 -0.00077

Eu12 moved by 0.00415 0.01441 -0.00001; energy -541683.673672
Eu1 -0.00086 -0.00034 -0.00099
Eu2 -0.00016 0.00046 0.00060
Eu3 -0.00045 -0.00074 0.00071
Eu4 0.00085 -0.00024 0.00180
Eu5 0.00016 -0.00037 -0.00003
Eu6 0.00025 -0.00020 -0.00023
Eu7 -0.00039 0.00107 0.00045
Eu8 0.00016 0.00090 0.00033
Eu9 0.00008 -0.00032 0.00032
Eu10 0.00130 0.00120 0.00099
Eu11 -0.00091 -0.00117 0.00067
Eu12 -0.00883 -0.03066 0.00006
Eu13 -0.00010 -0.00070 0.00003
Eu14 0.00120 0.01131 0.00168
Eu15 0.00444 0.00287 -0.00384
Eu16 0.00038 -0.00030 -0.00006
Eu17 -0.00037 0.00011 0.00016
Eu18 0.00010 0.00022 -0.00038
Eu19 -0.00013 0.00009 0.00010
Eu20 -0.00018 0.00021 -0.00072
Eu21 0.00025 0.00214 -0.00077
Eu22 0.00004 0.00000 0.00041
Eu23 0.00048 -0.00055 0.00036
Eu24 0.00075 0.00894 0.00100
Eu25 -0.00239 0.00091 0.00032
Eu26 0.00000 -0.00105 0.00006
Eu27 -0.00004 0.00004 -0.00042
Eu28 0.00000 0.00018 0.00013
Eu29 0.00065 0.00099 0.00022
Eu30 -0.00038 -0.00074 -0.00024
Yb1 0.00045 0.00050 -0.00018
Yb2 -0.00026 0.00006 -0.00077
Yb3 0.00006 0.00154 -0.00026
Yb4 -0.00138 0.00045 -0.00068
Yb5 0.00030 -0.00061 -0.00006
Yb6 0.00019 0.00032 0.00030
Yb7 0.00017 0.00000 0.00049
Yb8 -0.00025 -0.00045 -0.00013
Yb9 0.00027 -0.00013 0.00083
Yb10 -0.00007 -0.00030 -0.00097
Yb11 -0.00038 -0.00015 -0.00038
Yb12 0.00388 0.00273 -0.00347
Yb13 -0.00018 -0.00006 0.00017
Yb14 -0.00043 0.00028 0.00049
Yb15 0.00004 0.00023 -0.00026
Yb16 0.00024 0.00027 -0.00020
Sm1 -0.00033 0.00061 -0.00006
Sm2 0.00013 0.00047 -0.00027
Sm3 0.00016 -0.00198 0.00035
Sm4 0.00052 0.00066 0.00034
Sm5 0.00025 -0.00024 0.00257
Sm6 0.00062 0.00034 0.00018
Sm7 0.00028 0.00014 -0.00030
Sm8 -0.00008 0.00094 -0.00059

Eu12 moved by -0.00415 -0.01441 0.00001; energy -541683.673681
Eu1 -0.00011 -0.00021 -0.00104
Eu2 0.00004 0.00049 -0.00003
Eu3 -0.00032 -0.00018 0.00077
Eu4 -0.00089 -0.00028 -0.00235
Eu5 0.00035 0.00103 -0.00010
Eu6 0.00010 -0.00078 0.00011
Eu7 -0.00013 -0.00049 -0.00053
Eu8 -0.00016 -0.00102 0.00032
Eu9 0.00042 -0.00085 0.00019
Eu10 -0.00147 -0.00093 -0.00074
Eu11 0.00043 0.00072 -0.00015
Eu12 0.00865 0.03061 0.00012
Eu13 -0.00010 -0.00122 -0.00027
Eu14 -0.00136 -0.01193 -0.00280
Eu15 -0.00443 -0.00249 0.00357
Eu16 0.00005 -0.00046 -0.00007
Eu17 -0.00089 -0.00039 0.00029
Eu18 0.00008 -0.00012 -0.00053
Eu19 0.00017 0.00035 0.00004
Eu20 -0.00014 0.00100 -0.00054
Eu21 0.00029 -0.00104 0.00192
Eu22 -0.00049 -0.00007 0.00038
Eu23 0.00069 0.00021 -0.00003
Eu24 -0.00099 -0.00843 -0.00157
Eu25 0.00180 -0.00130 0.00086
Eu26 -0.00011 0.00055 0.00013
Eu27 -0.00088 -0.00030 -0.00017
Eu28 0.00039 -0.00015 -0.00028
Eu29 0.00016 -0.00028 0.00026
Eu30 0.00036 -0.00080 -0.00074
Yb1 0.00049 0.00030 -0.00026
Yb2 -0.00001 0.00036 -0.00092
Yb3 -0.00033 -0.00051 0.00048
Yb4 0.00190 -0.00111 0.00005
Yb5 0.00002 0.00033 -0.00014
Yb6 -0.00012 0.00013 0.00045
Yb7 0.00009 0.00002 0.00107
Yb8 -0.00021 -0.00009 0.00003
Yb9 0.00031 -0.00010 0.00064
Yb10 -0.00028 0.00003 -0.00101
Yb11 -0.00019 0.00046 0.00058
Yb12 -0.00362 -0.00214 0.00384
Yb13 -0.00015 -0.00036 -0.00012
Yb14 -0.00002 0.00030 0.00036
Yb15 0.00051 -0.00006 -0.00027
Yb16 -0.00023 -0.00076 -0.00045
Sm1 0.00019 0.00060 0.00003
Sm2 -0.00018 -0.00106 -0.00059
Sm3 0.00075 0.00116 0.00070
Sm4 0.00051 0.00044 0.00018
Sm5 -0.00095 -0.00013 -0.00161
Sm6 0.00053 0.00012 0.00011
Sm7 -0.00091 -0.00013 0.00000
Sm8 0.00045 0.00088 -0.00028

Eu12 moved by 0.00110 0.00364 0.01451; energy -541683.673633
Eu1 -0.00066 0.00006 -0.00191
Eu2 0.00025 0.00041 0.00066
Eu3 -0.00081 -0.00058 0.00089
Eu4 0.00241 0.00047 0.00878
Eu5 -0.00029 0.00010 -0.00044
Eu6 -0.00016 -0.00023 -0.00024
Eu7 -0.00006 0.00080 0.00090
Eu8 -0.00016 0.00037 0.00017
Eu9 -0.00001 -0.00047 0.00027
Eu10 0.00082 0.00052 0.00091
Eu11 -0.00013 -0.00011 0.00055
Eu12 -0.00332 -0.00756 -0.03022
Eu13 -0.00014 -0.00079 0.00000
Eu14 0.00042 0.00506 -0.00027
Eu15 -0.00312 -0.00187 0.00241
Eu16 0.00017 -0.00021 -0.00004
Eu17 -0.00119 0.00006 -0.00040
Eu18 0.00026 0.00001 -0.00040
Eu19 -0.00017 0.00008 0.00015
Eu20 -0.00025 0.00006 -0.00039
Eu21 0.00044 -0.00032 0.00154
Eu22 0.00019 -0.00012 0.00060
Eu23 0.00086 -0.00016 0.00001
Eu24 0.00051 0.00399 -0.00013
Eu25 0.00057 -0.00072 0.00065
Eu26 -0.00010 -0.00037 0.00026
Eu27 -0.00023 -0.00010 -0.00039
Eu28 0.00050 0.00026 -0.00006
Eu29 0.00032 0.00034 0.00037
Eu30 0.00018 -0.00064 -0.00129
Yb1 0.00016 0.00055 0.00019
Yb2 0.00018 0.00014 -0.00084
Yb3 0.00011 0.00041 0.00115
Yb4 0.00133 -0.00098 -0.00028
Yb5 0.00009 -0.00027 -0.00010
Yb6 0.00003 0.00017 0.00056
Yb7 0.00013 0.00007 0.00095
Yb8 -0.00061 -0.00035 0.00016
Yb9 0.00015 0.00007 0.00068
Yb10 0.00048 -0.00002 -0.00086
Yb11 -0.00045 -0.00022 -0.00041
Yb12 -0.00308 -0.00141 0.00317
Yb13 -0.00010 -0.00002 0.00012
Yb14 -0.00049 0.00035 0.00023
Yb15 0.00012 0.00022 -0.00027
Yb16 -0.00019 -0.00002 0.00045
Sm1 -0.00002 0.00054 -0.00005
Sm2 0.00014 -0.00030 -0.00042
Sm3 0.00044 -0.00074 0.00051
Sm4 0.00068 0.00044 0.00041
Sm5 0.00338 0.00166 0.01190
Sm6 0.00061 0.00024 0.00027
Sm7 -0.00049 0.00015 -0.00007
Sm8 0.00035 0.00086 -0.00053

Eu12 moved by -0.00110 -0.00364 -0.01451; energy -541683.673728
Eu1 -0.00030 -0.00061 -0.00013
Eu2 -0.00037 0.00052 -0.00008
Eu3 0.00003 -0.00033 0.00058
Eu4 -0.00239 -0.00099 -0.00911
Eu5 0.00078 0.00056 0.00031
Eu6 0.00052 -0.00074 0.00013
Eu7 -0.00047 -0.00019 -0.00095
Eu8 0.00015 -0.00048 0.00046
Eu9 0.00050 -0.00069 0.00023
Eu10 -0.00096 -0.00024 -0.00061
Eu11 -0.00036 -0.00032 -0.00004
Eu12 0.00315 0.00749 0.03049
Eu13 -0.00007 -0.00112 -0.00024
Eu14 -0.00056 -0.00548 -0.00078
Eu15 0.00309 0.00226 -0.00263
Eu16 0.00025 -0.00055 -0.00009
Eu17 -0.00006 -0.00034 0.00086
Eu18 -0.00007 0.00010 -0.00049
Eu19 0.00021 0.00039 0.00002
Eu20 -0.00007 0.00114 -0.00086
Eu21 0.00012 0.00141 -0.00034
Eu22 -0.00064 0.00005 0.00018
Eu23 0.00032 -0.00017 0.00032
Eu24 -0.00075 -0.00370 -0.00049
Eu25 -0.00115 0.00031 0.00051
Eu26 -0.00003 -0.00013 -0.00007
Eu27 -0.00066 -0.00015 -0.00020
Eu28 -0.00012 -0.00024 -0.00011
Eu29 0.00043 0.00033 0.00006
Eu30 -0.00020 -0.00091 0.00031
Yb1 0.00077 0.00024 -0.00062
Yb2 -0.00044 0.00028 -0.00085
Yb3 -0.00039 0.00065 -0.00096
Yb4 -0.00081 0.00035 -0.00035
Yb5 0.00023 -0.00001 -0.00009
Yb6 0.00006 0.00027 0.00020
Yb7 0.00012 -0.00005 0.00062
Yb8 0.00014 -0.00019 -0.00026
Yb9 0.00043 -0.00031 0.00079
Yb10 -0.00083 -0.00025 -0.00113
Yb11 -0.00012 0.00054 0.00060
Yb12 0.00336 0.00200 -0.00285
Yb13 -0.00023 -0.00040 -0.00007
Yb14 0.00003 0.00022 0.00063
Yb15 0.00043 -0.00005 -0.00026
Yb16 0.00026 -0.00051 -0.00117
Sm1 -0.00012 0.00066 0.00002
Sm2 -0.00020 -0.00030 -0.00044
Sm3 0.00048 -0.00008 0.00054
Sm4 0.00037 0.00066 0.00011
Sm5 -0.00419 -0.00208 -0.01126
Sm6 0.00054 0.00023 0.00001
Sm7 -0.00015 -0.00014 -0.00024
Sm8 0.00002 0.00098 -0.00033

Eu13 moved by 0.01500 -0.00004 -0.00004; energy -541683.673627
Eu1 -0.00105 -0.00005 -0.00173
Eu2 -0.00005 0.00088 0.00006
Eu3 -0.00043 -0.00080 0.00101
Eu4 -0.00011 -0.00036 0.00000
Eu5 0.00027 0.00028 -0.00008
Eu6 0.00024 -0.00071 0.00000
Eu7 -0.00019 0.00032 -0.00017
Eu8 -0.00013 -0.00032 0.00047
Eu9 0.00240 0.00048 0.00108
Eu10 0.00038 -0.00016 -0.00004
Eu11 0.00001 -0.00030 -0.00019
Eu12 -0.00014 -0.00005 0.00004
Eu13 -0.03741 -0.00076 0.00013
Eu14 0.00068 -0.00060 -0.00121
Eu15 -0.00020 -0.00014 -0.00006
Eu16 0.00006 -0.00021 0.00026
Eu17 -0.00099 -0.00027 0.00007
Eu18 0.00026 -0.00002 -0.00055
Eu19 0.00000 -0.00002 -0.00030
Eu20 0.00019 0.00039 -0.00091
Eu21 0.00029 0.00120 0.00055
Eu22 -0.00024 -0.00001 0.00039
Eu23 0.00058 0.00013 0.00006
Eu24 -0.00015 -0.00015 -0.00004
Eu25 0.00002 -0.00041 0.00094
Eu26 0.00066 0.00004 0.00372
Eu27 -0.00055 -0.00003 0.00016
Eu28 0.00020 0.00086 0.00021
Eu29 0.00044 0.00076 0.00013
Eu30 -0.00015 -0.00065 -0.00036
Yb1 0.00094 0.00028 -0.00004
Yb2 -0.00006 0.00019 -0.00084
Yb3 -0.00026 0.00054 -0.00005
Yb4 0.00021 -0.00047 -0.00045
Yb5 -0.00012 -0.00005 -0.00029
Yb6 0.00134 0.00033 0.00075
Yb7 0.00118 0.00006 0.00447
Yb8 -0.00046 -0.00083 0.00018
Yb9 0.00098 -0.00041 0.00014
Yb10 -0.00009 0.00020 -0.00122
Yb11 0.00907 -0.00476 0.00172
Yb12 0.00016 0.00036 0.00020
Yb13 -0.00011 -0.00021 0.00012
Yb14 -0.00030 0.00029 0.00064
Yb15 0.00027 0.00000 -0.00019
Yb16 0.00006 0.00101 0.00010
Sm1 0.00023 0.00050 -0.00051
Sm2 -0.00041 -0.00021 -0.00008
Sm3 0.00651 0.00357 -0.00487
Sm4 0.00072 0.00045 0.00102
Sm5 -0.00071 0.00047 0.00038
Sm6 0.00661 0.00409 -0.00613
Sm7 -0.00040 0.00005 0.00036
Sm8 0.00977 -0.00488 0.00087

Eu13 moved by -0.01500 0.00004 0.00004; energy -541683.673645
Eu1 0.00010 -0.00050 -0.00030
Eu2 -0.00007 0.00007 0.00052
Eu3 -0.00033 -0.00011 0.00047
Eu4 0.00011 -0.00018 -0.00051
Eu5 0.00023 0.00038 -0.00004
Eu6 0.00013 -0.00028 -0.00013
Eu7 -0.00035 0.00028 0.00011
Eu8 0.00011 0.00021 0.00015
Eu9 -0.00186 -0.00160 -0.00054
Eu10 -0.00054 0.00044 0.00031
Eu11 -0.00050 -0.00016 0.00071
Eu12 -0.00008 -0.00007 0.00011
Eu13 0.03717 -0.00114 -0.00034
Eu14 -0.00080 0.00021 0.00016
Eu15 0.00016 0.00052 -0.00016
Eu16 0.00037 -0.00055 -0.00039
Eu17 -0.00027 0.00000 0.00037
Eu18 -0.00008 0.00012 -0.00035
Eu19 0.00004 0.00048 0.00048
Eu20 -0.00051 0.00081 -0.00035
Eu21 0.00027 -0.00012 0.00065
Eu22 -0.00022 -0.00006 0.00040
Eu23 0.00060 -0.00047 0.00027
Eu24 -0.00009 0.00044 -0.00057
Eu25 -0.00063 0.00003 0.00023
Eu26 -0.00083 -0.00056 -0.00355
Eu27 -0.00035 -0.00022 -0.00076
Eu28 0.00020 -0.00079 -0.00036
Eu29 0.00034 -0.00005 0.00034
Eu30 0.00014 -0.00090 -0.00063
Yb1 0.00000 0.00048 -0.00036
Yb2 -0.00020 0.00023 -0.00085
Yb3 -0.00003 0.00052 0.00022
Yb4 0.00034 -0.00021 -0.00017
Yb5 0.00043 -0.00023 0.00007
Yb6 -0.00136 0.00007 -0.00003
Yb7 -0.00089 -0.00004 -0.00288
Yb8 -0.00001 0.00028 -0.00029
Yb9 -0.00039 0.00016 0.00131
Yb10 -0.00026 -0.00047 -0.00076
Yb11 -0.00986 0.00520 -0.00158
Yb12 0.00016 0.00023 0.00011
Yb13 -0.00022 -0.00022 -0.00007
Yb14 -0.00015 0.00028 0.00022
Yb15 0.00028 0.00017 -0.00034
Yb16 -0.00007 -0.00155 -0.00077
Sm1 -0.00038 0.00070 0.00047
Sm2 0.00038 -0.00035 -0.00077
Sm3 -0.00564 -0.00442 0.00602
Sm4 0.00029 0.00065 -0.00048
Sm5 0.00000 -0.00086 0.00056
Sm6 -0.00538 -0.00355 0.00632
Sm7 -0.00026 0.00000 -0.00069
Sm8 -0.00919 0.00656 -0.00170

Eu13 moved by 0.00415 0.01441 -0.00001; energy -541683.673649
Eu1 -0.00026 -0.00029 -0.00106
Eu2 0.00004 0.00087 0.00007
Eu3 -0.00072 -0.00029 0.00114
Eu4 -0.00016 -0.00035 -0.00017
Eu5 0.00028 0.00022 0.00004
Eu6 0.00010 -0.00045 -0.00022
Eu7 -0.00015 0.00031 0.00006
Eu8 -0.00037 -0.00025 0.00048
Eu9 0.00173 0.00026 0.00064
Eu10 -0.00016 0.00028 0.00000
Eu11 -0.00021 -0.00043 0.00004
Eu12 -0.00030 0.00024 0.00016
Eu13 -0.01034 -0.03492 0.00111
Eu14 0.00005 0.00033 -0.00040
Eu15 -0.00057 -0.00075 -0.00013
Eu16 0.00025 -0.00051 0.00017
Eu17 -0.00058 -0.00084 0.00029
Eu18 0.00034 0.00032 -0.00037
Eu19 -0.00030 -0.00045 -0.00043
Eu20 -0.00037 0.00084 -0.00067
Eu21 0.00081 0.00082 0.00056
Eu22 -0.00035 0.00030 0.00056
Eu23 0.00082 0.00094 0.00020
Eu24 -0.00038 0.00027 0.00003
Eu25 -0.00039 -0.00016 0.00045
Eu26 0.00028 -0.00036 0.00216
Eu27 -0.00047 -0.00020 -0.00001
Eu28 0.00092 0.01051 0.00194
Eu29 0.00080 0.00063 0.00003
Eu30 0.00022 -0.00001 -0.00056
Yb1 0.00024 0.00257 -0.00148
Yb2 -0.00012 0.00027 -0.00092
Yb3 -0.00011 0.00056 0.00013
Yb4 0.00010 -0.00078 -0.00046
Yb5 0.00012 -0.00015 -0.00009
Yb6 0.00062 0.00116 0.00064
Yb7 0.00074 0.00015 0.00366
Yb8 -0.00077 -0.00147 0.00027
Yb9 0.00031 0.00026 0.00085
Yb10 0.00039 0.00012 -0.00107
Yb11 -0.00246 0.00118 0.00001
Yb12 0.00014 0.00036 0.00024
Yb13 -0.00004 -0.00016 0.00006
Yb14 -0.00027 0.00030 0.00050
Yb15 0.00025 -0.00008 -0.00053
Yb16 0.00069 0.01066 0.00200
Sm1 -0.00013 0.00055 -0.00025
Sm2 -0.00027 -0.00024 -0.00032
Sm3 0.00645 0.00223 -0.00434
Sm4 0.00049 0.00064 0.00058
Sm5 0.00005 -0.00102 0.00060
Sm6 0.00577 0.00271 -0.00479
Sm7 -0.00039 0.00190 -0.00096
Sm8 -0.00232 0.00132 -0.00055

Eu13 moved by -0.00415 -0.01441 0.00001; energy -541683.673651
Eu1 -0.00071 -0.00026 -0.00096
Eu2 -0.00016 0.00007 0.00049
Eu3 -0.00004 -0.00061 0.00036
Eu4 0.00016 -0.00018 -0.00035
Eu5 0.00023 0.00043 -0.00016
Eu6 0.00025 -0.00054 0.00008
Eu7 -0.00038 0.00030 -0.00011
Eu8 0.00036 0.00014 0.00015
Eu9 -0.00122 -0.00143 -0.00013
Eu10 -0.00001 0.00000 0.00025
Eu11 -0.00030 -0.00004 0.00049
Eu12 0.00008 -0.00037 -0.00002
Eu13 0.01012 0.03307 -0.00141
Eu14 -0.00017 -0.00074 -0.00068
Eu15 0.00054 0.00112 -0.00011
Eu16 0.00018 -0.00025 -0.00029
Eu17 -0.00070 0.00059 0.00017
Eu18 -0.00015 -0.00021 -0.00054
Eu19 0.00033 0.00092 0.00059
Eu20 0.00006 0.00036 -0.00059
Eu21 -0.00025 0.00025 0.00064
Eu22 -0.00010 -0.00037 0.00022
Eu23 0.00038 -0.00129 0.00011
Eu24 0.00013 0.00002 -0.00063
Eu25 -0.00023 -0.00022 0.00072
Eu26 -0.00041 -0.00015 -0.00202
Eu27 -0.00045 -0.00007 -0.00059
Eu28 -0.00055 -0.01075 -0.00216
Eu29 -0.00001 0.00008 0.00046
Eu30 -0.00022 -0.00153 -0.00042
Yb1 0.00068 -0.00171 0.00099
Yb2 -0.00016 0.00015 -0.00078
Yb3 -0.00018 0.00050 0.00005
Yb4 0.00045 0.00010 -0.00017
Yb5 0.00020 -0.00011 -0.00011
Yb6 -0.00059 -0.00073 0.00009
Yb7 -0.00046 -0.00012 -0.00205
Yb8 0.00029 0.00092 -0.00036
Yb9 0.00026 -0.00050 0.00063
Yb10 -0.00075 -0.00038 -0.00091
Yb11 0.00193 -0.00088 0.00018
Yb12 0.00018 0.00023 0.00007
Yb13 -0.00029 -0.00027 -0.00002
Yb14 -0.00019 0.00029 0.00036
Yb15 0.00030 0.00024 0.00000
Yb16 -0.00067 -0.01087 -0.00257
Sm1 -0.00002 0.00066 0.00023
Sm2 0.00022 -0.00033 -0.00052
Sm3 -0.00559 -0.00306 0.00547
Sm4 0.00054 0.00046 -0.00006
Sm5 -0.00074 0.00063 0.00034
Sm6 -0.00457 -0.00223 0.00504
Sm7 -0.00022 -0.00191 0.00071
Sm8 0.00267 0.00052 -0.00034

Eu13 moved by 0.00110 0.00364 0.01451; energy -541683.673654
Eu1 -0.00101 -0.00021 -0.00158
Eu2 -0.00007 0.00033 0.00035
Eu3 -0.00024 -0.00025 0.00077
Eu4 -0.00009 -0.00047 -0.00005
Eu5 0.00008 0.00033 -0.00011
Eu6 0.00032 -0.00057 -0.00006
Eu7 -0.00019 0.00036 0.00009
Eu8 -0.00010 0.00004 -0.00059
Eu9 0.00124 0.00005 0.00039
Eu10 -0.00038 0.00033 0.00022
Eu11 -0.00063 -0.00029 0.00058
Eu12 -0.00013 0.00016 0.00018
Eu13 -0.00266 -0.00833 -0.03576
Eu14 -0.00040 0.00037 0.00096
Eu15 0.00004 0.00004 -0.00011
Eu16 0.00074 -0.00029 0.00004
Eu17 -0.00074 -0.00045 0.00032
Eu18 0.00010 0.00021 -0.00017
Eu19 -0.00029 -0.00051 -0.00054
Eu20 -0.00037 0.00071 -0.00068
Eu21 0.00028 0.00055 0.00068
Eu22 -0.00018 0.00029 0.00060
Eu23 0.00069 0.00021 0.00003
Eu24 0.00003 0.00043 -0.00038
Eu25 -0.00020 -0.00040 0.00047
Eu26 0.00310 0.00111 0.01066
Eu27 0.00006 -0.00010 -0.00011
Eu28 0.00074 0.00477 0.00047
Eu29 0.00047 0.00040 0.00038
Eu30 -0.00003 -0.00058 -0.00059
Yb1 0.00077 -0.00026 0.00130
Yb2 -0.00013 0.00001 -0.00078
Yb3 -0.00027 0.00054 0.00018
Yb4 0.00016 -0.00060 -0.00067
Yb5 -0.00009 -0.00002 -0.00038
Yb6 0.00020 0.00054 0.00098
Yb7 0.00387 0.00126 0.01305
Yb8 -0.00020 -0.00048 0.00009
Yb9 -0.00012 0.00006 0.00150
Yb10 -0.00040 -0.00017 -0.00104
Yb11 0.00039 0.00001 0.00018
Yb12 0.00010 0.00028 0.00023
Yb13 -0.00010 -0.00022 -0.00003
Yb14 0.00008 0.00038 -0.00008
Yb15 0.00036 -0.00011 0.00005
Yb16 0.00049 0.00494 0.00076
Sm1 -0.00067 0.00074 0.00060
Sm2 0.00050 -0.00026 -0.00029
Sm3 -0.00384 -0.00289 0.00332
Sm4 0.00092 0.00059 0.00049
Sm5 -0.00002 -0.00053 0.00040
Sm6 -0.00349 -0.00186 0.00292
Sm7 0.00023 -0.00054 0.00149
Sm8 0.00116 0.00021 -0.00089

Eu13 moved by -0.00110 -0.00364 -0.01451; energy -541683.673630
Eu1 0.00005 -0.00034 -0.00045
Eu2 -0.00004 0.00061 0.00023
Eu3 -0.00053 -0.00066 0.00070
Eu4 0.00008 -0.00006 -0.00047
Eu5 0.00042 0.00033 -0.00002
Eu6 0.00004 -0.00042 -0.00006
Eu7 -0.00034 0.00024 -0.00015
Eu8 0.00008 -0.00015 0.00120
Eu9 -0.00077 -0.00122 0.00009
Eu10 0.00020 -0.00005 0.00005
Eu11 0.00013 -0.00017 -0.00006
Eu12 -0.00009 -0.00029 -0.00003
Eu13 0.00246 0.00644 0.03565
Eu14 0.00023 -0.00073 -0.00197
Eu15 -0.00008 0.00033 -0.00012
Eu16 -0.00031 -0.00047 -0.00017
Eu17 -0.00052 0.00018 0.00013
Eu18 0.00007 -0.00011 -0.00073
Eu19 0.00033 0.00097 0.00071
Eu20 0.00006 0.00050 -0.00058
Eu21 0.00029 0.00052 0.00052
Eu22 -0.00027 -0.00035 0.00019
Eu23 0.00050 -0.00057 0.00029
Eu24 -0.00026 -0.00014 -0.00022
Eu25 -0.00042 0.00001 0.00070
Eu26 -0.00314 -0.00159 -0.01024
Eu27 -0.00097 -0.00015 -0.00049
Eu28 -0.00037 -0.00477 -0.00062
Eu29 0.00032 0.00031 0.00009
Eu30 0.00001 -0.00097 -0.00039
Yb1 0.00017 0.00107 -0.00173
Yb2 -0.00014 0.00042 -0.00092
Yb3 -0.00001 0.00053 0.00000
Yb4 0.00039 -0.00009 0.00004
Yb5 0.00040 -0.00025 0.00017
Yb6 -0.00013 -0.00009 -0.00024
Yb7 -0.00371 -0.00127 -0.01182
Yb8 -0.00028 -0.00005 -0.00020
Yb9 0.00076 -0.00034 -0.00008
Yb10 0.00004 -0.00010 -0.00094
Yb11 -0.00091 0.00027 0.00000
Yb12 0.00022 0.00031 0.00008
Yb13 -0.00023 -0.00021 0.00007
Yb14 -0.00054 0.00019 0.00096
Yb15 0.00020 0.00028 -0.00058
Yb16 -0.00046 -0.00541 -0.00142
Sm1 0.00053 0.00046 -0.00063
Sm2 -0.00055 -0.00031 -0.00056
Sm3 0.00476 0.00205 -0.00227
Sm4 0.00011 0.00050 0.00003
Sm5 -0.00069 0.00016 0.00054
Sm6 0.00466 0.00238 -0.00263
Sm7 -0.00086 0.00052 -0.00179
Sm8 -0.00083 0.00164 0.00003

Eu14 moved by 0.01500 -0.00004 -0.00004; energy -541683.673652
Eu1 -0.00058 -0.00022 -0.00126
Eu2 0.00002 0.00032 0.00018
Eu3 -0.00050 -0.00042 0.00079
Eu4 -0.00007 -0.00040 -0.00057
Eu5 0.00006 0.00057 -0.00033
Eu6 0.00009 -0.00052 0.00006
Eu7 -0.00027 0.00037 -0.00005
Eu8 0.00021 -0.00037 0.00034
Eu9 -0.00002 -0.00056 0.00045
Eu10 0.00810 -0.00465 0.00193
Eu11 0.00564 0.00317 -0.00481
Eu12 -0.00032 0.00126 0.00023
Eu13 0.00062 -0.00105 -0.00048
Eu14 -0.03357 0.00013 -0.00073
Eu15 -0.00012 -0.00021 0.00007
Eu16 0.00006 -0.00064 0.00015
Eu17 -0.00032 -0.00031 0.00046
Eu18 0.00010 0.00025 -0.00050
Eu19 -0.00007 0.00019 0.00032
Eu20 -0.00012 0.00051 -0.00069
Eu21 0.00071 0.00063 0.00074
Eu22 -0.00015 0.00005 0.00017
Eu23 0.00059 0.00009 -0.00004
Eu24 -0.00034 -0.00016 0.00000
Eu25 -0.00032 -0.00041 0.00050
Eu26 0.00863 -0.00502 0.00150
Eu27 -0.00035 -0.00010 -0.00009
Eu28 0.00006 -0.00013 -0.00022
Eu29 0.00034 0.00055 0.00023
Eu30 -0.00005 -0.00054 -0.00059
Yb1 0.00046 0.00042 0.00005
Yb2 -0.00009 0.00005 -0.00102
Yb3 0.00087 0.00080 0.00288
Yb4 0.00115 -0.00031 -0.00032
Yb5 0.00016 0.00002 -0.00054
Yb6 -0.00009 0.00002 0.00035
Yb7 -0.00001 -0.00001 0.00049
Yb8 -0.00035 -0.00035 -0.00004
Yb9 0.00031 -0.00012 0.00076
Yb10 -0.00060 -0.00002 -0.00144
Yb11 0.00075 0.00067 0.00400
Yb12 0.00049 0.00012 0.00026
Yb13 -0.00024 -0.00042 0.00028
Yb14 -0.00020 0.00031 0.00082
Yb15 0.00036 -0.00001 -0.00026
Yb16 0.00590 0.00332 -0.00544
Sm1 -0.00018 0.00057 -0.00057
Sm2 0.00107 0.00044 0.00033
Sm3 -0.00032 0.00053 0.00077
Sm4 0.00065 0.00083 0.00098
Sm5 0.00080 -0.00050 0.00092
Sm6 0.00084 0.00026 -0.00049
Sm7 -0.00040 0.00036 -0.00022
Sm8 0.00071 0.00054 -0.00047

Eu14 moved by -0.01500 0.00004 0.00004; energy -541683.673676
Eu1 -0.00039 -0.00032 -0.00077
Eu2 -0.00013 0.00064 0.00037
Eu3 -0.00026 -0.00050 0.00069
Eu4 0.00006 -0.00013 0.00005
Eu5 0.00044 0.00008 0.00021
Eu6 0.00026 -0.00047 -0.00019
Eu7 -0.00026 0.00023 0.00000
Eu8 -0.00023 0.00029 0.00024
Eu9 0.00049 -0.00060 0.00005
Eu10 -0.00841 0.00503 -0.00168
Eu11 -0.00620 -0.00367 0.00542
Eu12 0.00008 -0.00144 -0.00010
Eu13 -0.00085 -0.00086 0.00024
Eu14 0.03351 -0.00052 -0.00031
Eu15 0.00008 0.00057 -0.00029
Eu16 0.00037 -0.00012 -0.00028
Eu17 -0.00094 0.00005 -0.00001
Eu18 0.00009 -0.00015 -0.00041
Eu19 0.00011 0.00026 -0.00016
Eu20 -0.00020 0.00070 -0.00057
Eu21 -0.00015 0.00044 0.00045
Eu22 -0.00031 -0.00011 0.00062
Eu23 0.00059 -0.00043 0.00036
Eu24 0.00010 0.00047 -0.00060
Eu25 -0.00029 0.00003 0.00066
Eu26 -0.00857 0.00441 -0.00129
Eu27 -0.00055 -0.00015 -0.00050
Eu28 0.00032 0.00014 0.00005
Eu29 0.00045 0.00015 0.00026
Eu30 0.00004 -0.00100 -0.00038
Yb1 0.00048 0.00039 -0.00048
Yb2 -0.00018 0.00036 -0.00068
Yb3 -0.00118 0.00025 -0.00272
Yb4 -0.00053 -0.00033 -0.00027
Yb5 0.00015 -0.00030 0.00034
Yb6 0.00016 0.00043 0.00040
Yb7 0.00027 0.00004 0.00108
Yb8 -0.00012 -0.00018 -0.00006
Yb9 0.00028 -0.00012 0.00072
Yb10 0.00025 -0.00025 -0.00054
Yb11 -0.00130 -0.00035 -0.00382
Yb12 -0.00018 0.00049 0.00007
Yb13 -0.00009 -0.00001 -0.00024
Yb14 -0.00026 0.00027 0.00004
Yb15 0.00019 0.00018 -0.00027
Yb16 -0.00581 -0.00376 0.00469
Sm1 0.00004 0.00064 0.00055
Sm2 -0.00121 -0.00109 -0.00124
Sm3 0.00128 -0.00131 0.00032
Sm4 0.00039 0.00027 -0.00046
Sm5 -0.00149 0.00009 0.00005
Sm6 0.00031 0.00021 0.00078
Sm7 -0.00025 -0.00036 -0.00010
Sm8 -0.00034 0.00129 -0.00040

Eu14 moved by 0.00415 0.01441 -0.00001; energy -541683.673644
Eu1 -0.00040 -0.00020 -0.00122
Eu2 -0.00008 0.00047 0.00015
Eu3 -0.00019 -0.00028 0.00062
Eu4 -0.00026 -0.00107 -0.00042
Eu5 0.00036 0.00059 -0.00032
Eu6 0.00008 -0.00052 -0.00036
Eu7 -0.00037 0.00062 0.00037
Eu8 -0.00033 0.00203 -0.00134
Eu9 0.00010 -0.00096 0.00044
Eu10 -0.00245 0.00077 -0.00027
Eu11 0.00497 0.00187 -0.00444
Eu12 0.00092 0.01174 0.00247
Eu13 -0.00030 -0.00031 0.00021
Eu14 -0.00911 -0.03434 0.00188
Eu15 -0.00037 -0.00101 0.00003
Eu16 -0.00001 -0.00043 0.00005
Eu17 -0.00087 -0.00011 -0.00002
Eu18 0.00048 0.00000 -0.00061
Eu19 -0.00024 0.00014 -0.00004
Eu20 -0.00031 0.00052 -0.00074
Eu21 0.00059 0.00110 0.00099
Eu22 -0.00003 -0.00007 0.00050
Eu23 0.00092 0.00025 0.00019
Eu24 -0.00089 -0.00113 -0.00025
Eu25 -0.00043 -0.00054 0.00052
Eu26 -0.00228 0.00024 -0.00022
Eu27 -0.00076 -0.00023 -0.00021
Eu28 -0.00001 0.00034 0.00015
Eu29 0.00053 0.00116 0.00029
Eu30 0.00039 -0.00043 -0.00093
Yb1 0.00051 0.00036 -0.00010
Yb2 -0.00015 0.00016 -0.00090
Yb3 0.00052 0.00097 0.00237
Yb4 0.00064 0.00043 -0.00041
Yb5 0.00058 0.00017 -0.00034
Yb6 -0.00008 -0.00039 0.00007
Yb7 0.00009 -0.00004 0.00080
Yb8 -0.00040 -0.00035 0.00006
Yb9 0.00032 -0.00001 0.00075
Yb10 -0.00010 -0.00014 -0.00089
Yb11 0.00059 0.00025 0.00268
Yb12 0.00031 0.00081 0.00005
Yb13 -0.00038 -0.00029 0.00022
Yb14 -0.00017 0.00030 0.00061
Yb15 0.00028 0.00016 -0.00025
Yb16 0.00508 0.00272 -0.00492
Sm1 -0.00023 0.00037 -0.00010
Sm2 0.00076 0.00067 0.00018
Sm3 0.00095 0.01062 0.00317
Sm4 0.00075 0.00065 0.00054
Sm5 -0.00023 0.00185 -0.00050
Sm6 0.00052 0.00007 -0.00013
Sm7 -0.00015 -0.00068 -0.00003
Sm8 0.00040 0.00105 -0.00052

Eu14 moved by -0.00415 -0.01441 0.00001; energy -541683.673659
Eu1 -0.00056 -0.00035 -0.00081
Eu2 -0.00004 0.00048 0.00041
Eu3 -0.00057 -0.00063 0.00086
Eu4 0.00024 0.00053 -0.00010
Eu5 0.00014 0.00007 0.00021
Eu6 0.00027 -0.00046 0.00022
Eu7 -0.00017 -0.00002 -0.00041
Eu8 0.00034 -0.00216 0.00202
Eu9 0.00039 -0.00020 0.00006
Eu10 0.00234 -0.00052 0.00055
Eu11 -0.00548 -0.00233 0.00499
Eu12 -0.00114 -0.01164 -0.00226
Eu13 0.00007 -0.00157 -0.00042
Eu14 0.00901 0.03393 -0.00289
Eu15 0.00032 0.00137 -0.00026
Eu16 0.00045 -0.00033 -0.00017
Eu17 -0.00039 -0.00016 0.00047
Eu18 -0.00030 0.00011 -0.00029
Eu19 0.00028 0.00032 0.00020
Eu20 0.00000 0.00068 -0.00051
Eu21 -0.00003 -0.00005 0.00021
Eu22 -0.00043 0.00000 0.00029
Eu23 0.00027 -0.00059 0.00012
Eu24 0.00066 0.00145 -0.00037
Eu25 -0.00018 0.00015 0.00064
Eu26 0.00211 -0.00074 0.00039
Eu27 -0.00015 -0.00003 -0.00038
Eu28 0.00039 -0.00033 -0.00033
Eu29 0.00026 -0.00046 0.00019
Eu30 -0.00040 -0.00112 -0.00005
Yb1 0.00042 0.00045 -0.00032
Yb2 -0.00012 0.00026 -0.00079
Yb3 -0.00083 0.00008 -0.00222
Yb4 -0.00005 -0.00108 -0.00019
Yb5 -0.00027 -0.00043 0.00014
Yb6 0.00016 0.00085 0.00070
Yb7 0.00017 0.00006 0.00076
Yb8 -0.00007 -0.00018 -0.00016
Yb9 0.00026 -0.00023 0.00072
Yb10 -0.00025 -0.00013 -0.00109
Yb11 -0.00113 0.00006 -0.00247
Yb12 0.00000 -0.00022 0.00026
Yb13 0.00005 -0.00014 -0.00018
Yb14 -0.00029 0.00028 0.00025
Yb15 0.00027 0.00001 -0.00027
Yb16 -0.00499 -0.00320 0.00418
Sm1 0.00009 0.00084 0.00008
Sm2 -0.00087 -0.00126 -0.00107
Sm3 -0.00004 -0.01171 -0.00218
Sm4 0.00029 0.00046 -0.00003
Sm5 -0.00049 -0.00219 0.00139
Sm6 0.00062 0.00040 0.00042
Sm7 -0.00052 0.00070 -0.00027
Sm8 -0.00003 0.00078 -0.00036

Eu14 moved by 0.00110 0.00364 0.01451; energy -541683.673651
Eu1 -0.00061 -0.00029 -0.00114
Eu2 -0.00023 0.00043 -0.00001
Eu3 -0.00029 -0.00040 0.00057
Eu4 -0.00019 -0.00060 -0.00084
Eu5 0.00020 0.00020 0.00005
Eu6 0.00036 -0.00078 0.00018
Eu7 -0.00036 0.00051 0.00019
Eu8 0.00029 -0.00138 0.00149
Eu9 0.00057 -0.00067 0.00018
Eu10 0.00100 -0.00062 -0.00032
Eu11 -0.00403 -0.00242 0.00315
Eu12 0.00019 0.00515 0.00036
Eu13 -0.00079 -0.00048 0.00137
Eu14 -0.00273 -0.00636 -0.03423
Eu15 -0.00015 -0.00012 -0.00012
Eu16 0.00039 -0.00025 -0.00125
Eu17 -0.00038 -0.00028 0.00017
Eu18 -0.00025 0.00011 -0.00086
Eu19 0.00016 -0.00005 0.00020
Eu20 -0.00013 0.00045 -0.00042
Eu21 0.00063 0.00064 0.00059
Eu22 -0.00034 0.00017 0.00032
Eu23 0.00037 -0.00009 0.00036
Eu24 0.00003 -0.00010 -0.00014
Eu25 -0.00029 -0.00025 0.00044
Eu26 0.00083 -0.00085 -0.00013
Eu27 -0.00017 -0.00022 -0.00042
Eu28 0.00027 0.00034 0.00006
Eu29 0.00045 0.00077 0.00004
Eu30 -0.00012 -0.00106 -0.00035
Yb1 0.00068 0.00058 -0.00102
Yb2 -0.00026 0.00032 -0.00093
Yb3 0.00273 0.00186 0.01064
Yb4 0.00045 -0.00013 0.00038
Yb5 0.00020 -0.00002 -0.00012
Yb6 -0.00010 -0.00035 -0.00006
Yb7 -0.00002 0.00014 0.00086
Yb8 -0.00009 -0.00012 -0.00019
Yb9 0.00023 -0.00003 0.00078
Yb10 -0.00045 -0.00006 -0.00137
Yb11 0.00344 0.00149 0.01280
Yb12 0.00055 0.00014 0.00047
Yb13 -0.00014 -0.00009 -0.00008
Yb14 0.00009 0.00033 0.00065
Yb15 0.00041 0.00004 -0.00025
Yb16 -0.00329 -0.00263 0.00304
Sm1 -0.00043 0.00046 0.00017
Sm2 0.00031 0.00002 0.00085
Sm3 0.00039 0.00464 0.00134
Sm4 0.00102 0.00050 0.00066
Sm5 -0.00026 -0.00011 0.00201
Sm6 0.00009 0.00030 0.00033
Sm7 -0.00035 -0.00003 0.00003
Sm8 0.00015 0.00111 -0.00057

Eu14 moved by -0.00110 -0.00364 -0.01451; energy -541683.673667
Eu1 -0.00035 -0.00026 -0.00089
Eu2 0.00011 0.00052 0.00057
Eu3 -0.00047 -0.00052 0.00092
Eu4 0.00017 0.00007 0.00031
Eu5 0.00029 0.00045 -0.00015
Eu6 -0.00001 -0.00020 -0.00032
Eu7 -0.00017 0.00009 -0.00025
Eu8 -0.00031 0.00129 -0.00090
Eu9 -0.00010 -0.00049 0.00033
Eu10 -0.00111 0.00087 0.00057
Eu11 0.00353 0.00194 -0.00263
Eu12 -0.00040 -0.00527 -0.00021
Eu13 0.00061 -0.00146 -0.00165
Eu14 0.00262 0.00596 0.03323
Eu15 0.00011 0.00051 -0.00010
Eu16 0.00005 -0.00052 0.00111
Eu17 -0.00087 0.00002 0.00029
Eu18 0.00043 0.00000 -0.00005
Eu19 -0.00012 0.00051 -0.00003
Eu20 -0.00018 0.00075 -0.00084
Eu21 -0.00007 0.00042 0.00061
Eu22 -0.00012 -0.00024 0.00047
Eu23 0.00082 -0.00025 -0.00004
Eu24 -0.00027 0.00040 -0.00047
Eu25 -0.00033 -0.00013 0.00072
Eu26 -0.00100 0.00036 0.00032
Eu27 -0.00074 -0.00004 -0.00018
Eu28 0.00012 -0.00034 -0.00023
Eu29 0.00033 -0.00007 0.00045
Eu30 0.00010 -0.00047 -0.00063
Yb1 0.00024 0.00022 0.00062
Yb2 -0.00001 0.00010 -0.00077
Yb3 -0.00291 -0.00076 -0.01018
Yb4 0.00010 -0.00053 -0.00099
Yb5 0.00012 -0.00025 -0.00009
Yb6 0.00019 0.00082 0.00084
Yb7 0.00028 -0.00012 0.00070
Yb8 -0.00038 -0.00041 0.00009
Yb9 0.00034 -0.00021 0.00069
Yb10 0.00011 -0.00022 -0.00061
Yb11 -0.00413 -0.00122 -0.01296
Yb12 -0.00027 0.00048 -0.00012
Yb13 -0.00019 -0.00034 0.00012
Yb14 -0.00055 0.00025 0.00021
Yb15 0.00014 0.00012 -0.00027
Yb16 0.00332 0.00215 -0.00369
Sm1 0.00029 0.00074 -0.00019
Sm2 -0.00038 -0.00062 -0.00171
Sm3 0.00053 -0.00549 -0.00028
Sm4 0.00001 0.00060 -0.00015
Sm5 -0.00045 -0.00025 -0.00107
Sm6 0.00106 0.00016 -0.00004
Sm7 -0.00030 0.00004 -0.00033
Sm8 0.00022 0.00072 -0.00030

Eu15 moved by 0.01500 -0.00004 -0.00004; energy -541683.673639
Eu1 -0.00037 -0.00033 -0.00111
Eu2 0.00003 0.00045 0.00032
Eu3 -0.00048 -0.00034 0.00076
Eu4 -0.00004 -0.00037 -0.00019
Eu5 0.00005 0.00047 -0.00029
Eu6 0.00028 -0.00035 0.00045
Eu7 -0.00016 0.00028 -0.00035
Eu8 0.00005 -0.00029 0.00006
Eu9 -0.00018 -0.00049 0.00018
Eu10 0.00027 0.00046 -0.00035
Eu11 -0.00021 -0.00024 0.00050
Eu12 0.00452 0.00320 -0.00427
Eu13 -0.00028 -0.00148 0.00009
Eu14 -0.00016 -0.00051 -0.00057
Eu15 -0.03492 0.00104 -0.00139
Eu16 0.00021 -0.00050 0.00005
Eu17 -0.00082 -0.00027 0.00047
Eu18 0.00015 0.00003 -0.00062
Eu19 0.00004 0.00019 0.00018
Eu20 -0.00058 0.00077 -0.00122
Eu21 0.00985 -0.00538 0.00258
Eu22 -0.00005 -0.00008 0.00006
Eu23 0.00976 -0.00544 0.00204
Eu24 0.00091 -0.00061 -0.00143
Eu25 -0.00082 -0.00035 0.00099
Eu26 -0.00011 0.00010 0.00004
Eu27 -0.00039 -0.00021 -0.00007
Eu28 0.00592 0.00318 -0.00505
Eu29 0.00164 0.00060 0.00411
Eu30 0.00047 -0.00033 0.00326
Yb1 0.00023 0.00025 -0.00030
Yb2 -0.00039 0.00037 -0.00110
Yb3 -0.00007 0.00071 0.00004
Yb4 0.00097 -0.00032 -0.00035
Yb5 0.00045 -0.00039 -0.00014
Yb6 0.00066 0.00022 0.00027
Yb7 0.00015 0.00007 0.00062
Yb8 0.00039 -0.00028 0.00029
Yb9 0.00017 -0.00021 0.00097
Yb10 0.00010 -0.00014 -0.00100
Yb11 -0.00022 0.00039 0.00006
Yb12 -0.00006 0.00024 0.00028
Yb13 -0.00006 -0.00014 0.00000
Yb14 -0.00028 0.00024 0.00046
Yb15 0.00034 0.00009 0.00008
Yb16 0.00009 0.00102 -0.00012
Sm1 -0.00007 0.00056 -0.00010
Sm2 -0.00002 0.00026 -0.00020
Sm3 -0.00027 0.00084 0.00079
Sm4 0.00077 0.00020 0.00041
Sm5 0.00121 0.00040 0.00064
Sm6 0.00053 0.00008 0.00006
Sm7 0.00081 0.00089 -0.00013
Sm8 0.00004 0.00134 -0.00083

Eu15 moved by -0.01500 0.00004 0.00004; energy -541683.673669
Eu1 -0.00060 -0.00021 -0.00093
Eu2 -0.00014 0.00049 0.00025
Eu3 -0.00029 -0.00057 0.00073
Eu4 0.00003 -0.00016 -0.00035
Eu5 0.00045 0.00019 0.00016
Eu6 0.00007 -0.00063 -0.00058
Eu7 -0.00036 0.00033 0.00030
Eu8 -0.00005 0.00018 0.00058
Eu9 0.00067 -0.00067 0.00032
Eu10 -0.00043 -0.00018 0.00061
Eu11 -0.00029 -0.00022 0.00004
Eu12 -0.00478 -0.00337 0.00451
Eu13 0.00008 -0.00044 -0.00033
Eu14 0.00004 0.00013 -0.00048
Eu15 0.03491 -0.00067 0.00119
Eu16 0.00022 -0.00026 -0.00017
Eu17 -0.00045 0.00001 -0.00001
Eu18 0.00004 0.00007 -0.00029
Eu19 -0.00001 0.00024 -0.00002
Eu20 0.00027 0.00042 -0.00003
Eu21 -0.00947 0.00661 -0.00143
Eu22 -0.00040 0.00001 0.00073
Eu23 -0.00842 0.00497 -0.00168
Eu24 -0.00116 0.00090 0.00084
Eu25 0.00021 -0.00003 0.00017
Eu26 -0.00002 -0.00060 0.00014
Eu27 -0.00053 -0.00004 -0.00052
Eu28 -0.00549 -0.00312 0.00480
Eu29 -0.00089 0.00009 -0.00363
Eu30 -0.00045 -0.00120 -0.00423
Yb1 0.00071 0.00055 -0.00013
Yb2 0.00012 0.00005 -0.00059
Yb3 -0.00022 0.00035 0.00013
Yb4 -0.00044 -0.00035 -0.00027
Yb5 -0.00014 0.00012 -0.00006
Yb6 -0.00058 0.00021 0.00049
Yb7 0.00011 -0.00005 0.00094
Yb8 -0.00085 -0.00027 -0.00041
Yb9 0.00041 -0.00002 0.00051
Yb10 -0.00045 -0.00012 -0.00097
Yb11 -0.00035 -0.00008 0.00012
Yb12 0.00037 0.00036 0.00003
Yb13 -0.00026 -0.00029 0.00004
Yb14 -0.00018 0.00034 0.00040
Yb15 0.00022 0.00008 -0.00060
Yb16 -0.00006 -0.00147 -0.00051
Sm1 -0.00007 0.00065 0.00007
Sm2 -0.00004 -0.00086 -0.00064
Sm3 0.00117 -0.00167 0.00025
Sm4 0.00027 0.00091 0.00011
Sm5 -0.00202 -0.00086 0.00026
Sm6 0.00061 0.00040 0.00023
Sm7 -0.00138 -0.00081 -0.00015
Sm8 0.00033 0.00049 -0.00004

Eu15 moved by 0.00415 0.01441 -0.00001; energy -541683.673646
Eu1 -0.00042 -0.00029 -0.00093
Eu2 0.00000 0.00065 0.00035
Eu3 -0.00027 -0.00047 0.00067
Eu4 -0.00015 -0.00045 -0.00027
Eu5 0.00035 0.00056 -0.00009
Eu6 0.00030 -0.00058 0.00025
Eu7 -0.00029 0.00019 -0.00022
Eu8 -0.00035 -0.00058 -0.00033
Eu9 0.00034 -0.00115 0.00021
Eu10 0.00031 0.00037 -0.00003
Eu11 -0.00034 0.00007 0.00044
Eu12 0.00428 0.00261 -0.00384
Eu13 -0.00048 -0.00195 0.00003
Eu14 -0.00047 -0.00136 -0.00056
Eu15 -0.00892 -0.03372 -0.00162
Eu16 0.00004 -0.00056 -0.00035
Eu17 -0.00077 -0.00030 0.00041
Eu18 0.00007 -0.00010 -0.00050
Eu19 0.00007 0.00016 0.00041
Eu20 -0.00009 0.00064 -0.00059
Eu21 -0.00235 0.00105 -0.00007
Eu22 -0.00029 -0.00008 0.00027
Eu23 -0.00171 0.00032 -0.00016
Eu24 -0.00040 0.00094 0.00053
Eu25 -0.00017 -0.00050 0.00069
Eu26 0.00002 0.00039 0.00013
Eu27 -0.00039 0.00000 -0.00034
Eu28 0.00466 0.00248 -0.00422
Eu29 0.00093 0.00039 0.00278
Eu30 0.00067 -0.00073 0.00230
Yb1 0.00025 -0.00010 -0.00064
Yb2 -0.00023 0.00015 -0.00090
Yb3 0.00007 0.00072 -0.00005
Yb4 0.00052 0.00021 -0.00019
Yb5 0.00025 -0.00007 -0.00012
Yb6 0.00031 0.00035 0.00067
Yb7 0.00023 0.00018 0.00060
Yb8 0.00026 0.00043 -0.00037
Yb9 -0.00001 -0.00023 0.00094
Yb10 -0.00013 -0.00014 -0.00099
Yb11 -0.00010 0.00113 0.00018
Yb12 0.00002 0.00026 0.00022
Yb13 -0.00014 -0.00010 0.00004
Yb14 -0.00028 0.00026 0.00026
Yb15 0.00031 0.00017 0.00011
Yb16 0.00155 0.01162 0.00224
Sm1 -0.00002 0.00052 -0.00006
Sm2 0.00008 -0.00072 -0.00062
Sm3 0.00092 0.01258 0.00268
Sm4 0.00048 0.00060 0.00044
Sm5 0.00013 0.00155 0.00065
Sm6 0.00047 0.00065 0.00034
Sm7 0.00026 0.00059 -0.00017
Sm8 0.00076 0.00126 -0.00071

Eu15 moved by -0.00415 -0.01441 0.00001; energy -541683.673661
Eu1 -0.00055 -0.00026 -0.00109
Eu2 -0.00011 0.00031 0.00022
Eu3 -0.00048 -0.00046 0.00081
Eu4 0.00012 -0.00010 -0.00027
Eu5 0.00014 0.00010 -0.00003
Eu6 0.00006 -0.00040 -0.00038
Eu7 -0.00023 0.00040 0.00017
Eu8 0.00033 0.00046 0.00094
Eu9 0.00014 -0.00001 0.00030
Eu10 -0.00048 -0.00007 0.00030
Eu11 -0.00015 -0.00054 0.00009
Eu12 -0.00454 -0.00276 0.00405
Eu13 0.00026 0.00002 -0.00026
Eu14 0.00035 0.00098 -0.00050
Eu15 0.00895 0.03408 0.00144
Eu16 0.00040 -0.00019 0.00021
Eu17 -0.00049 0.00004 0.00004
Eu18 0.00012 0.00022 -0.00041
Eu19 -0.00004 0.00030 -0.00023
Eu20 -0.00023 0.00057 -0.00068
Eu21 0.00291 0.00000 0.00127
Eu22 -0.00016 0.00002 0.00053
Eu23 0.00286 -0.00064 0.00048
Eu24 0.00016 -0.00065 -0.00115
Eu25 -0.00045 0.00012 0.00046
Eu26 -0.00014 -0.00090 0.00006
Eu27 -0.00052 -0.00024 -0.00026
Eu28 -0.00425 -0.00247 0.00401
Eu29 -0.00017 0.00029 -0.00233
Eu30 -0.00065 -0.00080 -0.00325
Yb1 0.00069 0.00092 0.00022
Yb2 -0.00002 0.00026 -0.00080
Yb3 -0.00036 0.00034 0.00022
Yb4 0.00003 -0.00092 -0.00040
Yb5 0.00007 -0.00020 -0.00008
Yb6 -0.00023 0.00014 0.00006
Yb7 0.00002 -0.00015 0.00096
Yb8 -0.00073 -0.00096 0.00028
Yb9 0.00059 0.00000 0.00054
Yb10 -0.00022 -0.00012 -0.00099
Yb11 -0.00047 -0.00082 -0.00001
Yb12 0.00030 0.00034 0.00009
Yb13 -0.00019 -0.00033 0.00000
Yb14 -0.00017 0.00032 0.00059
Yb15 0.00024 0.00001 -0.00064
Yb16 -0.00155 -0.01243 -0.00297
Sm1 -0.00013 0.00066 0.00005
Sm2 -0.00011 0.00012 -0.00023
Sm3 0.00001 -0.01307 -0.00156
Sm4 0.00056 0.00051 0.00008
Sm5 -0.00088 -0.00196 0.00027
Sm6 0.00069 -0.00017 -0.00005
Sm7 -0.00084 -0.00055 -0.00011
Sm8 -0.00039 0.00057 -0.00017

Eu15 moved by 0.00110 0.00364 0.01451; energy -541683.673630
Eu1 -0.00051 -0.00025 -0.00084
Eu2 -0.00005 0.00061 0.00076
Eu3 -0.00014 -0.00076 0.00066
Eu4 -0.00001 -0.00025 -0.00056
Eu5 0.00005 0.00050 0.00029
Eu6 0.00057 -0.00045 0.00013
Eu7 -0.00064 0.00018 0.00013
Eu8 -0.00058 -0.00035 -0.00044
Eu9 0.00006 -0.00081 0.00031
Eu10 -0.00021 0.00006 0.00017
Eu11 -0.00025 -0.00010 0.00033
Eu12 -0.00307 -0.00194 0.00255
Eu13 -0.00015 -0.00123 -0.00008
Eu14 0.00001 -0.00040 -0.00057
Eu15 -0.00371 -0.00955 -0.03420
Eu16 0.00029 -0.00083 0.00015
Eu17 -0.00031 -0.00033 0.00006
Eu18 0.00007 0.00005 -0.00042
Eu19 0.00012 0.00047 -0.00004
Eu20 -0.00060 0.00072 -0.00101
Eu21 0.00133 -0.00052 -0.00009
Eu22 -0.00050 -0.00004 0.00071
Eu23 0.00135 -0.00079 0.00032
Eu24 -0.00094 0.00100 0.00144
Eu25 0.00011 -0.00031 0.00044
Eu26 -0.00002 -0.00003 -0.00001
Eu27 -0.00017 -0.00034 -0.00033
Eu28 -0.00342 -0.00190 0.00247
Eu29 0.00412 0.00176 0.01117
Eu30 0.00384 0.00115 0.01095
Yb1 0.00036 -0.00019 -0.00064
Yb2 -0.00039 0.00042 -0.00107
Yb3 -0.00019 0.00051 0.00013
Yb4 0.00035 -0.00019 0.00035
Yb5 0.00013 -0.00015 -0.00010
Yb6 -0.00013 0.00048 0.00073
Yb7 0.00004 -0.00015 0.00083
Yb8 0.00020 -0.00027 0.00010
Yb9 0.00044 0.00002 0.00066
Yb10 -0.00034 -0.00003 -0.00091
Yb11 -0.00021 0.00041 0.00006
Yb12 0.00022 0.00039 0.00004
Yb13 -0.00010 -0.00013 0.00005
Yb14 -0.00025 0.00014 0.00053
Yb15 0.00050 0.00003 -0.00006
Yb16 0.00075 0.00499 0.00088
Sm1 -0.00016 0.00078 -0.00002
Sm2 0.00012 -0.00030 -0.00049
Sm3 0.00100 0.00528 0.00145
Sm4 0.00099 0.00036 0.00040
Sm5 -0.00024 0.00042 0.00204
Sm6 0.00031 0.00059 0.00014
Sm7 -0.00002 0.00017 0.00072
Sm8 0.00004 0.00099 -0.00037

Eu15 moved by -0.00110 -0.00364 -0.01451; energy -541683.673668
Eu1 -0.00046 -0.00029 -0.00119
Eu2 -0.00006 0.00035 -0.00019
Eu3 -0.00062 -0.00016 0.00083
Eu4 -0.00001 -0.00028 0.00002
Eu5 0.00045 0.00016 -0.00041
Eu6 -0.00021 -0.00053 -0.00027
Eu7 0.00012 0.00042 -0.00017
Eu8 0.00056 0.00023 0.00106
Eu9 0.00042 -0.00036 0.00019
Eu10 0.00004 0.00022 0.00010
Eu11 -0.00024 -0.00037 0.00019
Eu12 0.00285 0.00179 -0.00238
Eu13 -0.00006 -0.00069 -0.00017
Eu14 -0.00014 0.00001 -0.00048
Eu15 0.00369 0.00993 0.03406
Eu16 0.00015 0.00008 -0.00029
Eu17 -0.00095 0.00007 0.00039
Eu18 0.00011 0.00006 -0.00049
Eu19 -0.00009 -0.00002 0.00021
Eu20 0.00028 0.00048 -0.00025
Eu21 -0.00076 0.00158 0.00129
Eu22 0.00004 -0.00002 0.00008
Eu23 -0.00021 0.00046 0.00001
Eu24 0.00066 -0.00066 -0.00200
Eu25 -0.00073 -0.00007 0.00072
Eu26 -0.00010 -0.00047 0.00019
Eu27 -0.00075 0.00009 -0.00027
Eu28 0.00381 0.00193 -0.00264
Eu29 -0.00324 -0.00104 -0.01045
Eu30 -0.00393 -0.00272 -0.01217
Yb1 0.00057 0.00101 0.00022
Yb2 0.00012 0.00000 -0.00063
Yb3 -0.00010 0.00055 0.00004
Yb4 0.00019 -0.00050 -0.00095
Yb5 0.00018 -0.00012 -0.00009
Yb6 0.00021 -0.00002 0.00001
Yb7 0.00022 0.00017 0.00073
Yb8 -0.00064 -0.00030 -0.00025
Yb9 0.00014 -0.00025 0.00081
Yb10 -0.00001 -0.00023 -0.00108
Yb11 -0.00036 -0.00011 0.00011
Yb12 0.00010 0.00020 0.00028
Yb13 -0.00022 -0.00031 -0.00002
Yb14 -0.00021 0.00044 0.00032
Yb15 0.00005 0.00014 -0.00047
Yb16 -0.00074 -0.00553 -0.00151
Sm1 0.00001 0.00041 0.00000
Sm2 -0.00018 -0.00029 -0.00036
Sm3 -0.00007 -0.00606 -0.00040
Sm4 0.00006 0.00074 0.00012
Sm5 -0.00047 -0.00082 -0.00111
Sm6 0.00084 -0.00012 0.00016
Sm7 -0.00061 -0.00014 -0.00103
Sm8 0.00032 0.00083 -0.00050

Eu16 moved by 0.01500 -0.00004 -0.00004; energy -541683.673662
Eu1 -0.00075 0.00125 -0.00054
Eu2 -0.00021 0.00036 0.00011
Eu3 -0.00082 -0.00019 0.00063
Eu4 0.00003 -0.00088 -0.00023
Eu5 -0.00058 0.00135 0.00001
Eu6 0.00015 -0.00070 0.00014
Eu7 -0.00038 0.00053 -0.00006
Eu8 0.00045 0.00040 0.00014
Eu9 0.00048 -0.00061 0.00030
Eu10 -0.00012 0.00007 0.00019
Eu11 0.00004 0.00037 0.00293
Eu12 -0.00016 0.00012 0.00000
Eu13 -0.00025 -0.00087 0.00041
Eu14 -0.00022 -0.00039 -0.00030
Eu15 -0.00002 -0.00001 0.00001
Eu16 -0.03275 -0.00124 0.00157
Eu17 -0.00079 -0.00037 0.00047
Eu18 -0.00029 0.00029 -0.00019
Eu19 0.00751 -0.00380 0.00145
Eu20 0.00498 0.00420 -0.00570
Eu21 0.00041 0.00069 0.00105
Eu22 0.00021 0.00020 0.00039
Eu23 0.00059 -0.00010 -0.00001
Eu24 -0.00028 -0.00007 -0.00049
Eu25 -0.00024 -0.00028 0.00053
Eu26 -0.00003 -0.00049 -0.00016
Eu27 -0.00087 0.00016 -0.00081
Eu28 -0.00011 0.00024 -0.00018
Eu29 0.00045 0.00023 0.00047
Eu30 0.00043 -0.00077 -0.00041
Yb1 0.00038 0.00081 -0.00023
Yb2 0.00015 -0.00014 -0.00057
Yb3 0.00648 0.00430 -0.00545
Yb4 0.00006 -0.00045 -0.00008
Yb5 0.00022 -0.00007 0.00019
Yb6 0.00135 0.00081 0.00325
Yb7 0.00025 -0.00005 0.00054
Yb8 -0.00026 -0.00032 0.00016
Yb9 0.00011 -0.00023 0.00107
Yb10 -0.00014 -0.00020 -0.00095
Yb11 -0.00043 0.00010 -0.00005
Yb12 0.00056 -0.00039 0.00075
Yb13 0.00146 0.00025 0.00020
Yb14 -0.00036 0.00086 0.00024
Yb15 0.00033 0.00006 -0.00044
Yb16 -0.00012 -0.00024 -0.00034
Sm1 0.01063 -0.00522 0.00146
Sm2 -0.00019 -0.00047 -0.00048
Sm3 0.00036 -0.00045 0.00035
Sm4 0.00119 0.00065 -0.00072
Sm5 -0.00016 -0.00009 0.00031
Sm6 0.00104 -0.00005 -0.00003
Sm7 -0.00008 -0.00005 -0.00014
Sm8 0.00032 0.00078 -0.00090

Eu16 moved by -0.01500 0.00004 0.00004; energy -541683.673675
Eu1 -0.00026 -0.00185 -0.00151
Eu2 0.00009 0.00061 0.00046
Eu3 0.00006 -0.00074 0.00085
Eu4 -0.00006 0.00034 -0.00029
Eu5 0.00111 -0.00068 -0.00012
Eu6 0.00021 -0.00026 -0.00027
Eu7 -0.00014 0.00007 0.00000
Eu8 -0.00046 -0.00051 0.00051
Eu9 0.00001 -0.00056 0.00019
Eu10 -0.00004 0.00021 0.00007
Eu11 -0.00051 -0.00081 -0.00238
Eu12 -0.00006 -0.00025 0.00016
Eu13 0.00005 -0.00103 -0.00066
Eu14 0.00008 0.00001 -0.00076
Eu15 -0.00002 0.00037 -0.00023
Eu16 0.03311 0.00046 -0.00170
Eu17 -0.00047 0.00010 -0.00003
Eu18 0.00046 -0.00019 -0.00071
Eu19 -0.00732 0.00415 -0.00127
Eu20 -0.00534 -0.00304 0.00451
Eu21 0.00014 0.00037 0.00015
Eu22 -0.00067 -0.00026 0.00041
Eu23 0.00059 -0.00024 0.00032
Eu24 0.00004 0.00036 -0.00011
Eu25 -0.00037 -0.00010 0.00063
Eu26 -0.00007 -0.00003 0.00034
Eu27 -0.00003 -0.00041 0.00023
Eu28 0.00048 -0.00023 0.00001
Eu29 0.00034 0.00046 0.00001
Eu30 -0.00044 -0.00075 -0.00060
Yb1 0.00056 -0.00001 -0.00020
Yb2 -0.00041 0.00057 -0.00112
Yb3 -0.00667 -0.00317 0.00549
Yb4 0.00049 -0.00023 -0.00055
Yb5 0.00009 -0.00020 -0.00039
Yb6 -0.00129 -0.00037 -0.00249
Yb7 0.00008 0.00011 0.00105
Yb8 -0.00021 -0.00022 -0.00025
Yb9 0.00048 0.00000 0.00040
Yb10 -0.00021 -0.00007 -0.00103
Yb11 -0.00014 0.00020 0.00023
Yb12 -0.00022 0.00095 -0.00042
Yb13 -0.00187 -0.00073 -0.00020
Yb14 -0.00010 -0.00029 0.00062
Yb15 0.00023 0.00011 -0.00009
Yb16 0.00013 -0.00025 -0.00031
Sm1 -0.01101 0.00657 -0.00151
Sm2 0.00013 -0.00011 -0.00038
Sm3 0.00055 -0.00036 0.00070
Sm4 -0.00015 0.00047 0.00128
Sm5 -0.00055 -0.00029 0.00063
Sm6 0.00012 0.00052 0.00031
Sm7 -0.00056 0.00006 -0.00014
Sm8 0.00005 0.00105 0.00002

Eu16 moved by 0.00415 0.01441 -0.00001; energy -541683.673687
Eu1 0.00144 0.01197 0.00215
Eu2 -0.00012 0.00003 0.00006
Eu3 -0.00034 -0.00119 0.00081
Eu4 -0.00075 -0.00125 0.00001
Eu5 0.00099 0.00880 0.00142
Eu6 -0.00003 -0.00122 -0.00004
Eu7 0.00013 0.00104 -0.00025
Eu8 0.00032 0.00067 0.00068
Eu9 0.00038 -0.00043 0.00011
Eu10 -0.00015 -0.00009 0.00008
Eu11 0.00056 -0.00006 0.00271
Eu12 0.00007 0.00001 0.00019
Eu13 0.00002 -0.00110 0.00015
Eu14 -0.00036 -0.00023 -0.00032
Eu15 -0.00013 -0.00002 -0.00049
Eu16 -0.00981 -0.03189 0.00035
Eu17 -0.00076 -0.00017 0.00024
Eu18 -0.00026 -0.00015 -0.00037
Eu19 -0.00216 0.00088 -0.00035
Eu20 0.00499 0.00330 -0.00495
Eu21 0.00044 0.00058 0.00114
Eu22 0.00000 0.00029 0.00035
Eu23 0.00057 -0.00014 0.00036
Eu24 -0.00028 -0.00030 -0.00008
Eu25 -0.00031 -0.00040 0.00061
Eu26 -0.00016 -0.00042 0.00003
Eu27 -0.00022 0.00007 -0.00031
Eu28 0.00031 0.00012 0.00000
Eu29 0.00036 0.00056 0.00038
Eu30 0.00017 -0.00062 -0.00030
Yb1 0.00059 0.00089 0.00004
Yb2 -0.00006 0.00030 -0.00097
Yb3 0.00498 0.00311 -0.00423
Yb4 0.00007 -0.00046 -0.00031
Yb5 0.00017 -0.00015 0.00004
Yb6 0.00074 0.00058 0.00186
Yb7 -0.00049 0.00051 0.00064
Yb8 -0.00037 -0.00044 -0.00007
Yb9 0.00043 -0.00005 0.00082
Yb10 -0.00009 0.00019 -0.00086
Yb11 -0.00062 -0.00018 -0.00023
Yb12 -0.00019 0.00277 -0.00130
Yb13 0.00100 0.00076 0.00003
Yb14 0.00022 0.00063 0.00042
Yb15 0.00014 0.00014 -0.00031
Yb16 -0.00007 -0.00014 -0.00023
Sm1 -0.00237 0.00080 -0.00013
Sm2 -0.00015 -0.00034 -0.00005
Sm3 0.00030 -0.00040 0.00032
Sm4 0.00056 0.00156 0.00045
Sm5 -0.00003 0.00013 0.00020
Sm6 0.00042 0.00028 0.00028
Sm7 -0.00024 0.00018 -0.00031
Sm8 0.00024 0.00054 -0.00061

Eu16 moved by -0.00415 -0.01441 0.00001; energy -541683.673650
Eu1 -0.00238 -0.01227 -0.00409
Eu2 0.00001 0.00095 0.00050
Eu3 -0.00041 0.00025 0.00068
Eu4 0.00071 0.00070 -0.00053
Eu5 -0.00051 -0.00833 -0.00158
Eu6 0.00039 0.00026 -0.00008
Eu7 -0.00066 -0.00044 0.00019
Eu8 -0.00034 -0.00076 -0.00003
Eu9 0.00010 -0.00074 0.00039
Eu10 -0.00002 0.00038 0.00018
Eu11 -0.00104 -0.00041 -0.00217
Eu12 -0.00029 -0.00015 -0.00004
Eu13 -0.00023 -0.00081 -0.00038
Eu14 0.00022 -0.00016 -0.00075
Eu15 0.00009 0.00039 0.00027
Eu16 0.01023 0.03102 -0.00046
Eu17 -0.00050 -0.00010 0.00021
Eu18 0.00044 0.00026 -0.00054
Eu19 0.00216 -0.00043 0.00049
Eu20 -0.00535 -0.00211 0.00373
Eu21 0.00011 0.00048 0.00007
Eu22 -0.00046 -0.00036 0.00044
Eu23 0.00063 -0.00020 -0.00004
Eu24 0.00005 0.00061 -0.00052
Eu25 -0.00030 0.00002 0.00055
Eu26 0.00006 -0.00011 0.00015
Eu27 -0.00069 -0.00033 -0.00027
Eu28 0.00006 -0.00012 -0.00016
Eu29 0.00043 0.00013 0.00009
Eu30 -0.00016 -0.00093 -0.00067
Yb1 0.00034 -0.00009 -0.00047
Yb2 -0.00019 0.00012 -0.00072
Yb3 -0.00520 -0.00205 0.00433
Yb4 0.00048 -0.00021 -0.00032
Yb5 0.00015 -0.00012 -0.00024
Yb6 -0.00068 -0.00013 -0.00115
Yb7 0.00078 -0.00046 0.00095
Yb8 -0.00010 -0.00010 -0.00003
Yb9 0.00016 -0.00019 0.00067
Yb10 -0.00026 -0.00046 -0.00112
Yb11 0.00005 0.00048 0.00040
Yb12 0.00048 -0.00213 0.00156
Yb13 -0.00136 -0.00121 -0.00001
Yb14 -0.00068 -0.00005 0.00044
Yb15 0.00042 0.00004 -0.00022
Yb16 0.00008 -0.00035 -0.00042
Sm1 0.00224 0.00038 0.00013
Sm2 0.00010 -0.00025 -0.00081
Sm3 0.00062 -0.00041 0.00073
Sm4 0.00049 -0.00046 0.00007
Sm5 -0.00067 -0.00050 0.00076
Sm6 0.00074 0.00018 0.00001
Sm7 -0.00040 -0.00018 0.00002
Sm8 0.00013 0.00129 -0.00027

Eu16 moved by 0.00110 0.00364 0.01451; energy -541683.673681
Eu1 0.00076 0.00631 0.00019
Eu2 0.00009 0.00017 0.00034
Eu3 -0.00050 -0.00055 0.00100
Eu4 0.00023 -0.00027 -0.00023
Eu5 0.00039 0.00439 0.00014
Eu6 0.00023 -0.00072 0.00004
Eu7 -0.00023 0.00063 -0.00044
Eu8 0.00011 -0.00025 0.00078
Eu9 0.00026 -0.00055 0.00052
Eu10 -0.00002 -0.00024 0.00043
Eu11 0.00250 0.00118 0.01049
Eu12 -0.00002 -0.00005 0.00013
Eu13 0.00024 -0.00085 0.00000
Eu14 0.00007 -0.00015 -0.00168
Eu15 0.00006 -0.00018 0.00009
Eu16 -0.00092 -0.00841 -0.03009
Eu17 -0.00040 -0.00005 0.00013
Eu18 0.00060 0.00018 -0.00058
Eu19 0.00061 -0.00038 -0.00011
Eu20 -0.00390 -0.00214 0.00277
Eu21 0.00061 0.00075 -0.00033
Eu22 -0.00046 -0.00009 0.00040
Eu23 0.00034 0.00003 0.00018
Eu24 -0.00052 -0.00011 -0.00073
Eu25 -0.00028 -0.00010 0.00047
Eu26 -0.00026 -0.00034 0.00035
Eu27 -0.00119 0.00007 -0.00053
Eu28 -0.00028 0.00018 -0.00039
Eu29 0.00042 0.00050 0.00047
Eu30 0.00000 -0.00012 -0.00005
Yb1 0.00051 0.00058 -0.00017
Yb2 -0.00004 0.00015 -0.00094
Yb3 -0.00390 -0.00153 0.00332
Yb4 0.00039 -0.00023 -0.00035
Yb5 0.00049 -0.00003 -0.00014
Yb6 0.00311 0.00129 0.01036
Yb7 -0.00022 0.00006 0.00129
Yb8 -0.00013 -0.00038 -0.00011
Yb9 0.00056 -0.00010 0.00080
Yb10 -0.00001 0.00034 -0.00086
Yb11 -0.00042 -0.00015 -0.00023
Yb12 0.00045 -0.00099 0.00161
Yb13 0.00072 0.00016 0.00073
Yb14 -0.00036 0.00031 0.00038
Yb15 0.00006 0.00011 -0.00035
Yb16 -0.00006 -0.00017 -0.00020
Sm1 0.00076 0.00016 -0.00050
Sm2 -0.00021 0.00012 -0.00026
Sm3 0.00044 -0.00037 0.00004
Sm4 -0.00002 0.00118 0.00134
Sm5 -0.00041 -0.00032 0.00055
Sm6 0.00038 0.00043 0.00022
Sm7 -0.00023 -0.00012 -0.00001
Sm8 -0.00036 0.00051 -0.00035

Eu16 moved by -0.00110 -0.00364 -0.01451; energy -541683.673686
Eu1 -0.00171 -0.00682 -0.00224
Eu2 -0.00020 0.00077 0.00022
Eu3 -0.00026 -0.00036 0.00049
Eu4 -0.00025 -0.00028 -0.00029
Eu5 0.00010 -0.00373 -0.00027
Eu6 0.00014 -0.00026 -0.00017
Eu7 -0.00030 -0.00003 0.00038
Eu8 -0.00010 0.00013 -0.00017
Eu9 0.00023 -0.00062 -0.00001
Eu10 -0.00015 0.00053 -0.00017
Eu11 -0.00307 -0.00168 -0.01019
Eu12 -0.00019 -0.00008 0.00002
Eu13 -0.00044 -0.00106 -0.00023
Eu14 -0.00019 -0.00024 0.00063
Eu15 -0.00010 0.00055 -0.00031
Eu16 0.00133 0.00758 0.03001
Eu17 -0.00087 -0.00022 0.00033
Eu18 -0.00043 -0.00008 -0.00033
Eu19 -0.00062 0.00085 0.00026
Eu20 0.00357 0.00332 -0.00403
Eu21 -0.00005 0.00032 0.00152
Eu22 0.00001 0.00002 0.00039
Eu23 0.00085 -0.00038 0.00014
Eu24 0.00029 0.00041 0.00013
Eu25 -0.00034 -0.00028 0.00069
Eu26 0.00016 -0.00017 -0.00017
Eu27 0.00027 -0.00032 -0.00006
Eu28 0.00065 -0.00017 0.00022
Eu29 0.00036 0.00019 0.00001
Eu30 -0.00001 -0.00140 -0.00094
Yb1 0.00043 0.00022 -0.00027
Yb2 -0.00023 0.00028 -0.00075
Yb3 0.00363 0.00260 -0.00313
Yb4 0.00016 -0.00044 -0.00027
Yb5 -0.00017 -0.00024 -0.00007
Yb6 -0.00293 -0.00082 -0.00933
Yb7 0.00049 -0.00003 0.00028
Yb8 -0.00034 -0.00016 0.00001
Yb9 0.00002 -0.00014 0.00068
Yb10 -0.00034 -0.00061 -0.00112
Yb11 -0.00015 0.00044 0.00040
Yb12 -0.00014 0.00160 -0.00129
Yb13 -0.00105 -0.00060 -0.00070
Yb14 -0.00010 0.00027 0.00047
Yb15 0.00050 0.00006 -0.00018
Yb16 0.00008 -0.00033 -0.00045
Sm1 -0.00089 0.00103 0.00046
Sm2 0.00016 -0.00071 -0.00060
Sm3 0.00047 -0.00044 0.00100
Sm4 0.00100 -0.00002 -0.00077
Sm5 -0.00030 -0.00006 0.00039
Sm6 0.00078 0.00004 0.00008
Sm7 -0.00040 0.00013 -0.00028
Sm8 0.00073 0.00131 -0.00052

Eu17 moved by 0.01500 -0.00004 -0.00004; energy -541683.673688
Eu1 -0.00054 -0.00033 -0.00104
Eu2 -0.00013 0.00062 0.00064
Eu3 -0.00038 -0.00066 0.00060
Eu4 0.00017 -0.00018 -0.00009
Eu5 0.00022 0.00011 -0.00042
Eu6 0.00113 -0.00083 -0.00086
Eu7 -0.00023 0.00039 -0.00033
Eu8 0.00031 0.00008 0.00026
Eu9 0.00028 -0.00111 0.00050
Eu10 0.00017 0.00011 0.00008
Eu11 -0.00018 -0.00034 0.00021
Eu12 -0.00059 0.00034 -0.00058
Eu13 -0.00046 -0.00079 -0.00025
Eu14 0.00024 -0.00054 -0.00021
Eu15 -0.00020 0.00009 0.00025
Eu16 0.00006 -0.00046 0.00021
Eu17 -0.03295 -0.00008 0.00082
Eu18 -0.00005 0.00002 -0.00044
Eu19 -0.00027 0.00047 -0.00062
Eu20 0.00468 0.00360 -0.00560
Eu21 0.00428 0.00312 0.00177
Eu22 0.00027 0.00035 0.00322
Eu23 0.00526 0.00305 -0.00452
Eu24 -0.00030 0.00023 -0.00011
Eu25 0.00028 0.00007 0.00382
Eu26 -0.00021 -0.00025 0.00016
Eu27 -0.00048 0.00008 -0.00047
Eu28 0.00856 -0.00462 0.00125
Eu29 0.00049 0.00020 -0.00013
Eu30 -0.00095 -0.00066 0.00011
Yb1 0.00092 -0.00003 -0.00058
Yb2 -0.00008 0.00020 -0.00071
Yb3 -0.00014 0.00055 -0.00006
Yb4 0.00026 -0.00048 -0.00028
Yb5 0.00013 -0.00038 -0.00026
Yb6 0.00004 0.00051 0.00018
Yb7 0.00018 -0.00009 0.00082
Yb8 0.00090 -0.00023 0.00006
Yb9 0.00106 -0.00006 0.00069
Yb10 -0.00019 0.00107 -0.00076
Yb11 -0.00056 0.00036 0.00009
Yb12 0.00004 0.00018 0.00025
Yb13 -0.00018 -0.00022 0.00033
Yb14 -0.00025 0.00031 0.00035
Yb15 0.00030 0.00016 -0.00034
Yb16 -0.00031 0.00036 -0.00049
Sm1 -0.00003 0.00063 -0.00020
Sm2 -0.00021 -0.00007 -0.00034
Sm3 0.00067 -0.00073 0.00053
Sm4 0.00045 -0.00044 0.00048
Sm5 0.00836 -0.00573 0.00210
Sm6 0.00037 0.00046 0.00024
Sm7 0.00022 -0.00033 -0.00023
Sm8 -0.00033 0.00179 -0.00022

Eu17 moved by -0.01500 0.00004 0.00004; energy -541683.673659
Eu1 -0.00043 -0.00022 -0.00099
Eu2 0.00001 0.00033 -0.00006
Eu3 -0.00039 -0.00026 0.00088
Eu4 -0.00020 -0.00035 -0.00042
Eu5 0.00029 0.00055 0.00030
Eu6 -0.00079 -0.00014 0.00073
Eu7 -0.00029 0.00020 0.00028
Eu8 -0.00031 -0.00019 0.00036
Eu9 0.00021 -0.00005 0.00000
Eu10 -0.00035 0.00020 0.00016
Eu11 -0.00031 -0.00012 0.00031
Eu12 0.00036 -0.00047 0.00072
Eu13 0.00026 -0.00113 0.00001
Eu14 -0.00037 0.00014 -0.00084
Eu15 0.00017 0.00027 -0.00048
Eu16 0.00037 -0.00029 -0.00034
Eu17 0.03169 -0.00026 -0.00039
Eu18 0.00024 0.00008 -0.00046
Eu19 0.00032 -0.00003 0.00079
Eu20 -0.00497 -0.00236 0.00427
Eu21 -0.00362 -0.00197 -0.00053
Eu22 -0.00072 -0.00040 -0.00243
Eu23 -0.00412 -0.00344 0.00492
Eu24 0.00005 0.00007 -0.00050
Eu25 -0.00092 -0.00047 -0.00268
Eu26 0.00008 -0.00026 0.00003
Eu27 -0.00043 -0.00033 -0.00013
Eu28 -0.00833 0.00474 -0.00144
Eu29 0.00030 0.00052 0.00061
Eu30 0.00093 -0.00089 -0.00108
Yb1 0.00003 0.00083 0.00015
Yb2 -0.00018 0.00022 -0.00099
Yb3 -0.00015 0.00051 0.00023
Yb4 0.00029 -0.00020 -0.00035
Yb5 0.00019 0.00011 0.00007
Yb6 0.00004 -0.00006 0.00058
Yb7 0.00008 0.00012 0.00074
Yb8 -0.00146 -0.00035 -0.00019
Yb9 -0.00047 -0.00019 0.00079
Yb10 -0.00014 -0.00130 -0.00121
Yb11 -0.00001 -0.00005 0.00009
Yb12 0.00028 0.00041 0.00007
Yb13 -0.00015 -0.00020 -0.00029
Yb14 -0.00021 0.00027 0.00051
Yb15 0.00025 0.00001 -0.00019
Yb16 0.00032 -0.00085 -0.00016
Sm1 -0.00011 0.00056 0.00018
Sm2 0.00017 -0.00052 -0.00051
Sm3 0.00026 -0.00008 0.00052
Sm4 0.00059 0.00154 0.00005
Sm5 -0.00883 0.00521 -0.00112
Sm6 0.00078 0.00002 0.00004
Sm7 -0.00086 0.00037 -0.00007
Sm8 0.00068 -0.00001 -0.00067

Eu17 moved by 0.00415 0.01441 -0.00001; energy -541683.673715
Eu1 -0.00044 0.00005 -0.00092
Eu2 0.00003 0.00037 0.00047
Eu3 -0.00070 -0.00122 0.00026
Eu4 0.00014 -0.00021 -0.00020
Eu5 0.00013 0.00017 -0.00026
Eu6 -0.00009 0.00042 0.00067
Eu7 -0.00035 0.00058 -0.00013
Eu8 0.00011 0.00016 0.00022
Eu9 -0.00026 -0.00187 0.00051
Eu10 -0.00031 0.00153 -0.00067
Eu11 -0.00032 -0.00028 0.00034
Eu12 0.00010 0.00020 0.00003
Eu13 -0.00032 -0.00159 -0.00029
Eu14 -0.00016 -0.00022 -0.00059
Eu15 -0.00021 0.00004 -0.00017
Eu16 -0.00005 -0.00037 0.00010
Eu17 -0.00960 -0.02977 0.00010
Eu18 -0.00010 -0.00017 -0.00069
Eu19 0.00018 0.00029 0.00003
Eu20 0.00412 0.00307 -0.00525
Eu21 0.00385 0.00223 0.00155
Eu22 0.00044 0.00002 0.00229
Eu23 0.00483 0.00173 -0.00346
Eu24 -0.00009 0.00017 -0.00017
Eu25 0.00006 -0.00035 0.00319
Eu26 -0.00032 0.00006 0.00026
Eu27 -0.00024 0.00012 -0.00055
Eu28 -0.00262 0.00098 -0.00029
Eu29 0.00037 0.00021 0.00020
Eu30 -0.00023 -0.00087 -0.00018
Yb1 0.00037 0.00038 -0.00019
Yb2 -0.00005 0.00015 -0.00077
Yb3 -0.00003 0.00047 0.00014
Yb4 0.00011 -0.00036 -0.00017
Yb5 0.00008 -0.00069 -0.00039
Yb6 0.00041 0.00038 0.00030
Yb7 -0.00008 0.00004 0.00068
Yb8 -0.00007 0.00057 -0.00010
Yb9 0.00066 0.00014 0.00108
Yb10 0.00084 0.00943 0.00104
Yb11 -0.00006 -0.00031 0.00003
Yb12 0.00008 0.00014 -0.00002
Yb13 -0.00010 -0.00038 0.00031
Yb14 -0.00025 0.00044 0.00035
Yb15 0.00029 0.00020 -0.00011
Yb16 0.00058 -0.00013 -0.00032
Sm1 0.00015 0.00074 -0.00041
Sm2 0.00046 0.00076 -0.00040
Sm3 0.00005 -0.00037 0.00032
Sm4 0.00000 -0.00116 0.00036
Sm5 -0.00283 0.00059 0.00001
Sm6 0.00069 0.00160 0.00037
Sm7 -0.00032 0.00050 0.00005
Sm8 0.00113 0.01122 0.00132

Eu17 moved by -0.00415 -0.01441 0.00001; energy -541683.673653
Eu1 -0.00052 -0.00060 -0.00111
Eu2 -0.00015 0.00057 0.00010
Eu3 -0.00006 0.00031 0.00123
Eu4 -0.00015 -0.00032 -0.00032
Eu5 0.00038 0.00048 0.00014
Eu6 0.00042 -0.00138 -0.00078
Eu7 -0.00018 0.00002 0.00008
Eu8 -0.00012 -0.00027 0.00040
Eu9 0.00075 0.00072 0.00000
Eu10 0.00016 -0.00125 0.00096
Eu11 -0.00018 -0.00018 0.00018
Eu12 -0.00032 -0.00033 0.00012
Eu13 0.00013 -0.00033 0.00005
Eu14 0.00003 -0.00018 -0.00046
Eu15 0.00016 0.00034 -0.00006
Eu16 0.00048 -0.00038 -0.00023
Eu17 0.00828 0.02939 0.00037
Eu18 0.00028 0.00028 -0.00021
Eu19 -0.00015 0.00016 0.00013
Eu20 -0.00439 -0.00186 0.00395
Eu21 -0.00323 -0.00115 -0.00033
Eu22 -0.00087 -0.00009 -0.00147
Eu23 -0.00365 -0.00209 0.00381
Eu24 -0.00015 0.00012 -0.00043
Eu25 -0.00069 -0.00004 -0.00206
Eu26 0.00019 -0.00056 -0.00007
Eu27 -0.00067 -0.00037 -0.00005
Eu28 0.00302 -0.00098 0.00014
Eu29 0.00042 0.00050 0.00028
Eu30 0.00022 -0.00068 -0.00079
Yb1 0.00058 0.00042 -0.00025
Yb2 -0.00022 0.00027 -0.00093
Yb3 -0.00026 0.00059 0.00003
Yb4 0.00043 -0.00032 -0.00045
Yb5 0.00023 0.00042 0.00016
Yb6 -0.00034 0.00007 0.00046
Yb7 0.00035 -0.00002 0.00089
Yb8 -0.00045 -0.00114 -0.00002
Yb9 -0.00008 -0.00034 0.00036
Yb10 -0.00120 -0.00999 -0.00309
Yb11 -0.00052 0.00063 0.00015
Yb12 0.00024 0.00045 0.00034
Yb13 -0.00023 -0.00005 -0.00027
Yb14 -0.00020 0.00014 0.00051
Yb15 0.00027 -0.00002 -0.00042
Yb16 -0.00057 -0.00038 -0.00033
Sm1 -0.00030 0.00046 0.00039
Sm2 -0.00051 -0.00135 -0.00045
Sm3 0.00087 -0.00044 0.00073
Sm4 0.00104 0.00226 0.00018
Sm5 0.00212 -0.00095 0.00092
Sm6 0.00045 -0.00114 -0.00009
Sm7 -0.00032 -0.00048 -0.00036
Sm8 -0.00074 -0.00910 -0.00214

Eu17 moved by 0.00110 0.00364 0.01451; energy -541683.673686
Eu1 -0.00039 0.00001 -0.00088
Eu2 0.00033 0.00053 0.00043
Eu3 -0.00084 -0.00081 0.00005
Eu4 0.00020 -0.00023 -0.00022
Eu5 -0.00007 0.00023 0.00002
Eu6 -0.00075 0.00043 0.00159
Eu7 -0.00044 0.00051 0.00060
Eu8 0.00004 -0.00004 0.00049
Eu9 0.00034 -0.00088 0.00057
Eu10 0.00009 -0.00015 0.00098
Eu11 -0.00046 -0.00013 0.00034
Eu12 -0.00066 0.00011 -0.00056
Eu13 -0.00031 -0.00102 -0.00008
Eu14 0.00014 -0.00052 -0.00054
Eu15 0.00016 0.00027 -0.00034
Eu16 0.00039 -0.00043 -0.00013
Eu17 -0.00251 -0.00791 -0.03200
Eu18 0.00004 -0.00039 -0.00015
Eu19 -0.00021 0.00017 -0.00035
Eu20 -0.00324 -0.00162 0.00215
Eu21 0.00223 0.00163 0.00145
Eu22 0.00279 0.00115 0.00975
Eu23 -0.00265 -0.00225 0.00291
Eu24 0.00039 0.00028 -0.00030
Eu25 0.00249 0.00133 0.01212
Eu26 0.00003 -0.00010 -0.00001
Eu27 -0.00052 -0.00030 -0.00021
Eu28 0.00051 -0.00037 -0.00038
Eu29 0.00003 0.00030 0.00069
Eu30 0.00030 -0.00065 -0.00039
Yb1 0.00025 0.00053 -0.00031
Yb2 0.00009 0.00022 -0.00128
Yb3 -0.00018 0.00065 0.00004
Yb4 0.00041 -0.00027 -0.00039
Yb5 -0.00001 -0.00045 -0.00047
Yb6 0.00000 0.00026 0.00039
Yb7 0.00021 0.00008 0.00073
Yb8 -0.00028 -0.00002 0.00077
Yb9 0.00017 -0.00001 0.00101
Yb10 0.00021 0.00420 -0.00014
Yb11 -0.00014 0.00006 0.00005
Yb12 0.00020 -0.00006 0.00029
Yb13 -0.00005 -0.00010 -0.00033
Yb14 -0.00023 0.00037 0.00037
Yb15 0.00021 0.00021 -0.00002
Yb16 -0.00003 -0.00033 -0.00025
Sm1 -0.00030 0.00062 0.00023
Sm2 0.00026 -0.00046 -0.00077
Sm3 0.00015 -0.00027 0.00069
Sm4 0.00063 0.00016 0.00043
Sm5 0.00036 -0.00087 0.00062
Sm6 0.00049 0.00021 -0.00019
Sm7 -0.00028 0.00061 0.00044
Sm8 0.00046 0.00540 0.00038

Eu17 moved by -0.00110 -0.00364 -0.01451; energy -541683.673648
Eu1 -0.00058 -0.00057 -0.00115
Eu2 -0.00045 0.00042 0.00014
Eu3 0.00008 -0.00010 0.00144
Eu4 -0.00022 -0.00030 -0.00030
Eu5 0.00058 0.00043 -0.00015
Eu6 0.00113 -0.00143 -0.00176
Eu7 -0.00010 0.00009 -0.00065
Eu8 -0.00004 -0.00008 0.00013
Eu9 0.00015 -0.00028 -0.00007
Eu10 -0.00024 0.00043 -0.00073
Eu11 -0.00004 -0.00033 0.00019
Eu12 0.00043 -0.00025 0.00070
Eu13 0.00010 -0.00089 -0.00016
Eu14 -0.00027 0.00012 -0.00052
Eu15 -0.00020 0.00010 0.00010
Eu16 0.00004 -0.00033 -0.00001
Eu17 0.00120 0.00763 0.03247
Eu18 0.00016 0.00049 -0.00076
Eu19 0.00024 0.00027 0.00051
Eu20 0.00294 0.00284 -0.00341
Eu21 -0.00167 -0.00057 -0.00028
Eu22 -0.00332 -0.00124 -0.00916
Eu23 0.00382 0.00188 -0.00258
Eu24 -0.00064 0.00002 -0.00031
Eu25 -0.00303 -0.00167 -0.01071
Eu26 -0.00015 -0.00040 0.00020
Eu27 -0.00039 0.00004 -0.00038
Eu28 -0.00008 0.00035 0.00020
Eu29 0.00076 0.00041 -0.00021
Eu30 -0.00030 -0.00090 -0.00059
Yb1 0.00070 0.00028 -0.00012
Yb2 -0.00036 0.00020 -0.00042
Yb3 -0.00011 0.00041 0.00013
Yb4 0.00014 -0.00041 -0.00022
Yb5 0.00032 0.00017 0.00026
Yb6 0.00007 0.00020 0.00037
Yb7 0.00006 -0.00006 0.00084
Yb8 -0.00021 -0.00052 -0.00087
Yb9 0.00041 -0.00021 0.00046
Yb10 -0.00057 -0.00450 -0.00183
Yb11 -0.00043 0.00025 0.00013
Yb12 0.00011 0.00066 0.00003
Yb13 -0.00028 -0.00034 0.00037
Yb14 -0.00022 0.00020 0.00049
Yb15 0.00034 -0.00005 -0.00051
Yb16 0.00005 -0.00017 -0.00040
Sm1 0.00015 0.00058 -0.00025
Sm2 -0.00030 -0.00012 -0.00009
Sm3 0.00078 -0.00054 0.00037
Sm4 0.00041 0.00095 0.00010
Sm5 -0.00108 0.00051 0.00033
Sm6 0.00066 0.00026 0.00048
Sm7 -0.00040 -0.00055 -0.00071
Sm8 -0.00009 -0.00353 -0.00125

Eu18 moved by 0.01500 -0.00004 -0.00004; energy -541683.673638
Eu1 -0.00019 -0.00047 -0.00130
Eu2 -0.00038 0.00034 0.00065
Eu3 -0.00042 -0.00029 0.00084
Eu4 -0.00073 0.00037 -0.00026
Eu5 0.00056 0.00064 -0.00030
Eu6 0.00026 -0.00069 -0.00004
Eu7 -0.00022 0.00084 -0.00001
Eu8 0.00124 -0.00006 0.00072
Eu9 0.00008 -0.00076 0.00022
Eu10 0.00013 -0.00003 0.00019
Eu11 -0.00079 -0.00055 0.00064
Eu12 0.00009 -0.00013 0.00024
Eu13 0.00007 -0.00075 -0.00018
Eu14 -0.00006 0.00021 -0.00097
Eu15 0.00003 0.00014 -0.00012
Eu16 -0.00016 -0.00062 0.00055
Eu17 -0.00077 -0.00029 0.00021
Eu18 -0.03852 0.00033 -0.00197
Eu19 0.00467 0.00308 -0.00435
Eu20 -0.00084 0.00087 -0.00149
Eu21 0.00037 0.00041 0.00064
Eu22 0.00085 -0.00009 0.00063
Eu23 0.00059 0.00030 0.00006
Eu24 0.00003 -0.00019 -0.00061
Eu25 -0.00018 -0.00038 0.00056
Eu26 0.00036 0.00012 0.00286
Eu27 0.00485 0.00287 -0.00480
Eu28 -0.00006 -0.00022 0.00024
Eu29 0.00018 0.00056 0.00016
Eu30 0.00028 -0.00061 -0.00065
Yb1 0.00056 0.00022 -0.00021
Yb2 -0.00045 -0.00003 -0.00072
Yb3 0.00949 -0.00447 0.00144
Yb4 0.00093 -0.00046 -0.00026
Yb5 0.00070 0.00021 0.00029
Yb6 0.00014 0.00014 0.00001
Yb7 0.00116 -0.00026 0.00054
Yb8 -0.00027 -0.00008 -0.00007
Yb9 0.00157 0.00014 0.00418
Yb10 -0.00015 -0.00013 -0.00104
Yb11 -0.00021 0.00016 0.00011
Yb12 0.00037 0.00067 -0.00014
Yb13 0.01133 -0.00625 0.00177
Yb14 0.00006 0.00195 0.00091
Yb15 0.00076 0.00120 -0.00007
Yb16 -0.00004 -0.00029 -0.00021
Sm1 0.00183 0.00111 0.00101
Sm2 0.00022 -0.00032 -0.00095
Sm3 0.00038 -0.00016 0.00097
Sm4 0.00070 0.00100 0.00110
Sm5 -0.00048 -0.00003 0.00038
Sm6 0.00044 0.00022 -0.00033
Sm7 -0.00039 -0.00030 -0.00043
Sm8 0.00007 0.00071 -0.00081

Eu18 moved by -0.01500 0.00004 0.00004; energy -541683.673613
Eu1 -0.00077 -0.00010 -0.00074
Eu2 0.00027 0.00062 -0.00008
Eu3 -0.00035 -0.00063 0.00065
Eu4 0.00071 -0.00092 -0.00026
Eu5 -0.00007 0.00002 0.00019
Eu6 0.00010 -0.00028 -0.00009
Eu7 -0.00033 -0.00023 -0.00006
Eu8 -0.00129 -0.00008 -0.00012
Eu9 0.00040 -0.00041 0.00027
Eu10 -0.00028 0.00032 0.00007
Eu11 0.00029 0.00009 -0.00012
Eu12 -0.00031 -0.00002 -0.00009
Eu13 -0.00027 -0.00115 -0.00008
Eu14 -0.00007 -0.00059 -0.00007
Eu15 -0.00007 0.00023 -0.00009
Eu16 0.00060 -0.00012 -0.00070
Eu17 -0.00048 0.00002 0.00023
Eu18 0.03864 -0.00021 0.00102
Eu19 -0.00467 -0.00266 0.00458
Eu20 0.00050 0.00033 0.00021
Eu21 0.00019 0.00066 0.00057
Eu22 -0.00133 0.00007 0.00013
Eu23 0.00059 -0.00064 0.00026
Eu24 -0.00028 0.00050 0.00001
Eu25 -0.00044 0.00000 0.00061
Eu26 -0.00046 -0.00061 -0.00266
Eu27 -0.00571 -0.00310 0.00416
Eu28 0.00045 0.00024 -0.00041
Eu29 0.00062 0.00014 0.00032
Eu30 -0.00029 -0.00095 -0.00033
Yb1 0.00038 0.00058 -0.00022
Yb2 0.00019 0.00045 -0.00097
Yb3 -0.01000 0.00568 -0.00131
Yb4 -0.00038 -0.00023 -0.00034
Yb5 -0.00036 -0.00049 -0.00052
Yb6 -0.00006 0.00032 0.00074
Yb7 -0.00092 0.00030 0.00104
Yb8 -0.00020 -0.00046 -0.00004
Yb9 -0.00102 -0.00040 -0.00268
Yb10 -0.00020 -0.00014 -0.00095
Yb11 -0.00036 0.00015 0.00007
Yb12 -0.00005 -0.00008 0.00046
Yb13 -0.01141 0.00565 -0.00170
Yb14 -0.00054 -0.00141 -0.00006
Yb15 -0.00020 -0.00100 -0.00045
Yb16 0.00005 -0.00020 -0.00044
Sm1 -0.00188 0.00014 -0.00096
Sm2 -0.00027 -0.00026 0.00011
Sm3 0.00052 -0.00066 0.00007
Sm4 0.00034 0.00010 -0.00059
Sm5 -0.00023 -0.00035 0.00056
Sm6 0.00071 0.00026 0.00061
Sm7 -0.00026 0.00029 0.00014
Sm8 0.00030 0.00112 -0.00006

Eu18 moved by 0.00415 0.01441 -0.00001; energy -541683.673665
Eu1 -0.00059 -0.00026 -0.00100
Eu2 -0.00076 -0.00035 0.00056
Eu3 -0.00008 0.00029 0.00090
Eu4 0.00036 -0.00147 -0.00047
Eu5 0.00082 0.00062 -0.00016
Eu6 -0.00016 -0.00033 -0.00024
Eu7 0.00013 -0.00089 -0.00018
Eu8 0.00035 0.00073 0.00073
Eu9 0.00007 -0.00070 0.00028
Eu10 -0.00019 0.00031 0.00026
Eu11 -0.00041 -0.00074 0.00022
Eu12 -0.00019 0.00013 0.00004
Eu13 -0.00012 -0.00061 -0.00004
Eu14 0.00012 -0.00020 -0.00058
Eu15 -0.00002 0.00002 -0.00009
Eu16 0.00035 -0.00071 0.00028
Eu17 -0.00071 -0.00039 -0.00015
Eu18 -0.01043 -0.03368 -0.00132
Eu19 0.00431 0.00237 -0.00360
Eu20 -0.00011 0.00072 -0.00067
Eu21 0.00030 0.00054 0.00057
Eu22 0.00010 0.00098 0.00061
Eu23 0.00064 0.00024 -0.00009
Eu24 -0.00031 0.00012 -0.00045
Eu25 -0.00030 0.00006 0.00063
Eu26 0.00026 -0.00015 0.00223
Eu27 0.00395 0.00246 -0.00414
Eu28 0.00005 0.00000 0.00041
Eu29 0.00034 0.00088 0.00007
Eu30 0.00001 -0.00055 -0.00054
Yb1 0.00058 0.00064 0.00004
Yb2 -0.00039 -0.00046 -0.00066
Yb3 -0.00226 0.00208 -0.00010
Yb4 0.00029 0.00080 -0.00077
Yb5 0.00084 0.00022 -0.00044
Yb6 0.00004 0.00012 0.00017
Yb7 0.00052 0.00085 0.00084
Yb8 -0.00002 -0.00001 -0.00018
Yb9 0.00112 0.00014 0.00307
Yb10 -0.00018 -0.00017 -0.00107
Yb11 -0.00030 0.00010 0.00015
Yb12 0.00075 0.00052 0.00003
Yb13 -0.00280 0.00091 -0.00024
Yb14 0.00126 0.01359 0.00369
Yb15 0.00106 0.00990 0.00185
Yb16 -0.00006 -0.00037 -0.00045
Sm1 0.00071 0.00187 0.00058
Sm2 0.00001 -0.00024 -0.00071
Sm3 0.00068 -0.00057 0.00077
Sm4 0.00081 0.00095 0.00067
Sm5 -0.00025 -0.00019 0.00054
Sm6 0.00052 -0.00036 -0.00069
Sm7 -0.00052 -0.00072 -0.00066
Sm8 -0.00013 0.00080 -0.00062

Eu18 moved by -0.00415 -0.01441 0.00001; energy -541683.673637
Eu1 -0.00039 -0.00028 -0.00102
Eu2 0.00065 0.00133 -0.00001
Eu3 -0.00068 -0.00122 0.00059
Eu4 -0.00039 0.00092 -0.00006
Eu5 -0.00033 0.00004 0.00004
Eu6 0.00052 -0.00065 0.00011
Eu7 -0.00065 0.00150 0.00013
Eu8 -0.00037 -0.00085 -0.00012
Eu9 0.00042 -0.00047 0.00022
Eu10 0.00003 -0.00002 -0.00001
Eu11 -0.00008 0.00026 0.00032
Eu12 -0.00003 -0.00027 0.00012
Eu13 -0.00008 -0.00130 -0.00020
Eu14 -0.00026 -0.00019 -0.00048
Eu15 -0.00002 0.00034 -0.00014
Eu16 0.00010 -0.00004 -0.00042
Eu17 -0.00056 0.00013 0.00061
Eu18 0.01060 0.03364 0.00042
Eu19 -0.00431 -0.00192 0.00377
Eu20 -0.00021 0.00048 -0.00059
Eu21 0.00025 0.00053 0.00063
Eu22 -0.00055 -0.00106 0.00020
Eu23 0.00055 -0.00059 0.00040
Eu24 0.00006 0.00019 -0.00014
Eu25 -0.00032 -0.00044 0.00053
Eu26 -0.00036 -0.00038 -0.00203
Eu27 -0.00481 -0.00271 0.00350
Eu28 0.00034 0.00000 -0.00057
Eu29 0.00046 -0.00018 0.00041
Eu30 -0.00002 -0.00099 -0.00043
Yb1 0.00036 0.00016 -0.00047
Yb2 0.00013 0.00088 -0.00103
Yb3 0.00199 -0.00105 0.00028
Yb4 0.00023 -0.00143 0.00010
Yb5 -0.00052 -0.00049 0.00023
Yb6 0.00003 0.00033 0.00059
Yb7 -0.00026 -0.00081 0.00071
Yb8 -0.00045 -0.00052 0.00009
Yb9 -0.00057 -0.00039 -0.00162
Yb10 -0.00017 -0.00009 -0.00092
Yb11 -0.00028 0.00020 0.00002
Yb12 -0.00044 0.00007 0.00028
Yb13 0.00244 -0.00133 0.00026
Yb14 -0.00170 -0.01268 -0.00273
Yb15 -0.00052 -0.00999 -0.00245
Yb16 0.00006 -0.00013 -0.00020
Sm1 -0.00079 -0.00067 -0.00054
Sm2 -0.00006 -0.00035 -0.00014
Sm3 0.00023 -0.00025 0.00028
Sm4 0.00023 0.00015 -0.00015
Sm5 -0.00045 -0.00017 0.00040
Sm6 0.00063 0.00083 0.00096
Sm7 -0.00013 0.00073 0.00037
Sm8 0.00051 0.00103 -0.00026

Eu18 moved by 0.00110 0.00364 0.01451; energy -541683.673654
Eu1 -0.00060 -0.00020 -0.00085
Eu2 -0.00001 0.00019 0.00027
Eu3 -0.00018 -0.00032 0.00066
Eu4 -0.00001 -0.00068 -0.00029
Eu5 -0.00002 0.00026 -0.00019
Eu6 0.00032 -0.00061 -0.00011
Eu7 -0.00021 -0.00022 0.00003
Eu8 0.00066 0.00062 0.00116
Eu9 0.00023 -0.00047 -0.00001
Eu10 -0.00007 0.00038 0.00022
Eu11 0.00014 -0.00033 0.00022
Eu12 0.00011 -0.00001 0.00009
Eu13 -0.00020 -0.00074 0.00015
Eu14 -0.00006 -0.00034 -0.00091
Eu15 -0.00018 0.00014 -0.00006
Eu16 0.00051 -0.00044 -0.00014
Eu17 -0.00064 -0.00044 0.00050
Eu18 -0.00424 -0.00894 -0.03171
Eu19 -0.00300 -0.00185 0.00252
Eu20 -0.00086 0.00085 -0.00123
Eu21 0.00034 0.00054 0.00054
Eu22 -0.00017 0.00018 0.00131
Eu23 0.00052 -0.00029 0.00012
Eu24 -0.00022 0.00033 -0.00028
Eu25 -0.00046 0.00002 0.00069
Eu26 0.00213 0.00118 0.00939
Eu27 -0.00347 -0.00187 0.00210
Eu28 0.00066 0.00011 -0.00100
Eu29 0.00046 0.00054 0.00013
Eu30 -0.00012 -0.00076 -0.00035
Yb1 0.00043 0.00067 -0.00002
Yb2 -0.00027 0.00023 -0.00105
Yb3 0.00096 0.00005 0.00043
Yb4 0.00050 -0.00098 0.00065
Yb5 0.00060 -0.00015 0.00019
Yb6 -0.00025 0.00030 0.00056
Yb7 0.00015 0.00056 0.00177
Yb8 -0.00028 -0.00029 -0.00002
Yb9 0.00404 0.00110 0.01195
Yb10 -0.00022 -0.00024 -0.00101
Yb11 -0.00029 0.00018 0.00014
Yb12 0.00018 0.00034 0.00001
Yb13 0.00045 -0.00050 -0.00010
Yb14 0.00068 0.00642 0.00174
Yb15 0.00066 0.00509 0.00101
Yb16 0.00009 -0.00048 -0.00003
Sm1 0.00028 0.00101 0.00158
Sm2 -0.00035 -0.00042 -0.00042
Sm3 0.00070 -0.00040 0.00047
Sm4 0.00086 0.00097 0.00058
Sm5 -0.00041 -0.00006 0.00038
Sm6 0.00045 -0.00052 -0.00079
Sm7 -0.00039 -0.00087 -0.00062
Sm8 0.00013 0.00103 -0.00049

Eu18 moved by -0.00110 -0.00364 -0.01451; energy -541683.673687
Eu1 -0.00038 -0.00034 -0.00117
Eu2 -0.00010 0.00076 0.00029
Eu3 -0.00058 -0.00060 0.00083
Eu4 -0.00002 0.00015 -0.00024
Eu5 0.00051 0.00039 0.00007
Eu6 0.00003 -0.00037 -0.00002
Eu7 -0.00031 0.00083 -0.00008
Eu8 -0.00066 -0.00072 -0.00053
Eu9 0.00025 -0.00070 0.00051
Eu10 -0.00010 -0.00009 0.00003
Eu11 -0.00063 -0.00014 0.00031
Eu12 -0.00033 -0.00013 0.00006
Eu13 0.00000 -0.00117 -0.00039
Eu14 -0.00007 -0.00005 -0.00016
Eu15 0.00014 0.00022 -0.00016
Eu16 -0.00006 -0.00031 0.00000
Eu17 -0.00062 0.00017 -0.00004
Eu18 0.00438 0.00897 0.03078
Eu19 0.00303 0.00229 -0.00236
Eu20 0.00053 0.00036 -0.00004
Eu21 0.00022 0.00053 0.00066
Eu22 -0.00030 -0.00023 -0.00053
Eu23 0.00067 -0.00006 0.00020
Eu24 -0.00003 -0.00003 -0.00031
Eu25 -0.00016 -0.00040 0.00048
Eu26 -0.00231 -0.00172 -0.00945
Eu27 0.00257 0.00163 -0.00270
Eu28 -0.00027 -0.00011 0.00081
Eu29 0.00034 0.00015 0.00037
Eu30 0.00011 -0.00079 -0.00062
Yb1 0.00051 0.00014 -0.00041
Yb2 0.00001 0.00018 -0.00064
Yb3 -0.00121 0.00099 -0.00026
Yb4 0.00005 0.00032 -0.00127
Yb5 -0.00025 -0.00015 -0.00046
Yb6 0.00033 0.00016 0.00020
Yb7 0.00006 -0.00048 -0.00014
Yb8 -0.00020 -0.00025 -0.00008
Yb9 -0.00334 -0.00130 -0.01015
Yb10 -0.00014 -0.00003 -0.00098
Yb11 -0.00029 0.00012 0.00003
Yb12 0.00013 0.00025 0.00031
Yb13 -0.00082 0.00009 0.00013
Yb14 -0.00113 -0.00580 -0.00090
Yb15 -0.00011 -0.00498 -0.00153
Yb16 -0.00008 -0.00002 -0.00062
Sm1 -0.00042 0.00020 -0.00158
Sm2 0.00030 -0.00016 -0.00043
Sm3 0.00022 -0.00041 0.00058
Sm4 0.00018 0.00013 -0.00005
Sm5 -0.00030 -0.00031 0.00056
Sm6 0.00069 0.00097 0.00105
Sm7 -0.00025 0.00089 0.00033
Sm8 0.00024 0.00080 -0.00040

Eu19 moved by 0.01500 -0.00004 -0.00004; energy -541683.673713
Eu1 -0.00063 0.00043 -0.00122
Eu2 -0.00001 0.00091 0.00038
Eu3 -0.00054 -0.00054 0.00052
Eu4 -0.00027 -0.00017 -0.00023
Eu5 0.00212 0.00145 0.00057
Eu6 0.00044 -0.00015 -0.00010
Eu7 -0.00044 -0.00018 -0.00055
Eu8 0.00052 0.00036 0.00266
Eu9 0.00023 -0.00058 0.00009
Eu10 -0.00004 0.00027 0.00010
Eu11 -0.00056 0.00024 -0.00010
Eu12 -0.00013 -0.00022 -0.00009
Eu13 -0.00012 -0.00127 -0.00036
Eu14 -0.00016 -0.00045 -0.00031
Eu15 0.00002 0.00023 -0.00001
Eu16 0.00754 -0.00471 0.00109
Eu17 -0.00092 0.00012 -0.00005
Eu18 0.00478 0.00321 -0.00474
Eu19 -0.02775 -0.00133 -0.00041
Eu20 -0.00048 0.00070 -0.00014
Eu21 0.00007 0.00047 0.00067
Eu22 0.00645 -0.00391 0.00169
Eu23 0.00047 -0.00037 0.00018
Eu24 -0.00005 0.00042 0.00009
Eu25 -0.00015 -0.00006 0.00094
Eu26 -0.00015 -0.00016 -0.00006
Eu27 -0.00027 -0.00030 -0.00022
Eu28 0.00114 0.00055 0.00319
Eu29 0.00058 0.00009 -0.00004
Eu30 0.00418 0.00204 -0.00443
Yb1 0.00040 0.00005 -0.00026
Yb2 -0.00020 0.00025 -0.00078
Yb3 0.00054 0.00040 0.00019
Yb4 0.00031 -0.00020 -0.00036
Yb5 0.00022 -0.00020 -0.00017
Yb6 0.00073 0.00003 0.00019
Yb7 0.00033 0.00132 0.00109
Yb8 0.00028 -0.00013 -0.00018
Yb9 0.00089 -0.00002 0.00068
Yb10 -0.00019 -0.00020 -0.00083
Yb11 -0.00026 0.00007 0.00005
Yb12 0.00030 0.00020 0.00039
Yb13 -0.00039 -0.00015 0.00005
Yb14 -0.00040 -0.00004 0.00048
Yb15 0.00067 0.00001 -0.00004
Yb16 0.00002 -0.00018 -0.00026
Sm1 0.00023 0.00102 -0.00011
Sm2 0.00006 -0.00033 -0.00044
Sm3 0.00035 -0.00059 0.00048
Sm4 0.00049 0.00026 -0.00001
Sm5 -0.00080 -0.00035 0.00056
Sm6 0.00059 0.00067 0.00057
Sm7 -0.00038 -0.00008 -0.00070
Sm8 0.00038 0.00091 0.00016

Eu19 moved by -0.01500 0.00004 0.00004; energy -541683.673701
Eu1 -0.00032 -0.00099 -0.00082
Eu2 -0.00009 0.00005 0.00020
Eu3 -0.00023 -0.00037 0.00095
Eu4 0.00027 -0.00037 -0.00028
Eu5 -0.00167 -0.00084 -0.00071
Eu6 -0.00007 -0.00083 -0.00002
Eu7 -0.00011 0.00079 0.00049
Eu8 -0.00052 -0.00045 -0.00202
Eu9 0.00025 -0.00059 0.00042
Eu10 -0.00013 0.00001 0.00017
Eu11 0.00007 -0.00070 0.00063
Eu12 -0.00010 0.00009 0.00023
Eu13 -0.00008 -0.00064 0.00011
Eu14 0.00001 0.00006 -0.00075
Eu15 -0.00005 0.00015 -0.00021
Eu16 -0.00727 0.00405 -0.00126
Eu17 -0.00033 -0.00039 0.00050
Eu18 -0.00455 -0.00308 0.00378
Eu19 0.02783 0.00178 0.00059
Eu20 0.00017 0.00051 -0.00112
Eu21 0.00048 0.00060 0.00053
Eu22 -0.00679 0.00377 -0.00090
Eu23 0.00072 0.00002 0.00014
Eu24 -0.00020 -0.00014 -0.00070
Eu25 -0.00046 -0.00032 0.00024
Eu26 0.00003 -0.00037 0.00025
Eu27 -0.00062 0.00006 -0.00039
Eu28 -0.00077 -0.00055 -0.00338
Eu29 0.00021 0.00062 0.00051
Eu30 -0.00424 -0.00362 0.00351
Yb1 0.00053 0.00075 -0.00018
Yb2 -0.00007 0.00017 -0.00091
Yb3 -0.00082 0.00065 -0.00001
Yb4 0.00024 -0.00047 -0.00026
Yb5 0.00010 -0.00007 -0.00003
Yb6 -0.00064 0.00043 0.00058
Yb7 -0.00011 -0.00132 0.00047
Yb8 -0.00074 -0.00042 0.00008
Yb9 -0.00022 -0.00017 0.00083
Yb10 -0.00016 -0.00007 -0.00115
Yb11 -0.00031 0.00023 0.00013
Yb12 0.00001 0.00040 -0.00008
Yb13 0.00003 -0.00028 -0.00002
Yb14 -0.00005 0.00061 0.00037
Yb15 -0.00010 0.00015 -0.00050
Yb16 -0.00001 -0.00031 -0.00039
Sm1 -0.00038 0.00017 0.00008
Sm2 -0.00012 -0.00025 -0.00040
Sm3 0.00057 -0.00023 0.00056
Sm4 0.00053 0.00082 0.00051
Sm5 0.00009 -0.00004 0.00039
Sm6 0.00054 -0.00022 -0.00027
Sm7 -0.00026 0.00008 0.00041
Sm8 -0.00002 0.00093 -0.00103

Eu19 moved by 0.00415 0.01441 -0.00001; energy -541683.673721
Eu1 0.00005 -0.00117 -0.00085
Eu2 0.00076 0.00816 0.00181
Eu3 -0.00022 -0.00083 0.00051
Eu4 0.00029 0.00043 -0.00025
Eu5 0.00156 0.00137 0.00039
Eu6 0.00054 -0.00026 -0.00032
Eu7 -0.00072 0.00026 0.00001
Eu8 0.00048 0.00032 0.00224
Eu9 0.00015 -0.00078 0.00038
Eu10 -0.00006 0.00005 0.00017
Eu11 -0.00022 -0.00006 0.00005
Eu12 -0.00025 -0.00019 -0.00009
Eu13 -0.00035 -0.00165 -0.00076
Eu14 -0.00012 -0.00035 -0.00071
Eu15 -0.00002 0.00013 0.00016
Eu16 -0.00154 0.00017 -0.00051
Eu17 -0.00048 -0.00006 0.00008
Eu18 0.00415 0.00229 -0.00425
Eu19 -0.00927 -0.02571 -0.00013
Eu20 -0.00021 0.00045 -0.00020
Eu21 0.00020 0.00058 0.00076
Eu22 -0.00267 0.00064 0.00015
Eu23 0.00051 -0.00039 -0.00014
Eu24 -0.00012 0.00022 -0.00005
Eu25 -0.00027 -0.00014 0.00049
Eu26 -0.00011 -0.00020 0.00013
Eu27 -0.00063 -0.00008 -0.00018
Eu28 0.00083 0.00000 0.00180
Eu29 0.00042 -0.00036 0.00028
Eu30 0.00424 0.00166 -0.00410
Yb1 0.00036 -0.00035 -0.00018
Yb2 -0.00013 0.00038 -0.00085
Yb3 0.00006 0.00155 0.00003
Yb4 0.00051 -0.00017 -0.00047
Yb5 0.00006 -0.00023 -0.00009
Yb6 0.00006 0.00111 0.00051
Yb7 0.00137 0.01070 0.00309
Yb8 0.00001 -0.00033 0.00059
Yb9 0.00005 0.00050 0.00049
Yb10 -0.00026 -0.00020 -0.00107
Yb11 -0.00037 0.00041 0.00029
Yb12 0.00021 0.00033 0.00010
Yb13 -0.00040 -0.00032 -0.00003
Yb14 -0.00065 -0.00059 0.00048
Yb15 0.00035 0.00054 -0.00026
Yb16 0.00015 -0.00009 -0.00059
Sm1 0.00074 0.00058 -0.00006
Sm2 0.00000 -0.00028 -0.00059
Sm3 0.00048 -0.00040 0.00086
Sm4 -0.00003 0.00043 0.00031
Sm5 -0.00068 -0.00027 0.00048
Sm6 0.00098 0.00115 0.00040
Sm7 -0.00033 0.00012 -0.00033
Sm8 0.00061 0.00082 -0.00011

Eu19 moved by -0.00415 -0.01441 0.00001; energy -541683.673700
Eu1 -0.00101 0.00061 -0.00117
Eu2 -0.00088 -0.00736 -0.00130
Eu3 -0.00054 -0.00009 0.00097
Eu4 -0.00031 -0.00098 -0.00026
Eu5 -0.00107 -0.00069 -0.00050
Eu6 -0.00018 -0.00072 0.00019
Eu7 0.00020 0.00034 -0.00006
Eu8 -0.00048 -0.00045 -0.00158
Eu9 0.00033 -0.00038 0.00012
Eu10 -0.00011 0.00023 0.00009
Eu11 -0.00027 -0.00041 0.00048
Eu12 0.00002 0.00006 0.00024
Eu13 0.00015 -0.00026 0.00051
Eu14 -0.00001 -0.00004 -0.00035
Eu15 -0.00001 0.00024 -0.00038
Eu16 0.00201 -0.00094 0.00039
Eu17 -0.00078 -0.00021 0.00038
Eu18 -0.00393 -0.00215 0.00331
Eu19 0.00925 0.02597 0.00029
Eu20 -0.00010 0.00076 -0.00107
Eu21 0.00035 0.00049 0.00044
Eu22 0.00217 -0.00069 0.00062
Eu23 0.00069 0.00004 0.00046
Eu24 -0.00013 0.00007 -0.00056
Eu25 -0.00034 -0.00025 0.00067
Eu26 -0.00001 -0.00032 0.00005
Eu27 -0.00027 -0.00015 -0.00042
Eu28 -0.00047 0.00002 -0.00198
Eu29 0.00038 0.00107 0.00020
Eu30 -0.00430 -0.00323 0.00315
Yb1 0.00058 0.00116 -0.00026
Yb2 -0.00013 0.00004 -0.00085
Yb3 -0.00036 -0.00045 0.00010
Yb4 0.00003 -0.00050 -0.00015
Yb5 0.00027 -0.00004 -0.00012
Yb6 0.00002 -0.00066 0.00024
Yb7 -0.00109 -0.01036 -0.00144
Yb8 -0.00047 -0.00023 -0.00068
Yb9 0.00057 -0.00072 0.00100
Yb10 -0.00009 -0.00007 -0.00091
Yb11 -0.00020 -0.00011 -0.00011
Yb12 0.00010 0.00026 0.00021
Yb13 0.00006 -0.00011 0.00006
Yb14 0.00018 0.00116 0.00037
Yb15 0.00021 -0.00036 -0.00026
Yb16 -0.00014 -0.00041 -0.00006
Sm1 -0.00089 0.00060 0.00004
Sm2 -0.00005 -0.00030 -0.00026
Sm3 0.00044 -0.00041 0.00019
Sm4 0.00107 0.00068 0.00021
Sm5 -0.00003 -0.00012 0.00048
Sm6 0.00017 -0.00068 -0.00011
Sm7 -0.00032 -0.00012 0.00004
Sm8 -0.00023 0.00101 -0.00077

Eu19 moved by 0.00110 0.00364 0.01451; energy -541683.673753
Eu1 -0.00036 -0.00067 -0.00082
Eu2 0.00039 0.00422 0.00143
Eu3 -0.00027 -0.00090 0.00076
Eu4 0.00020 -0.00009 -0.00047
Eu5 0.00158 0.00114 0.00078
Eu6 0.00007 -0.00050 -0.00017
Eu7 -0.00076 0.00014 -0.00001
Eu8 0.00192 0.00101 0.00817
Eu9 0.00016 -0.00041 0.00038
Eu10 -0.00012 0.00032 0.00006
Eu11 -0.00051 0.00000 -0.00007
Eu12 -0.00020 -0.00006 0.00009
Eu13 -0.00055 -0.00154 -0.00078
Eu14 0.00015 -0.00042 -0.00043
Eu15 0.00008 0.00047 -0.00025
Eu16 0.00111 -0.00107 -0.00027
Eu17 -0.00128 0.00004 -0.00023
Eu18 -0.00319 -0.00185 0.00197
Eu19 -0.00295 -0.00639 -0.02456
Eu20 -0.00019 0.00073 -0.00060
Eu21 0.00013 0.00053 0.00057
Eu22 0.00029 -0.00028 0.00023
Eu23 0.00078 -0.00064 0.00052
Eu24 0.00049 0.00003 -0.00036
Eu25 -0.00010 -0.00029 0.00056
Eu26 -0.00015 -0.00015 -0.00010
Eu27 -0.00029 -0.00005 -0.00027
Eu28 0.00329 0.00105 0.00898
Eu29 -0.00006 -0.00012 -0.00029
Eu30 -0.00258 -0.00281 0.00205
Yb1 0.00058 0.00024 -0.00023
Yb2 -0.00014 0.00043 -0.00089
Yb3 -0.00013 0.00018 0.00118
Yb4 0.00033 -0.00033 -0.00022
Yb5 -0.00023 -0.00012 0.00001
Yb6 -0.00018 0.00085 0.00141
Yb7 0.00094 0.00503 0.00184
Yb8 -0.00028 0.00021 0.00007
Yb9 0.00023 -0.00003 0.00126
Yb10 -0.00005 -0.00015 -0.00103
Yb11 -0.00039 0.00021 0.00016
Yb12 0.00035 0.00025 0.00023
Yb13 0.00006 -0.00025 -0.00019
Yb14 -0.00026 0.00016 0.00047
Yb15 0.00013 0.00026 0.00007
Yb16 0.00012 -0.00006 -0.00047
Sm1 0.00020 0.00046 -0.00017
Sm2 0.00020 -0.00046 -0.00059
Sm3 0.00058 -0.00046 0.00050
Sm4 -0.00011 0.00090 0.00045
Sm5 -0.00001 -0.00020 0.00039
Sm6 0.00084 0.00055 -0.00003
Sm7 -0.00037 -0.00013 -0.00077
Sm8 0.00056 0.00089 -0.00047

Eu19 moved by -0.00110 -0.00364 -0.01451; energy -541683.673696
Eu1 -0.00060 0.00012 -0.00121
Eu2 -0.00052 -0.00326 -0.00088
Eu3 -0.00048 -0.00002 0.00072
Eu4 -0.00021 -0.00045 -0.00003
Eu5 -0.00107 -0.00046 -0.00086
Eu6 0.00029 -0.00047 0.00004
Eu7 0.00023 0.00047 -0.00005
Eu8 -0.00197 -0.00115 -0.00772
Eu9 0.00032 -0.00076 0.00013
Eu10 -0.00004 -0.00004 0.00020
Eu11 0.00003 -0.00046 0.00060
Eu12 -0.00001 -0.00007 0.00006
Eu13 0.00034 -0.00038 0.00053
Eu14 -0.00029 0.00004 -0.00064
Eu15 -0.00012 -0.00008 0.00003
Eu16 -0.00066 0.00028 0.00012
Eu17 0.00002 -0.00030 0.00067
Eu18 0.00337 0.00196 -0.00287
Eu19 0.00297 0.00680 0.02459
Eu20 -0.00012 0.00047 -0.00067
Eu21 0.00043 0.00054 0.00062
Eu22 -0.00080 0.00025 0.00057
Eu23 0.00042 0.00028 -0.00018
Eu24 -0.00074 0.00025 -0.00025
Eu25 -0.00052 -0.00009 0.00061
Eu26 0.00005 -0.00037 0.00028
Eu27 -0.00063 -0.00019 -0.00033
Eu28 -0.00283 -0.00102 -0.00896
Eu29 0.00085 0.00083 0.00076
Eu30 0.00255 0.00124 -0.00302
Yb1 0.00036 0.00055 -0.00020
Yb2 -0.00013 0.00000 -0.00080
Yb3 -0.00017 0.00089 -0.00101
Yb4 0.00022 -0.00034 -0.00041
Yb5 0.00055 -0.00015 -0.00022
Yb6 0.00022 -0.00036 -0.00060
Yb7 -0.00068 -0.00497 -0.00026
Yb8 -0.00020 -0.00076 -0.00017
Yb9 0.00036 -0.00021 0.00022
Yb10 -0.00030 -0.00012 -0.00095
Yb11 -0.00017 0.00009 0.00002
Yb12 -0.00004 0.00034 0.00008
Yb13 -0.00040 -0.00018 0.00023
Yb14 -0.00020 0.00041 0.00039
Yb15 0.00046 -0.00013 -0.00063
Yb16 -0.00011 -0.00044 -0.00019
Sm1 -0.00036 0.00074 0.00014
Sm2 -0.00026 -0.00011 -0.00025
Sm3 0.00034 -0.00037 0.00054
Sm4 0.00114 0.00020 0.00008
Sm5 -0.00070 -0.00018 0.00057
Sm6 0.00030 -0.00008 0.00032
Sm7 -0.00027 0.00015 0.00048
Sm8 -0.00018 0.00095 -0.00040

Eu20 moved by 0.01500 -0.00004 -0.00004; energy -541683.673694
Eu1 -0.00053 -0.00067 -0.00076
Eu2 0.00018 0.00017 0.00005
Eu3 -0.00061 0.00004 0.00075
Eu4 0.00028 -0.00012 -0.00025
Eu5 0.00141 -0.00036 -0.00063
Eu6 0.00006 0.00033 0.00010
Eu7 -0.00040 0.00005 -0.00037
Eu8 0.00008 -0.00012 0.00012
Eu9 0.00034 -0.00070 0.00041
Eu10 -0.00026 0.00052 -0.00001
Eu11 -0.00047 -0.00043 0.00045
Eu12 -0.00009 -0.00009 -0.00001
Eu13 0.00025 -0.00129 -0.00028
Eu14 -0.00003 -0.00036 -0.00047
Eu15 -0.00045 0.00037 -0.00059
Eu16 0.00540 0.00354 -0.00533
Eu17 0.00418 0.00288 -0.00408
Eu18 -0.00057 0.00030 -0.00117
Eu19 -0.00031 0.00026 0.00006
Eu20 -0.03345 0.00043 -0.00084
Eu21 0.00054 0.00108 0.00497
Eu22 0.00193 0.00066 0.00062
Eu23 0.00067 -0.00048 0.00029
Eu24 -0.00021 0.00013 -0.00054
Eu25 -0.00040 -0.00015 0.00075
Eu26 0.00016 -0.00022 0.00002
Eu27 -0.00060 -0.00015 -0.00023
Eu28 -0.00055 0.00025 0.00033
Eu29 0.00051 0.00045 0.00033
Eu30 0.00668 -0.00502 0.00107
Yb1 0.00031 0.00063 -0.00026
Yb2 -0.00012 0.00013 -0.00089
Yb3 -0.00037 0.00043 0.00019
Yb4 0.00030 -0.00036 -0.00039
Yb5 0.00011 -0.00022 -0.00027
Yb6 0.00076 0.00055 0.00059
Yb7 0.00013 0.00024 0.00066
Yb8 -0.00028 0.00014 -0.00031
Yb9 0.01020 -0.00582 0.00202
Yb10 -0.00014 -0.00048 -0.00092
Yb11 -0.00020 0.00034 0.00009
Yb12 0.00025 0.00037 0.00011
Yb13 0.00142 -0.00001 0.00353
Yb14 -0.00006 0.00006 0.00051
Yb15 0.00029 0.00013 0.00017
Yb16 0.00019 -0.00043 -0.00019
Sm1 0.00091 0.00047 -0.00014
Sm2 -0.00009 -0.00048 -0.00065
Sm3 0.00069 -0.00026 0.00104
Sm4 0.00016 0.00132 0.00051
Sm5 0.00046 0.00024 0.00025
Sm6 0.00019 0.00072 0.00026
Sm7 -0.00015 0.00005 -0.00056
Sm8 0.00136 0.00084 -0.00023

Eu20 moved by -0.01500 0.00004 0.00004; energy -541683.673638
Eu1 -0.00044 0.00011 -0.00126
Eu2 -0.00029 0.00078 0.00052
Eu3 -0.00015 -0.00097 0.00074
Eu4 -0.00031 -0.00042 -0.00027
Eu5 -0.00091 0.00100 0.00051
Eu6 0.00032 -0.00127 -0.00022
Eu7 -0.00012 0.00054 0.00031
Eu8 -0.00008 0.00001 0.00051
Eu9 0.00015 -0.00046 0.00008
Eu10 0.00009 -0.00023 0.00027
Eu11 -0.00002 -0.00004 0.00007
Eu12 -0.00014 -0.00004 0.00017
Eu13 -0.00045 -0.00062 0.00005
Eu14 -0.00011 -0.00003 -0.00059
Eu15 0.00040 -0.00001 0.00036
Eu16 -0.00492 -0.00424 0.00513
Eu17 -0.00548 -0.00319 0.00457
Eu18 0.00077 -0.00019 0.00028
Eu19 0.00033 0.00019 0.00011
Eu20 0.03312 0.00077 -0.00042
Eu21 -0.00003 -0.00003 -0.00377
Eu22 -0.00244 -0.00076 0.00016
Eu23 0.00053 0.00013 0.00002
Eu24 -0.00004 0.00016 -0.00006
Eu25 -0.00021 -0.00023 0.00041
Eu26 -0.00027 -0.00030 0.00015
Eu27 -0.00031 -0.00010 -0.00036
Eu28 0.00095 -0.00026 -0.00049
Eu29 0.00029 0.00027 0.00016
Eu30 -0.00655 0.00338 -0.00204
Yb1 0.00063 0.00019 -0.00017
Yb2 -0.00014 0.00029 -0.00080
Yb3 0.00007 0.00063 -0.00001
Yb4 0.00025 -0.00031 -0.00024
Yb5 0.00021 -0.00004 0.00007
Yb6 -0.00060 -0.00005 0.00019
Yb7 0.00013 -0.00020 0.00091
Yb8 -0.00020 -0.00068 0.00022
Yb9 -0.00984 0.00575 -0.00058
Yb10 -0.00022 0.00023 -0.00107
Yb11 -0.00037 -0.00004 0.00009
Yb12 0.00006 0.00022 0.00020
Yb13 -0.00173 -0.00042 -0.00348
Yb14 -0.00040 0.00051 0.00035
Yb15 0.00026 0.00004 -0.00070
Yb16 -0.00018 -0.00006 -0.00047
Sm1 -0.00104 0.00070 0.00015
Sm2 0.00004 -0.00011 -0.00019
Sm3 0.00023 -0.00055 0.00000
Sm4 0.00085 -0.00023 -0.00001
Sm5 -0.00115 -0.00062 0.00069
Sm6 0.00098 -0.00026 0.00002
Sm7 -0.00048 -0.00005 0.00025
Sm8 -0.00099 0.00102 -0.00064

Eu20 moved by 0.00415 0.01441 -0.00001; energy -541683.673659
Eu1 -0.00103 -0.00102 -0.00084
Eu2 -0.00012 0.00048 0.00009
Eu3 -0.00029 0.00053 0.00089
Eu4 0.00003 0.00014 -0.00011
Eu5 0.00006 0.00117 0.00012
Eu6 0.00082 0.00888 0.00120
Eu7 -0.00040 -0.00066 -0.00025
Eu8 -0.00012 -0.00045 0.00021
Eu9 0.00016 -0.00012 0.00047
Eu10 0.00029 0.00035 -0.00007
Eu11 -0.00037 -0.00029 0.00053
Eu12 -0.00027 -0.00042 -0.00039
Eu13 -0.00021 -0.00075 -0.00012
Eu14 -0.00015 -0.00030 -0.00064
Eu15 0.00003 0.00023 -0.00012
Eu16 0.00515 0.00241 -0.00494
Eu17 0.00354 0.00235 -0.00380
Eu18 0.00017 0.00017 -0.00044
Eu19 0.00002 0.00006 0.00025
Eu20 -0.00961 -0.03226 -0.00079
Eu21 0.00075 -0.00045 0.00322
Eu22 0.00135 0.00137 0.00083
Eu23 0.00037 -0.00020 0.00017
Eu24 0.00002 0.00029 -0.00031
Eu25 -0.00050 -0.00013 0.00084
Eu26 0.00017 -0.00014 0.00007
Eu27 -0.00060 -0.00032 -0.00059
Eu28 0.00010 -0.00033 0.00002
Eu29 0.00050 0.00050 0.00015
Eu30 -0.00183 0.00036 -0.00044
Yb1 0.00030 0.00008 -0.00015
Yb2 -0.00011 0.00026 -0.00093
Yb3 -0.00039 0.00045 0.00016
Yb4 0.00044 -0.00046 -0.00028
Yb5 0.00017 -0.00016 -0.00015
Yb6 0.00038 0.00083 0.00065
Yb7 0.00059 0.00012 0.00070
Yb8 0.00020 -0.00008 -0.00013
Yb9 -0.00253 0.00090 0.00043
Yb10 -0.00025 -0.00077 -0.00100
Yb11 0.00005 0.00094 0.00039
Yb12 0.00045 0.00055 -0.00004
Yb13 0.00064 0.00001 0.00233
Yb14 -0.00036 0.00042 0.00043
Yb15 0.00036 0.00009 -0.00010
Yb16 -0.00020 -0.00018 -0.00041
Sm1 -0.00018 0.00253 -0.00128
Sm2 -0.00019 -0.00083 -0.00086
Sm3 0.00072 -0.00037 0.00080
Sm4 0.00170 0.01320 0.00340
Sm5 -0.00016 0.00023 0.00084
Sm6 0.00074 -0.00057 0.00030
Sm7 -0.00030 -0.00005 -0.00037
Sm8 -0.00001 0.00134 -0.00006

Eu20 moved by -0.00415 -0.01441 0.00001; energy -541683.673660
Eu1 0.00006 0.00045 -0.00118
Eu2 0.00002 0.00047 0.00049
Eu3 -0.00048 -0.00145 0.00059
Eu4 -0.00005 -0.00068 -0.00041
Eu5 0.00043 -0.00049 -0.00021
Eu6 -0.00046 -0.01008 -0.00136
Eu7 -0.00013 0.00126 0.00020
Eu8 0.00012 0.00034 0.00041
Eu9 0.00032 -0.00105 0.00004
Eu10 -0.00046 -0.00006 0.00035
Eu11 -0.00013 -0.00018 -0.00001
Eu12 0.00004 0.00028 0.00055
Eu13 0.00001 -0.00116 -0.00012
Eu14 0.00001 -0.00009 -0.00042
Eu15 -0.00007 0.00014 -0.00009
Eu16 -0.00466 -0.00314 0.00476
Eu17 -0.00486 -0.00263 0.00428
Eu18 0.00002 -0.00006 -0.00046
Eu19 0.00002 0.00040 -0.00008
Eu20 0.00932 0.03343 -0.00050
Eu21 -0.00022 0.00150 -0.00206
Eu22 -0.00186 -0.00144 -0.00004
Eu23 0.00082 -0.00014 0.00014
Eu24 -0.00026 0.00001 -0.00031
Eu25 -0.00012 -0.00026 0.00032
Eu26 -0.00028 -0.00038 0.00011
Eu27 -0.00030 0.00007 0.00000
Eu28 0.00029 0.00034 -0.00019
Eu29 0.00029 0.00021 0.00034
Eu30 0.00180 -0.00191 -0.00056
Yb1 0.00064 0.00073 -0.00028
Yb2 -0.00015 0.00016 -0.00076
Yb3 0.00010 0.00061 0.00001
Yb4 0.00010 -0.00021 -0.00035
Yb5 0.00015 -0.00011 -0.00005
Yb6 -0.00024 -0.00035 0.00013
Yb7 -0.00034 -0.00009 0.00086
Yb8 -0.00068 -0.00046 0.00003
Yb9 0.00312 -0.00116 0.00106
Yb10 -0.00010 0.00051 -0.00098
Yb11 -0.00062 -0.00064 -0.00021
Yb12 -0.00013 0.00004 0.00034
Yb13 -0.00096 -0.00042 -0.00226
Yb14 -0.00010 0.00016 0.00042
Yb15 0.00019 0.00008 -0.00043
Yb16 0.00021 -0.00031 -0.00024
Sm1 0.00000 -0.00129 0.00119
Sm2 0.00013 0.00023 -0.00002
Sm3 0.00019 -0.00043 0.00024
Sm4 -0.00064 -0.01177 -0.00279
Sm5 -0.00052 -0.00066 0.00014
Sm6 0.00044 0.00104 -0.00001
Sm7 -0.00033 0.00005 0.00006
Sm8 0.00038 0.00048 -0.00082

Eu20 moved by 0.00110 0.00364 0.01451; energy -541683.673644
Eu1 -0.00042 -0.00028 -0.00080
Eu2 -0.00017 0.00037 0.00006
Eu3 -0.00030 -0.00002 0.00068
Eu4 -0.00001 -0.00005 -0.00022
Eu5 -0.00048 0.00124 0.00110
Eu6 0.00057 0.00328 0.00054
Eu7 -0.00071 -0.00037 -0.00092
Eu8 -0.00030 -0.00004 0.00057
Eu9 0.00042 -0.00045 0.00042
Eu10 -0.00011 -0.00004 0.00039
Eu11 -0.00008 0.00016 -0.00070
Eu12 0.00000 -0.00028 0.00022
Eu13 -0.00040 -0.00086 -0.00015
Eu14 -0.00014 -0.00032 -0.00033
Eu15 -0.00060 0.00041 -0.00051
Eu16 -0.00346 -0.00263 0.00321
Eu17 -0.00434 -0.00276 0.00315
Eu18 -0.00071 0.00028 -0.00103
Eu19 0.00048 0.00048 0.00005
Eu20 -0.00294 -0.00782 -0.03565
Eu21 0.00482 0.00225 0.01402
Eu22 0.00050 0.00045 0.00114
Eu23 0.00065 -0.00002 0.00002
Eu24 -0.00027 0.00029 -0.00040
Eu25 -0.00006 0.00000 -0.00017
Eu26 -0.00018 -0.00014 0.00032
Eu27 -0.00027 -0.00036 -0.00003
Eu28 0.00034 0.00010 -0.00026
Eu29 0.00047 0.00023 0.00013
Eu30 0.00112 -0.00156 -0.00051
Yb1 0.00042 0.00039 -0.00029
Yb2 -0.00016 0.00022 -0.00083
Yb3 -0.00004 0.00052 -0.00003
Yb4 0.00018 -0.00017 -0.00031
Yb5 0.00022 -0.00015 0.00002
Yb6 0.00034 0.00041 0.00107
Yb7 0.00010 -0.00007 0.00082
Yb8 -0.00041 -0.00034 -0.00009
Yb9 0.00101 -0.00051 0.00102
Yb10 -0.00031 -0.00021 -0.00089
Yb11 -0.00018 0.00030 0.00015
Yb12 0.00001 0.00017 0.00038
Yb13 0.00335 0.00077 0.01112
Yb14 0.00000 0.00011 0.00045
Yb15 0.00062 0.00017 -0.00014
Yb16 0.00029 -0.00039 -0.00035
Sm1 0.00013 0.00022 0.00030
Sm2 -0.00001 -0.00092 -0.00071
Sm3 0.00100 -0.00034 0.00083
Sm4 0.00106 0.00622 0.00055
Sm5 -0.00059 0.00057 0.00087
Sm6 0.00061 0.00005 0.00032
Sm7 -0.00067 -0.00013 0.00020
Sm8 -0.00030 0.00143 0.00109

Eu20 moved by -0.00110 -0.00364 -0.01451; energy -541683.673649
Eu1 -0.00056 -0.00027 -0.00121
Eu2 0.00006 0.00058 0.00051
Eu3 -0.00047 -0.00090 0.00082
Eu4 -0.00002 -0.00049 -0.00029
Eu5 0.00101 -0.00060 -0.00122
Eu6 -0.00022 -0.00422 -0.00066
Eu7 0.00017 0.00097 0.00089
Eu8 0.00029 -0.00007 0.00006
Eu9 0.00006 -0.00071 0.00009
Eu10 -0.00005 0.00032 -0.00013
Eu11 -0.00042 -0.00063 0.00124
Eu12 -0.00023 0.00016 -0.00007
Eu13 0.00020 -0.00104 -0.00008
Eu14 0.00001 -0.00007 -0.00074
Eu15 0.00054 -0.00004 0.00028
Eu16 0.00389 0.00184 -0.00332
Eu17 0.00306 0.00247 -0.00270
Eu18 0.00091 -0.00018 0.00014
Eu19 -0.00045 -0.00003 0.00012
Eu20 0.00262 0.00896 0.03428
Eu21 -0.00414 -0.00116 -0.01253
Eu22 -0.00094 -0.00049 -0.00033
Eu23 0.00055 -0.00032 0.00029
Eu24 0.00002 0.00000 -0.00022
Eu25 -0.00055 -0.00038 0.00131
Eu26 0.00007 -0.00038 -0.00015
Eu27 -0.00064 0.00011 -0.00056
Eu28 0.00004 -0.00009 0.00009
Eu29 0.00033 0.00048 0.00035
Eu30 -0.00115 0.00004 -0.00049
Yb1 0.00052 0.00041 -0.00015
Yb2 -0.00010 0.00019 -0.00086
Yb3 -0.00025 0.00054 0.00020
Yb4 0.00037 -0.00051 -0.00031
Yb5 0.00011 -0.00011 -0.00022
Yb6 -0.00025 0.00005 -0.00031
Yb7 0.00016 0.00010 0.00075
Yb8 -0.00006 -0.00020 0.00000
Yb9 -0.00037 0.00023 0.00046
Yb10 -0.00005 -0.00005 -0.00109
Yb11 -0.00039 0.00000 0.00003
Yb12 0.00031 0.00042 -0.00007
Yb13 -0.00378 -0.00121 -0.01138
Yb14 -0.00045 0.00047 0.00041
Yb15 -0.00007 0.00000 -0.00039
Yb16 -0.00027 -0.00011 -0.00030
Sm1 -0.00028 0.00097 -0.00030
Sm2 -0.00005 0.00031 -0.00016
Sm3 -0.00008 -0.00048 0.00022
Sm4 -0.00001 -0.00505 -0.00005
Sm5 -0.00010 -0.00095 0.00008
Sm6 0.00055 0.00043 -0.00003
Sm7 0.00002 0.00014 -0.00050
Sm8 0.00061 0.00046 -0.00188

Eu21 moved by 0.01500 -0.00004 -0.00004; energy -541683.673684
Eu1 -0.00039 -0.00022 -0.00115
Eu2 0.00006 0.00052 0.00018
Eu3 -0.00031 -0.00050 0.00072
Eu4 -0.00006 -0.00039 -0.00023
Eu5 0.00024 0.00017 -0.00025
Eu6 0.00007 -0.00054 -0.00046
Eu7 0.00004 0.00043 0.00018
Eu8 -0.00007 0.00013 0.00077
Eu9 0.00026 -0.00028 0.00029
Eu10 0.00013 -0.00026 0.00017
Eu11 -0.00036 -0.00032 0.00040
Eu12 0.00028 -0.00020 0.00023
Eu13 -0.00009 -0.00040 -0.00027
Eu14 0.00036 0.00000 -0.00025
Eu15 0.00973 -0.00540 0.00165
Eu16 0.00035 -0.00025 0.00024
Eu17 0.00326 0.00236 0.00128
Eu18 0.00018 0.00005 -0.00039
Eu19 -0.00018 0.00021 -0.00006
Eu20 0.00014 0.00103 0.00384
Eu21 -0.03505 0.00161 -0.00081
Eu22 -0.00011 0.00012 0.00030
Eu23 -0.00022 0.00029 0.00012
Eu24 -0.00019 0.00082 0.00382
Eu25 0.00444 0.00282 -0.00460
Eu26 0.00010 -0.00039 0.00008
Eu27 -0.00047 -0.00013 -0.00034
Eu28 -0.00050 0.00005 0.00032
Eu29 0.00006 0.00031 -0.00019
Eu30 0.00157 -0.00240 -0.00210
Yb1 0.00024 0.00042 -0.00020
Yb2 -0.00031 -0.00008 -0.00057
Yb3 -0.00024 0.00041 0.00022
Yb4 0.00039 -0.00038 -0.00024
Yb5 0.00080 -0.00059 -0.00059
Yb6 0.00573 0.00370 -0.00469
Yb7 0.00000 -0.00006 0.00087
Yb8 -0.00004 -0.00035 -0.00011
Yb9 -0.00007 0.00001 0.00044
Yb10 -0.00039 -0.00005 -0.00093
Yb11 -0.00032 -0.00011 0.00017
Yb12 0.00025 0.00038 -0.00003
Yb13 -0.00036 -0.00022 -0.00016
Yb14 -0.00028 0.00032 0.00042
Yb15 0.00038 0.00016 -0.00038
Yb16 0.00000 0.00005 -0.00031
Sm1 -0.00024 0.00059 0.00018
Sm2 -0.00068 0.00132 -0.00001
Sm3 0.00130 -0.00038 -0.00026
Sm4 0.00085 -0.00008 0.00087
Sm5 -0.00045 0.00054 0.00056
Sm6 0.00078 0.00004 0.00018
Sm7 0.00013 -0.00015 0.00026
Sm8 0.00937 -0.00483 0.00070

Eu21 moved by -0.01500 0.00004 0.00004; energy -541683.673619
Eu1 -0.00056 -0.00033 -0.00087
Eu2 -0.00017 0.00042 0.00039
Eu3 -0.00046 -0.00040 0.00076
Eu4 0.00006 -0.00015 -0.00028
Eu5 0.00026 0.00049 0.00015
Eu6 0.00029 -0.00043 0.00033
Eu7 -0.00058 0.00017 -0.00025
Eu8 0.00007 -0.00023 -0.00014
Eu9 0.00022 -0.00090 0.00021
Eu10 -0.00029 0.00055 0.00011
Eu11 -0.00015 -0.00014 0.00013
Eu12 -0.00051 0.00009 -0.00012
Eu13 -0.00011 -0.00151 0.00002
Eu14 -0.00049 -0.00039 -0.00081
Eu15 -0.00959 0.00564 -0.00183
Eu16 0.00008 -0.00051 -0.00037
Eu17 -0.00463 -0.00272 -0.00087
Eu18 -0.00001 0.00006 -0.00051
Eu19 0.00022 0.00025 0.00022
Eu20 -0.00042 0.00018 -0.00508
Eu21 0.03577 -0.00051 0.00204
Eu22 -0.00035 -0.00018 0.00050
Eu23 0.00141 -0.00063 0.00019
Eu24 -0.00008 -0.00055 -0.00446
Eu25 -0.00510 -0.00325 0.00586
Eu26 -0.00022 -0.00012 0.00010
Eu27 -0.00043 -0.00012 -0.00027
Eu28 0.00087 -0.00003 -0.00048
Eu29 0.00072 0.00040 0.00065
Eu30 -0.00158 0.00084 0.00110
Yb1 0.00069 0.00038 -0.00024
Yb2 0.00004 0.00050 -0.00112
Yb3 -0.00005 0.00066 -0.00004
Yb4 0.00015 -0.00029 -0.00039
Yb5 -0.00049 0.00034 0.00041
Yb6 -0.00559 -0.00318 0.00534
Yb7 0.00026 0.00007 0.00070
Yb8 -0.00043 -0.00019 0.00000
Yb9 0.00065 -0.00026 0.00105
Yb10 0.00003 -0.00023 -0.00106
Yb11 -0.00024 0.00040 0.00000
Yb12 0.00007 0.00022 0.00034
Yb13 0.00003 -0.00021 0.00020
Yb14 -0.00018 0.00026 0.00044
Yb15 0.00018 0.00001 -0.00014
Yb16 0.00000 -0.00054 -0.00034
Sm1 0.00010 0.00062 -0.00021
Sm2 0.00060 -0.00195 -0.00087
Sm3 -0.00032 -0.00040 0.00133
Sm4 0.00021 0.00117 -0.00034
Sm5 -0.00023 -0.00087 0.00039
Sm6 0.00036 0.00043 0.00012
Sm7 -0.00074 0.00016 -0.00057
Sm8 -0.00919 0.00680 -0.00160

Eu21 moved by 0.00415 0.01441 -0.00001; energy -541683.673683
Eu1 -0.00038 -0.00001 -0.00123
Eu2 -0.00007 0.00049 0.00021
Eu3 -0.00031 -0.00058 0.00072
Eu4 0.00016 -0.00032 -0.00012
Eu5 0.00006 0.00025 -0.00023
Eu6 -0.00004 -0.00096 -0.00046
Eu7 -0.00013 0.00031 0.00042
Eu8 0.00013 -0.00006 0.00062
Eu9 0.00033 -0.00061 0.00026
Eu10 -0.00044 -0.00102 0.00006
Eu11 -0.00030 -0.00041 0.00000
Eu12 -0.00021 0.00153 -0.00111
Eu13 0.00054 -0.00070 -0.00021
Eu14 0.00014 0.00041 -0.00050
Eu15 -0.00313 0.00085 -0.00079
Eu16 0.00042 -0.00034 0.00022
Eu17 0.00288 0.00155 0.00117
Eu18 0.00000 0.00009 -0.00044
Eu19 -0.00011 0.00029 0.00003
Eu20 0.00047 -0.00041 0.00257
Eu21 -0.00859 -0.03297 -0.00114
Eu22 -0.00017 0.00003 0.00009
Eu23 0.00066 0.00004 0.00028
Eu24 0.00033 -0.00055 0.00220
Eu25 0.00412 0.00190 -0.00383
Eu26 -0.00022 -0.00007 0.00024
Eu27 -0.00051 0.00039 -0.00010
Eu28 -0.00003 0.00002 -0.00013
Eu29 0.00041 0.00025 0.00044
Eu30 -0.00102 0.00036 0.00090
Yb1 0.00023 0.00088 0.00016
Yb2 -0.00037 0.00011 -0.00071
Yb3 -0.00025 0.00053 -0.00010
Yb4 0.00022 -0.00030 -0.00033
Yb5 0.00036 0.00030 0.00006
Yb6 0.00513 0.00302 -0.00401
Yb7 0.00004 -0.00007 0.00084
Yb8 -0.00028 -0.00038 -0.00003
Yb9 0.00025 -0.00017 0.00066
Yb10 0.00014 0.00079 -0.00084
Yb11 -0.00044 -0.00039 0.00018
Yb12 0.00009 0.00041 0.00018
Yb13 -0.00022 -0.00020 0.00012
Yb14 -0.00007 0.00025 0.00049
Yb15 0.00028 0.00011 -0.00023
Yb16 -0.00026 -0.00055 -0.00034
Sm1 -0.00025 0.00055 -0.00061
Sm2 0.00059 0.01477 0.00354
Sm3 0.00130 0.00029 0.00029
Sm4 0.00034 0.00119 -0.00086
Sm5 0.00051 0.00720 0.00172
Sm6 0.00022 0.00043 0.00017
Sm7 -0.00017 -0.00016 -0.00005
Sm8 -0.00227 0.00153 -0.00057

Eu21 moved by -0.00415 -0.01441 0.00001; energy -541683.673631
Eu1 -0.00058 -0.00053 -0.00079
Eu2 -0.00004 0.00046 0.00036
Eu3 -0.00045 -0.00034 0.00078
Eu4 -0.00019 -0.00021 -0.00040
Eu5 0.00044 0.00041 0.00012
Eu6 0.00040 -0.00002 0.00035
Eu7 -0.00039 0.00029 -0.00048
Eu8 -0.00013 -0.00005 0.00001
Eu9 0.00017 -0.00056 0.00024
Eu10 0.00029 0.00132 0.00019
Eu11 -0.00020 -0.00006 0.00052
Eu12 0.00000 -0.00169 0.00130
Eu13 -0.00074 -0.00121 -0.00003
Eu14 -0.00028 -0.00080 -0.00057
Eu15 0.00305 -0.00046 0.00055
Eu16 0.00002 -0.00041 -0.00035
Eu17 -0.00421 -0.00184 -0.00075
Eu18 0.00019 0.00001 -0.00047
Eu19 0.00014 0.00016 0.00013
Eu20 -0.00076 0.00161 -0.00379
Eu21 0.00916 0.03396 0.00233
Eu22 -0.00029 -0.00009 0.00071
Eu23 0.00053 -0.00039 0.00003
Eu24 -0.00060 0.00083 -0.00286
Eu25 -0.00478 -0.00230 0.00505
Eu26 0.00010 -0.00044 -0.00006
Eu27 -0.00040 -0.00064 -0.00049
Eu28 0.00042 -0.00002 -0.00005
Eu29 0.00038 0.00046 0.00005
Eu30 0.00102 -0.00188 -0.00188
Yb1 0.00071 -0.00008 -0.00060
Yb2 0.00011 0.00032 -0.00098
Yb3 -0.00004 0.00053 0.00027
Yb4 0.00033 -0.00038 -0.00029
Yb5 -0.00004 -0.00057 -0.00025
Yb6 -0.00498 -0.00257 0.00469
Yb7 0.00021 0.00010 0.00073
Yb8 -0.00019 -0.00015 -0.00007
Yb9 0.00032 -0.00007 0.00081
Yb10 -0.00049 -0.00106 -0.00113
Yb11 -0.00015 0.00069 0.00001
Yb12 0.00022 0.00019 0.00013
Yb13 -0.00011 -0.00023 -0.00009
Yb14 -0.00039 0.00032 0.00036
Yb15 0.00027 0.00006 -0.00029
Yb16 0.00026 0.00006 -0.00031
Sm1 0.00011 0.00065 0.00059
Sm2 -0.00063 -0.01499 -0.00430
Sm3 -0.00032 -0.00108 0.00078
Sm4 0.00068 -0.00006 0.00133
Sm5 -0.00123 -0.00785 -0.00082
Sm6 0.00093 0.00004 0.00012
Sm7 -0.00047 0.00017 -0.00024
Sm8 0.00268 0.00027 -0.00030

Eu21 moved by 0.00110 0.00364 0.01451; energy -541683.673623
Eu1 -0.00058 -0.00029 -0.00095
Eu2 -0.00010 0.00027 0.00025
Eu3 -0.00055 -0.00045 0.00094
Eu4 -0.00005 -0.00050 -0.00015
Eu5 0.00000 0.00034 -0.00057
Eu6 -0.00008 -0.00124 -0.00053
Eu7 0.00012 0.00049 -0.00045
Eu8 0.00024 0.00015 0.00062
Eu9 0.00033 -0.00059 0.00023
Eu10 -0.00014 -0.00003 0.00021
Eu11 -0.00029 -0.00075 -0.00025
Eu12 0.00006 -0.00107 0.00105
Eu13 0.00001 -0.00091 -0.00005
Eu14 0.00013 0.00031 -0.00063
Eu15 0.00114 -0.00089 -0.00081
Eu16 0.00070 0.00004 -0.00105
Eu17 0.00139 0.00093 0.00110
Eu18 0.00011 0.00002 -0.00050
Eu19 0.00006 0.00038 0.00000
Eu20 0.00420 0.00177 0.01263
Eu21 -0.00354 -0.00927 -0.03624
Eu22 -0.00009 0.00002 0.00036
Eu23 0.00030 -0.00012 0.00039
Eu24 0.00374 0.00212 0.01192
Eu25 -0.00393 -0.00227 0.00336
Eu26 -0.00018 -0.00014 0.00019
Eu27 -0.00054 0.00015 -0.00026
Eu28 0.00062 0.00003 -0.00035
Eu29 0.00010 0.00052 0.00001
Eu30 -0.00209 0.00143 0.00198
Yb1 0.00022 0.00061 -0.00005
Yb2 -0.00003 0.00032 -0.00106
Yb3 -0.00022 0.00046 0.00004
Yb4 0.00038 -0.00035 -0.00031
Yb5 -0.00022 0.00067 0.00072
Yb6 -0.00355 -0.00208 0.00365
Yb7 -0.00001 0.00009 0.00074
Yb8 -0.00019 -0.00021 -0.00009
Yb9 -0.00022 0.00018 0.00051
Yb10 0.00003 -0.00001 -0.00103
Yb11 -0.00027 0.00012 0.00038
Yb12 0.00018 0.00020 0.00022
Yb13 -0.00032 -0.00020 -0.00023
Yb14 -0.00030 0.00034 0.00028
Yb15 0.00001 -0.00002 -0.00011
Yb16 -0.00028 -0.00012 -0.00044
Sm1 0.00022 0.00046 0.00024
Sm2 0.00003 0.00626 0.00046
Sm3 0.00038 -0.00015 0.00175
Sm4 0.00060 0.00027 0.00103
Sm5 0.00021 0.00275 0.00105
Sm6 0.00083 -0.00017 0.00023
Sm7 0.00045 -0.00039 -0.00014
Sm8 0.00108 0.00039 -0.00043

Eu21 moved by -0.00110 -0.00364 -0.01451; energy -541683.673636
Eu1 -0.00039 -0.00025 -0.00107
Eu2 -0.00002 0.00069 0.00031
Eu3 -0.00021 -0.00047 0.00055
Eu4 0.00003 -0.00002 -0.00036
Eu5 0.00050 0.00032 0.00046
Eu6 0.00044 0.00027 0.00040
Eu7 -0.00063 0.00011 0.00038
Eu8 -0.00025 -0.00026 0.00002
Eu9 0.00016 -0.00057 0.00028
Eu10 -0.00002 0.00031 0.00006
Eu11 -0.00020 0.00027 0.00077
Eu12 -0.00029 0.00094 -0.00089
Eu13 -0.00022 -0.00100 -0.00019
Eu14 -0.00026 -0.00070 -0.00043
Eu15 -0.00123 0.00128 0.00057
Eu16 -0.00027 -0.00081 0.00094
Eu17 -0.00266 -0.00119 -0.00064
Eu18 0.00008 0.00009 -0.00041
Eu19 -0.00002 0.00007 0.00016
Eu20 -0.00464 -0.00059 -0.01419
Eu21 0.00411 0.01033 0.03738
Eu22 -0.00037 -0.00007 0.00044
Eu23 0.00089 -0.00023 -0.00008
Eu24 -0.00389 -0.00181 -0.01224
Eu25 0.00330 0.00186 -0.00220
Eu26 0.00006 -0.00036 -0.00001
Eu27 -0.00038 -0.00040 -0.00034
Eu28 -0.00023 -0.00003 0.00018
Eu29 0.00068 0.00019 0.00047
Eu30 0.00216 -0.00303 -0.00301
Yb1 0.00072 0.00020 -0.00038
Yb2 -0.00024 0.00010 -0.00063
Yb3 -0.00007 0.00060 0.00013
Yb4 0.00017 -0.00033 -0.00031
Yb5 0.00050 -0.00088 -0.00087
Yb6 0.00364 0.00255 -0.00289
Yb7 0.00026 -0.00006 0.00083
Yb8 -0.00028 -0.00032 -0.00002
Yb9 0.00081 -0.00044 0.00097
Yb10 -0.00038 -0.00025 -0.00094
Yb11 -0.00030 0.00019 -0.00021
Yb12 0.00014 0.00040 0.00009
Yb13 -0.00001 -0.00024 0.00027
Yb14 -0.00016 0.00024 0.00058
Yb15 0.00054 0.00020 -0.00041
Yb16 0.00030 -0.00039 -0.00021
Sm1 -0.00036 0.00073 -0.00025
Sm2 -0.00009 -0.00681 -0.00135
Sm3 0.00054 -0.00065 -0.00069
Sm4 0.00044 0.00084 -0.00050
Sm5 -0.00092 -0.00314 -0.00010
Sm6 0.00032 0.00065 0.00006
Sm7 -0.00108 0.00039 -0.00016
Sm8 -0.00065 0.00139 -0.00045

Eu22 moved by 0.01500 -0.00004 -0.00004; energy -541683.673715
Eu1 -0.00101 -0.00053 -0.00127
Eu2 0.00192 0.00136 0.00074
Eu3 -0.00059 0.00043 0.00120
Eu4 0.00022 -0.00072 -0.00071
Eu5 -0.00026 0.00055 0.00005
Eu6 0.00720 -0.00419 0.00109
Eu7 0.00112 -0.00025 -0.00067
Eu8 -0.00054 0.00039 0.00007
Eu9 0.00018 -0.00035 0.00019
Eu10 -0.00020 -0.00001 0.00025
Eu11 -0.00033 -0.00039 0.00047
Eu12 0.00010 0.00014 0.00044
Eu13 -0.00011 -0.00109 -0.00003
Eu14 0.00001 -0.00001 -0.00071
Eu15 0.00016 0.00006 -0.00038
Eu16 0.00066 -0.00026 -0.00037
Eu17 -0.00015 0.00039 0.00317
Eu18 0.00119 0.00005 -0.00046
Eu19 0.00656 -0.00416 0.00124
Eu20 0.00206 0.00167 -0.00030
Eu21 0.00039 0.00056 0.00072
Eu22 -0.03074 -0.00112 0.00004
Eu23 0.00061 -0.00041 0.00044
Eu24 -0.00001 0.00007 -0.00047
Eu25 -0.00028 -0.00013 0.00034
Eu26 -0.00004 -0.00032 0.00021
Eu27 -0.00060 -0.00003 -0.00026
Eu28 0.00090 -0.00005 -0.00044
Eu29 0.00017 0.00038 0.00077
Eu30 -0.00040 -0.00061 -0.00022
Yb1 0.00045 0.00069 -0.00027
Yb2 -0.00012 0.00000 -0.00114
Yb3 -0.00006 0.00025 0.00033
Yb4 0.00032 -0.00036 -0.00036
Yb5 0.00012 -0.00016 0.00010
Yb6 0.00029 0.00000 0.00026
Yb7 -0.00001 0.00024 0.00080
Yb8 0.00419 0.00243 -0.00385
Yb9 0.00064 0.00083 0.00083
Yb10 0.00034 -0.00021 -0.00096
Yb11 -0.00020 0.00008 0.00018
Yb12 0.00029 0.00020 0.00004
Yb13 0.00436 0.00326 -0.00459
Yb14 -0.00018 0.00051 0.00045
Yb15 0.00127 0.00039 0.00253
Yb16 0.00004 -0.00035 -0.00027
Sm1 -0.00063 -0.00016 0.00023
Sm2 -0.00004 -0.00029 -0.00055
Sm3 0.00048 -0.00032 0.00062
Sm4 0.00069 0.00107 0.00069
Sm5 -0.00041 -0.00018 0.00017
Sm6 0.00034 -0.00015 0.00011
Sm7 -0.00039 0.00012 -0.00021
Sm8 0.00004 0.00057 -0.00048

Eu22 moved by -0.01500 0.00004 0.00004; energy -541683.673659
Eu1 0.00003 0.00000 -0.00075
Eu2 -0.00207 -0.00045 -0.00020
Eu3 -0.00014 -0.00131 0.00029
Eu4 -0.00024 0.00020 0.00020
Eu5 0.00073 0.00011 -0.00017
Eu6 -0.00670 0.00310 -0.00119
Eu7 -0.00166 0.00085 0.00062
Eu8 0.00055 -0.00051 0.00056
Eu9 0.00030 -0.00081 0.00030
Eu10 0.00004 0.00030 0.00001
Eu11 -0.00017 -0.00007 0.00007
Eu12 -0.00033 -0.00028 -0.00028
Eu13 -0.00009 -0.00082 -0.00020
Eu14 -0.00015 -0.00038 -0.00036
Eu15 -0.00020 0.00030 0.00016
Eu16 -0.00022 -0.00049 0.00024
Eu17 -0.00114 -0.00068 -0.00274
Eu18 -0.00100 0.00001 -0.00041
Eu19 -0.00666 0.00470 -0.00111
Eu20 -0.00231 -0.00040 -0.00093
Eu21 0.00016 0.00050 0.00047
Eu22 0.03016 0.00110 0.00071
Eu23 0.00059 0.00006 -0.00014
Eu24 -0.00023 0.00023 -0.00014
Eu25 -0.00034 -0.00026 0.00081
Eu26 -0.00007 -0.00020 -0.00004
Eu27 -0.00031 -0.00022 -0.00033
Eu28 -0.00050 0.00004 0.00026
Eu29 0.00062 0.00032 -0.00028
Eu30 0.00043 -0.00094 -0.00076
Yb1 0.00048 0.00011 -0.00016
Yb2 -0.00014 0.00042 -0.00056
Yb3 -0.00023 0.00082 -0.00016
Yb4 0.00022 -0.00031 -0.00026
Yb5 0.00021 -0.00011 -0.00030
Yb6 -0.00022 0.00045 0.00048
Yb7 0.00026 -0.00020 0.00077
Yb8 -0.00472 -0.00301 0.00382
Yb9 -0.00008 -0.00110 0.00064
Yb10 -0.00070 -0.00005 -0.00102
Yb11 -0.00038 0.00023 -0.00001
Yb12 0.00002 0.00039 0.00027
Yb13 -0.00464 -0.00364 0.00453
Yb14 -0.00028 0.00007 0.00040
Yb15 -0.00071 -0.00022 -0.00304
Yb16 -0.00003 -0.00015 -0.00038
Sm1 0.00049 0.00134 -0.00024
Sm2 -0.00001 -0.00029 -0.00029
Sm3 0.00044 -0.00049 0.00041
Sm4 0.00035 0.00004 -0.00017
Sm5 -0.00029 -0.00020 0.00079
Sm6 0.00082 0.00066 0.00017
Sm7 -0.00025 -0.00012 -0.00009
Sm8 0.00033 0.00126 -0.00042

Eu22 moved by 0.00415 0.01441 -0.00001; energy -541683.673691
Eu1 -0.00073 -0.00084 -0.00111
Eu2 0.00139 0.00160 0.00069
Eu3 0.00031 0.00858 0.00284
Eu4 -0.00026 -0.00006 -0.00042
Eu5 0.00007 -0.00005 0.00019
Eu6 -0.00150 0.00054 -0.00042
Eu7 -0.00051 0.00096 0.00064
Eu8 0.00012 0.00015 0.00002
Eu9 0.00037 -0.00040 -0.00006
Eu10 -0.00003 -0.00001 0.00000
Eu11 -0.00039 -0.00019 0.00040
Eu12 0.00012 -0.00002 0.00007
Eu13 -0.00008 -0.00065 0.00014
Eu14 0.00003 -0.00021 -0.00036
Eu15 -0.00001 0.00012 -0.00017
Eu16 0.00056 -0.00009 -0.00029
Eu17 -0.00014 -0.00002 0.00221
Eu18 0.00031 0.00111 -0.00052
Eu19 -0.00184 0.00072 0.00000
Eu20 0.00115 0.00210 -0.00043
Eu21 0.00046 0.00056 0.00066
Eu22 -0.00981 -0.02754 -0.00028
Eu23 0.00047 -0.00028 0.00045
Eu24 -0.00016 0.00007 -0.00042
Eu25 -0.00025 0.00001 0.00073
Eu26 -0.00016 -0.00035 -0.00039
Eu27 -0.00018 0.00000 -0.00048
Eu28 0.00042 0.00095 0.00031
Eu29 0.00042 0.00029 0.00070
Eu30 -0.00017 -0.00116 -0.00028
Yb1 0.00094 0.00047 -0.00035
Yb2 -0.00034 -0.00035 -0.00144
Yb3 -0.00037 0.00055 -0.00005
Yb4 0.00029 -0.00019 -0.00042
Yb5 0.00015 -0.00017 -0.00001
Yb6 -0.00007 0.00025 0.00037
Yb7 0.00034 -0.00064 0.00071
Yb8 0.00364 0.00238 -0.00362
Yb9 0.00134 0.00852 0.00243
Yb10 0.00028 0.00007 -0.00082
Yb11 -0.00041 0.00024 0.00005
Yb12 0.00014 0.00046 0.00032
Yb13 0.00404 0.00262 -0.00402
Yb14 0.00004 0.00105 0.00030
Yb15 0.00069 0.00047 0.00144
Yb16 -0.00010 -0.00031 -0.00024
Sm1 -0.00076 -0.00117 0.00045
Sm2 -0.00006 -0.00045 -0.00036
Sm3 0.00040 -0.00026 0.00048
Sm4 0.00062 0.00135 0.00051
Sm5 -0.00052 -0.00030 0.00059
Sm6 0.00016 -0.00094 0.00006
Sm7 -0.00032 -0.00006 -0.00020
Sm8 -0.00003 0.00037 -0.00071

Eu22 moved by -0.00415 -0.01441 0.00001; energy -541683.673704
Eu1 -0.00023 0.00029 -0.00091
Eu2 -0.00154 -0.00067 -0.00012
Eu3 -0.00107 -0.00972 -0.00139
Eu4 0.00027 -0.00047 -0.00009
Eu5 0.00042 0.00071 -0.00031
Eu6 0.00184 -0.00151 0.00026
Eu7 -0.00004 -0.00034 -0.00068
Eu8 -0.00013 -0.00025 0.00059
Eu9 0.00011 -0.00076 0.00058
Eu10 -0.00013 0.00029 0.00026
Eu11 -0.00011 -0.00026 0.00012
Eu12 -0.00033 -0.00011 0.00007
Eu13 -0.00013 -0.00124 -0.00037
Eu14 -0.00017 -0.00019 -0.00069
Eu15 -0.00003 0.00026 -0.00003
Eu16 -0.00012 -0.00067 0.00016
Eu17 -0.00113 -0.00023 -0.00177
Eu18 -0.00014 -0.00098 -0.00040
Eu19 0.00189 -0.00028 0.00020
Eu20 -0.00143 -0.00089 -0.00082
Eu21 0.00010 0.00050 0.00054
Eu22 0.00933 0.02748 0.00104
Eu23 0.00072 -0.00007 -0.00010
Eu24 -0.00007 0.00020 -0.00019
Eu25 -0.00037 -0.00038 0.00042
Eu26 0.00004 -0.00017 0.00057
Eu27 -0.00072 -0.00025 -0.00012
Eu28 -0.00004 -0.00096 -0.00050
Eu29 0.00036 0.00041 -0.00022
Eu30 0.00017 -0.00039 -0.00071
Yb1 0.00000 0.00033 -0.00009
Yb2 0.00008 0.00077 -0.00025
Yb3 0.00009 0.00051 0.00022
Yb4 0.00026 -0.00047 -0.00020
Yb5 0.00017 -0.00010 -0.00019
Yb6 0.00015 0.00020 0.00038
Yb7 -0.00007 0.00066 0.00086
Yb8 -0.00418 -0.00294 0.00357
Yb9 -0.00072 -0.00850 -0.00090
Yb10 -0.00063 -0.00038 -0.00113
Yb11 -0.00016 0.00007 0.00013
Yb12 0.00017 0.00013 -0.00002
Yb13 -0.00431 -0.00303 0.00401
Yb14 -0.00050 -0.00048 0.00055
Yb15 -0.00012 -0.00030 -0.00195
Yb16 0.00012 -0.00019 -0.00041
Sm1 0.00060 0.00235 -0.00048
Sm2 0.00000 -0.00013 -0.00049
Sm3 0.00053 -0.00055 0.00057
Sm4 0.00042 -0.00025 0.00002
Sm5 -0.00019 -0.00008 0.00037
Sm6 0.00098 0.00141 0.00021
Sm7 -0.00033 0.00007 -0.00010
Sm8 0.00040 0.00145 -0.00017

Eu22 moved by 0.00110 0.00364 0.01451; energy -541683.673713
Eu1 -0.00064 -0.00068 -0.00093
Eu2 0.00097 0.00127 0.00109
Eu3 0.00011 0.00345 0.00142
Eu4 -0.00033 -0.00027 -0.00043
Eu5 0.00072 0.00046 -0.00008
Eu6 0.00080 -0.00088 0.00017
Eu7 -0.00099 0.00095 0.00112
Eu8 -0.00060 0.00002 -0.00022
Eu9 0.00004 -0.00058 0.00015
Eu10 0.00018 -0.00020 0.00046
Eu11 -0.00020 -0.00015 0.00013
Eu12 -0.00005 -0.00004 0.00028
Eu13 -0.00009 -0.00070 0.00010
Eu14 -0.00026 -0.00003 -0.00060
Eu15 -0.00034 0.00012 0.00022
Eu16 0.00029 -0.00034 -0.00011
Eu17 0.00228 0.00099 0.00981
Eu18 0.00040 0.00044 0.00041
Eu19 0.00085 -0.00028 -0.00007
Eu20 0.00040 0.00136 0.00004
Eu21 0.00022 0.00025 0.00064
Eu22 -0.00317 -0.00757 -0.02816
Eu23 0.00058 -0.00001 -0.00107
Eu24 -0.00044 -0.00001 -0.00033
Eu25 -0.00018 0.00004 0.00106
Eu26 0.00002 -0.00052 0.00026
Eu27 -0.00060 -0.00040 -0.00018
Eu28 0.00013 0.00066 0.00162
Eu29 0.00060 0.00040 0.00025
Eu30 0.00046 -0.00085 -0.00070
Yb1 0.00054 0.00037 -0.00017
Yb2 -0.00042 -0.00029 -0.00148
Yb3 -0.00002 0.00036 0.00001
Yb4 0.00027 -0.00034 -0.00027
Yb5 0.00033 -0.00007 -0.00059
Yb6 -0.00017 0.00021 0.00033
Yb7 0.00030 -0.00029 0.00073
Yb8 -0.00290 -0.00209 0.00291
Yb9 0.00058 0.00371 0.00162
Yb10 -0.00012 0.00004 -0.00067
Yb11 -0.00025 0.00004 0.00017
Yb12 0.00018 0.00068 0.00015
Yb13 -0.00319 -0.00216 0.00292
Yb14 -0.00016 0.00044 0.00031
Yb15 0.00269 0.00079 0.00900
Yb16 0.00014 -0.00023 -0.00040
Sm1 0.00014 0.00047 0.00025
Sm2 -0.00008 -0.00012 -0.00054
Sm3 0.00062 -0.00031 0.00054
Sm4 0.00074 0.00103 0.00005
Sm5 -0.00051 0.00000 0.00022
Sm6 0.00079 0.00027 0.00005
Sm7 -0.00040 0.00002 -0.00030
Sm8 -0.00024 0.00043 -0.00133

Eu22 moved by -0.00110 -0.00364 -0.01451; energy -541683.673673
Eu1 -0.00033 0.00014 -0.00109
Eu2 -0.00106 -0.00030 -0.00051
Eu3 -0.00087 -0.00438 0.00006
Eu4 0.00030 -0.00025 -0.00009
Eu5 -0.00024 0.00019 -0.00003
Eu6 -0.00048 -0.00008 -0.00031
Eu7 0.00050 -0.00038 -0.00120
Eu8 0.00061 -0.00014 0.00086
Eu9 0.00044 -0.00058 0.00033
Eu10 -0.00034 0.00048 -0.00019
Eu11 -0.00029 -0.00032 0.00039
Eu12 -0.00017 -0.00009 -0.00012
Eu13 -0.00011 -0.00120 -0.00035
Eu14 0.00012 -0.00036 -0.00047
Eu15 0.00030 0.00025 -0.00044
Eu16 0.00015 -0.00040 -0.00002
Eu17 -0.00348 -0.00126 -0.00916
Eu18 -0.00021 -0.00036 -0.00129
Eu19 -0.00077 0.00069 0.00021
Eu20 -0.00073 -0.00016 -0.00131
Eu21 0.00032 0.00080 0.00054
Eu22 0.00265 0.00748 0.02897
Eu23 0.00061 -0.00033 0.00137
Eu24 0.00020 0.00031 -0.00027
Eu25 -0.00043 -0.00042 0.00010
Eu26 -0.00014 -0.00001 -0.00008
Eu27 -0.00030 0.00015 -0.00042
Eu28 0.00022 -0.00064 -0.00175
Eu29 0.00019 0.00030 0.00022
Eu30 -0.00045 -0.00069 -0.00028
Yb1 0.00040 0.00044 -0.00025
Yb2 0.00017 0.00071 -0.00020
Yb3 -0.00027 0.00071 0.00016
Yb4 0.00027 -0.00034 -0.00035
Yb5 -0.00001 -0.00020 0.00041
Yb6 0.00024 0.00024 0.00042
Yb7 -0.00004 0.00033 0.00085
Yb8 0.00241 0.00154 -0.00299
Yb9 -0.00001 -0.00391 -0.00015
Yb10 -0.00024 -0.00031 -0.00131
Yb11 -0.00032 0.00025 0.00001
Yb12 0.00012 -0.00009 0.00016
Yb13 0.00288 0.00174 -0.00290
Yb14 -0.00030 0.00013 0.00055
Yb15 -0.00221 -0.00063 -0.00978
Yb16 -0.00012 -0.00027 -0.00025
Sm1 -0.00029 0.00070 -0.00028
Sm2 0.00003 -0.00045 -0.00031
Sm3 0.00030 -0.00050 0.00051
Sm4 0.00031 0.00009 0.00047
Sm5 -0.00019 -0.00036 0.00072
Sm6 0.00036 0.00022 0.00024
Sm7 -0.00024 -0.00002 0.00001
Sm8 0.00060 0.00139 0.00045

Eu23 moved by 0.01500 -0.00004 -0.00004; energy -541683.673707
Eu1 -0.00048 -0.00014 -0.00091
Eu2 -0.00019 0.00053 -0.00003
Eu3 -0.00042 -0.00034 0.00068
Eu4 -0.00006 -0.00041 -0.00060
Eu5 0.00045 0.00046 0.00029
Eu6 0.00011 -0.00064 -0.00033
Eu7 -0.00025 0.00032 0.00075
Eu8 -0.00010 -0.00018 0.00022
Eu9 0.00014 0.00023 0.00038
Eu10 0.00703 -0.00403 0.00127
Eu11 -0.00004 -0.00048 0.00040
Eu12 -0.00031 -0.00012 0.00039
Eu13 -0.00010 -0.00072 -0.00008
Eu14 -0.00006 0.00014 -0.00084
Eu15 0.00899 -0.00477 0.00124
Eu16 0.00022 -0.00041 -0.00033
Eu17 0.00408 0.00295 -0.00429
Eu18 0.00009 0.00010 -0.00054
Eu19 -0.00011 0.00017 0.00029
Eu20 -0.00009 0.00034 -0.00052
Eu21 -0.00054 0.00084 0.00027
Eu22 -0.00022 -0.00016 0.00042
Eu23 -0.03242 -0.00008 0.00020
Eu24 0.00038 -0.00016 -0.00038
Eu25 0.00249 0.00140 0.00135
Eu26 0.00000 -0.00080 0.00043
Eu27 0.00032 -0.00036 0.00005
Eu28 0.00058 -0.00005 -0.00014
Eu29 0.00130 -0.00018 -0.00024
Eu30 -0.00024 -0.00059 -0.00090
Yb1 0.00041 0.00063 0.00011
Yb2 0.00084 0.00055 0.00218
Yb3 -0.00025 0.00043 0.00001
Yb4 0.00543 0.00282 -0.00507
Yb5 0.00012 0.00031 -0.00007
Yb6 0.00023 0.00022 0.00051
Yb7 0.00019 0.00002 0.00086
Yb8 0.00061 0.00031 0.00281
Yb9 0.00006 0.00000 0.00066
Yb10 0.00035 -0.00017 -0.00082
Yb11 -0.00012 0.00000 -0.00010
Yb12 -0.00019 0.00043 -0.00027
Yb13 -0.00012 -0.00029 -0.00001
Yb14 -0.00017 0.00027 0.00053
Yb15 0.00021 -0.00011 -0.00049
Yb16 0.00145 0.00009 -0.00033
Sm1 -0.00015 0.00061 0.00024
Sm2 -0.00019 -0.00092 -0.00038
Sm3 0.00080 -0.00004 0.00074
Sm4 0.00067 0.00060 0.00024
Sm5 -0.00025 -0.00040 0.00066
Sm6 0.00016 -0.00006 -0.00018
Sm7 -0.00098 0.00109 0.00005
Sm8 0.00043 0.00061 -0.00052

Eu23 moved by -0.01500 0.00004 0.00004; energy -541683.673628
Eu1 -0.00048 -0.00041 -0.00112
Eu2 0.00008 0.00044 0.00059
Eu3 -0.00035 -0.00057 0.00081
Eu4 0.00002 -0.00014 0.00008
Eu5 0.00005 0.00020 -0.00042
Eu6 0.00025 -0.00033 0.00019
Eu7 -0.00027 0.00029 -0.00079
Eu8 0.00011 0.00007 0.00042
Eu9 0.00036 -0.00136 0.00013
Eu10 -0.00705 0.00421 -0.00100
Eu11 -0.00045 0.00000 0.00013
Eu12 0.00010 -0.00002 -0.00023
Eu13 -0.00009 -0.00118 -0.00017
Eu14 -0.00006 -0.00053 -0.00021
Eu15 -0.00919 0.00522 -0.00151
Eu16 0.00022 -0.00034 0.00019
Eu17 -0.00530 -0.00319 0.00465
Eu18 0.00009 0.00001 -0.00036
Eu19 0.00015 0.00027 -0.00014
Eu20 -0.00024 0.00085 -0.00075
Eu21 0.00109 0.00023 0.00092
Eu22 -0.00024 0.00010 0.00037
Eu23 0.03370 -0.00029 0.00006
Eu24 -0.00063 0.00046 -0.00022
Eu25 -0.00304 -0.00173 -0.00015
Eu26 -0.00012 0.00029 -0.00025
Eu27 -0.00123 0.00014 -0.00068
Eu28 -0.00019 0.00002 0.00000
Eu29 -0.00048 0.00089 0.00072
Eu30 0.00024 -0.00095 -0.00009
Yb1 0.00053 0.00018 -0.00053
Yb2 -0.00111 -0.00014 -0.00385
Yb3 -0.00005 0.00062 0.00017
Yb4 -0.00497 -0.00356 0.00456
Yb5 0.00020 -0.00058 -0.00013
Yb6 -0.00015 0.00022 0.00024
Yb7 0.00007 0.00001 0.00071
Yb8 -0.00106 -0.00083 -0.00292
Yb9 0.00051 -0.00024 0.00081
Yb10 -0.00070 -0.00011 -0.00117
Yb11 -0.00045 0.00030 0.00029
Yb12 0.00050 0.00017 0.00059
Yb13 -0.00021 -0.00015 0.00005
Yb14 -0.00029 0.00031 0.00033
Yb15 0.00035 0.00029 -0.00004
Yb16 -0.00152 -0.00064 -0.00035
Sm1 0.00000 0.00058 -0.00026
Sm2 0.00013 0.00036 -0.00047
Sm3 0.00012 -0.00077 0.00030
Sm4 0.00038 0.00051 0.00028
Sm5 -0.00045 0.00002 0.00030
Sm6 0.00100 0.00054 0.00046
Sm7 0.00031 -0.00108 -0.00038
Sm8 -0.00007 0.00119 -0.00035

Eu23 moved by 0.00415 0.01441 -0.00001; energy -541683.673693
Eu1 -0.00033 -0.00026 -0.00111
Eu2 -0.00014 0.00057 0.00034
Eu3 -0.00038 -0.00040 0.00069
Eu4 -0.00025 -0.00044 -0.00013
Eu5 0.00036 0.00058 -0.00020
Eu6 0.00026 -0.00066 -0.00027
Eu7 -0.00008 0.00025 0.00052
Eu8 -0.00027 0.00036 0.00059
Eu9 0.00095 0.00822 0.00244
Eu10 -0.00202 0.00061 -0.00023
Eu11 -0.00031 -0.00044 0.00021
Eu12 -0.00012 -0.00047 0.00026
Eu13 0.00019 0.00015 -0.00001
Eu14 0.00018 0.00025 -0.00064
Eu15 -0.00249 0.00072 -0.00045
Eu16 0.00028 -0.00038 0.00006
Eu17 0.00380 0.00174 -0.00357
Eu18 0.00054 0.00036 -0.00070
Eu19 -0.00021 0.00006 -0.00026
Eu20 -0.00043 0.00058 -0.00044
Eu21 0.00050 0.00071 0.00051
Eu22 -0.00045 -0.00011 0.00058
Eu23 -0.00852 -0.02817 0.00007
Eu24 -0.00032 0.00041 -0.00023
Eu25 0.00193 0.00106 0.00107
Eu26 -0.00054 -0.00176 0.00021
Eu27 -0.00034 0.00099 -0.00076
Eu28 0.00022 0.00084 -0.00106
Eu29 -0.00012 0.00121 0.00095
Eu30 0.00018 -0.00082 -0.00047
Yb1 0.00046 0.00042 0.00002
Yb2 0.00048 0.00051 0.00118
Yb3 -0.00029 0.00050 0.00003
Yb4 0.00445 0.00231 -0.00455
Yb5 0.00049 0.00076 0.00006
Yb6 -0.00004 0.00021 0.00026
Yb7 0.00007 0.00005 0.00067
Yb8 0.00067 0.00016 0.00257
Yb9 0.00043 0.00012 0.00069
Yb10 0.00010 0.00044 -0.00091
Yb11 -0.00034 0.00021 0.00009
Yb12 0.00021 0.00039 0.00008
Yb13 -0.00022 -0.00019 0.00004
Yb14 -0.00023 0.00028 0.00059
Yb15 0.00002 -0.00073 -0.00079
Yb16 0.00071 0.00059 -0.00011
Sm1 -0.00024 0.00036 -0.00023
Sm2 -0.00019 -0.00036 -0.00050
Sm3 0.00068 -0.00094 0.00071
Sm4 0.00066 0.00073 0.00031
Sm5 -0.00039 -0.00022 0.00048
Sm6 0.00029 -0.00031 -0.00010
Sm7 0.00042 0.00915 0.00177
Sm8 -0.00021 -0.00027 -0.00053

Eu23 moved by -0.00415 -0.01441 0.00001; energy -541683.673697
Eu1 -0.00063 -0.00029 -0.00091
Eu2 0.00003 0.00038 0.00023
Eu3 -0.00038 -0.00051 0.00080
Eu4 0.00023 -0.00010 -0.00038
Eu5 0.00014 0.00008 0.00009
Eu6 0.00010 -0.00032 0.00014
Eu7 -0.00045 0.00035 -0.00057
Eu8 0.00025 -0.00046 0.00004
Eu9 -0.00047 -0.00959 -0.00201
Eu10 0.00184 -0.00033 0.00049
Eu11 -0.00019 -0.00003 0.00031
Eu12 -0.00009 0.00032 -0.00010
Eu13 -0.00040 -0.00205 -0.00023
Eu14 -0.00032 -0.00064 -0.00041
Eu15 0.00249 -0.00036 0.00024
Eu16 0.00015 -0.00037 -0.00019
Eu17 -0.00503 -0.00199 0.00399
Eu18 -0.00036 -0.00024 -0.00020
Eu19 0.00025 0.00040 0.00042
Eu20 0.00011 0.00062 -0.00082
Eu21 0.00005 0.00037 0.00068
Eu22 -0.00002 0.00005 0.00020
Eu23 0.00973 0.02794 0.00024
Eu24 0.00007 -0.00011 -0.00038
Eu25 -0.00251 -0.00145 0.00009
Eu26 0.00043 0.00124 -0.00003
Eu27 -0.00056 -0.00126 0.00018
Eu28 0.00015 -0.00082 0.00086
Eu29 0.00092 -0.00053 -0.00050
Eu30 -0.00019 -0.00073 -0.00053
Yb1 0.00048 0.00039 -0.00045
Yb2 -0.00076 -0.00010 -0.00290
Yb3 0.00000 0.00056 0.00015
Yb4 -0.00397 -0.00300 0.00400
Yb5 -0.00017 -0.00102 -0.00026
Yb6 0.00012 0.00025 0.00049
Yb7 0.00018 -0.00003 0.00089
Yb8 -0.00114 -0.00068 -0.00266
Yb9 0.00015 -0.00036 0.00079
Yb10 -0.00045 -0.00071 -0.00107
Yb11 -0.00022 0.00009 0.00009
Yb12 0.00010 0.00020 0.00023
Yb13 -0.00011 -0.00024 -0.00001
Yb14 -0.00023 0.00030 0.00026
Yb15 0.00053 0.00089 0.00023
Yb16 -0.00074 -0.00112 -0.00056
Sm1 0.00009 0.00083 0.00020
Sm2 0.00013 -0.00021 -0.00035
Sm3 0.00026 0.00012 0.00034
Sm4 0.00039 0.00037 0.00021
Sm5 -0.00033 -0.00016 0.00047
Sm6 0.00086 0.00078 0.00039
Sm7 -0.00104 -0.00888 -0.00204
Sm8 0.00058 0.00210 -0.00033

Eu23 moved by 0.00110 0.00364 0.01451; energy -541683.673663
Eu1 -0.00047 -0.00036 -0.00112
Eu2 -0.00012 0.00059 0.00048
Eu3 -0.00040 -0.00042 0.00069
Eu4 -0.00032 -0.00032 0.00002
Eu5 0.00019 0.00028 -0.00003
Eu6 0.00001 -0.00049 0.00012
Eu7 0.00003 0.00053 0.00030
Eu8 0.00013 0.00016 0.00043
Eu9 0.00048 0.00359 0.00108
Eu10 0.00038 -0.00020 -0.00001
Eu11 -0.00008 -0.00047 0.00028
Eu12 0.00024 -0.00007 -0.00007
Eu13 -0.00013 -0.00059 -0.00023
Eu14 -0.00019 0.00000 -0.00037
Eu15 0.00120 -0.00054 0.00003
Eu16 0.00008 -0.00013 -0.00007
Eu17 -0.00406 -0.00198 0.00293
Eu18 0.00011 -0.00008 -0.00049
Eu19 -0.00003 -0.00012 0.00042
Eu20 -0.00010 0.00057 -0.00072
Eu21 0.00030 0.00071 0.00078
Eu22 0.00000 0.00015 -0.00084
Eu23 -0.00180 -0.00735 -0.03026
Eu24 -0.00028 0.00018 -0.00023
Eu25 0.00118 0.00064 0.00130
Eu26 0.00011 -0.00064 0.00032
Eu27 -0.00037 -0.00018 0.00049
Eu28 0.00017 -0.00065 0.00059
Eu29 -0.00083 0.00185 0.00207
Eu30 -0.00049 -0.00076 -0.00094
Yb1 0.00064 0.00044 -0.00004
Yb2 0.00280 0.00131 0.00934
Yb3 -0.00009 0.00061 0.00001
Yb4 -0.00277 -0.00216 0.00261
Yb5 0.00029 0.00017 -0.00012
Yb6 0.00027 0.00009 0.00036
Yb7 0.00011 -0.00003 0.00065
Yb8 0.00268 0.00165 0.01031
Yb9 0.00032 -0.00017 0.00102
Yb10 0.00025 -0.00017 -0.00070
Yb11 -0.00047 0.00025 0.00011
Yb12 -0.00016 0.00037 -0.00030
Yb13 -0.00030 -0.00026 0.00025
Yb14 -0.00017 0.00054 -0.00020
Yb15 0.00002 -0.00064 -0.00082
Yb16 0.00019 -0.00004 0.00048
Sm1 0.00005 0.00004 0.00021
Sm2 -0.00002 -0.00042 -0.00055
Sm3 0.00030 -0.00036 0.00064
Sm4 0.00047 0.00069 0.00043
Sm5 0.00008 -0.00042 0.00028
Sm6 0.00029 0.00001 -0.00071
Sm7 -0.00003 0.00380 0.00000
Sm8 0.00035 0.00064 -0.00031

Eu23 moved by -0.00110 -0.00364 -0.01451; energy -541683.673700
Eu1 -0.00050 -0.00018 -0.00090
Eu2 0.00000 0.00035 0.00009
Eu3 -0.00036 -0.00050 0.00080
Eu4 0.00029 -0.00023 -0.00054
Eu5 0.00031 0.00038 -0.00009
Eu6 0.00034 -0.00050 -0.00025
Eu7 -0.00055 0.00007 -0.00035
Eu8 -0.00015 -0.00025 0.00019
Eu9 -0.00001 -0.00479 -0.00056
Eu10 -0.00058 0.00051 0.00029
Eu11 -0.00041 0.00000 0.00024
Eu12 -0.00046 -0.00007 0.00023
Eu13 -0.00008 -0.00131 -0.00001
Eu14 0.00007 -0.00040 -0.00069
Eu15 -0.00120 0.00089 -0.00025
Eu16 0.00036 -0.00062 -0.00007
Eu17 0.00281 0.00174 -0.00248
Eu18 0.00006 0.00020 -0.00041
Eu19 0.00005 0.00058 -0.00027
Eu20 -0.00022 0.00063 -0.00054
Eu21 0.00025 0.00036 0.00042
Eu22 -0.00046 -0.00021 0.00164
Eu23 0.00303 0.00705 0.03057
Eu24 0.00004 0.00011 -0.00037
Eu25 -0.00180 -0.00103 -0.00016
Eu26 -0.00024 0.00013 -0.00013
Eu27 -0.00054 -0.00005 -0.00110
Eu28 0.00022 0.00064 -0.00074
Eu29 0.00159 -0.00110 -0.00156
Eu30 0.00048 -0.00079 -0.00004
Yb1 0.00030 0.00036 -0.00039
Yb2 -0.00298 -0.00087 -0.01074
Yb3 -0.00020 0.00044 0.00016
Yb4 0.00330 0.00146 -0.00321
Yb5 0.00004 -0.00043 -0.00008
Yb6 -0.00019 0.00036 0.00040
Yb7 0.00015 0.00004 0.00091
Yb8 -0.00325 -0.00224 -0.01070
Yb9 0.00025 -0.00007 0.00046
Yb10 -0.00056 -0.00013 -0.00132
Yb11 -0.00010 0.00005 0.00007
Yb12 0.00048 0.00023 0.00061
Yb13 -0.00003 -0.00018 -0.00021
Yb14 -0.00028 0.00005 0.00105
Yb15 0.00052 0.00079 0.00026
Yb16 -0.00019 -0.00046 -0.00113
Sm1 -0.00021 0.00116 -0.00022
Sm2 -0.00003 -0.00016 -0.00031
Sm3 0.00063 -0.00044 0.00041
Sm4 0.00058 0.00040 0.00009
Sm5 -0.00078 0.00004 0.00066
Sm6 0.00086 0.00047 0.00100
Sm7 -0.00060 -0.00376 -0.00030
Sm8 0.00001 0.00117 -0.00055

Eu24 moved by 0.01500 -0.00004 -0.00004; energy -541683.673681
Eu1 -0.00054 0.00011 -0.00112
Eu2 -0.00017 0.00056 0.00029
Eu3 -0.00036 -0.00062 0.00087
Eu4 -0.00009 -0.00033 -0.00041
Eu5 0.00063 0.00067 0.00246
Eu6 0.00001 -0.00070 -0.00005
Eu7 0.00434 0.00272 -0.00409
Eu8 0.00216 0.00098 0.00082
Eu9 0.00045 -0.00077 0.00054
Eu10 -0.00019 0.00034 0.00000
Eu11 -0.00049 0.00083 0.00051
Eu12 -0.00009 0.00082 0.00052
Eu13 -0.00014 -0.00121 0.00010
Eu14 -0.00029 -0.00094 -0.00017
Eu15 0.00101 -0.00042 -0.00088
Eu16 0.00006 -0.00051 -0.00044
Eu17 -0.00081 -0.00006 0.00075
Eu18 0.00026 -0.00019 -0.00051
Eu19 0.00009 0.00020 0.00072
Eu20 -0.00025 0.00077 -0.00082
Eu21 0.00023 0.00103 0.00439
Eu22 -0.00012 -0.00011 0.00008
Eu23 0.00110 -0.00053 0.00004
Eu24 -0.03258 -0.00035 -0.00029
Eu25 0.00171 0.00036 0.00068
Eu26 0.00005 0.00003 -0.00009
Eu27 -0.00059 0.00016 -0.00028
Eu28 0.00040 -0.00004 -0.00055
Eu29 0.00782 -0.00364 0.00140
Eu30 0.00012 -0.00083 -0.00058
Yb1 0.00041 0.00047 -0.00023
Yb2 -0.00030 0.00066 -0.00098
Yb3 -0.00012 0.00068 0.00009
Yb4 0.00002 -0.00021 -0.00030
Yb5 0.00925 -0.00490 0.00154
Yb6 -0.00002 0.00028 0.00051
Yb7 0.00014 -0.00010 0.00083
Yb8 -0.00021 -0.00016 -0.00009
Yb9 0.00039 -0.00009 0.00076
Yb10 -0.00008 -0.00020 -0.00107
Yb11 -0.00026 0.00041 -0.00010
Yb12 0.00002 0.00028 0.00012
Yb13 0.00055 -0.00002 0.00019
Yb14 0.00000 0.00013 0.00059
Yb15 -0.00023 0.00001 0.00006
Yb16 0.00010 -0.00026 -0.00041
Sm1 -0.00007 0.00039 0.00005
Sm2 0.00062 -0.00055 -0.00044
Sm3 0.00629 0.00304 -0.00518
Sm4 0.00046 0.00030 0.00051
Sm5 -0.00040 -0.00046 0.00038
Sm6 0.00052 0.00042 0.00006
Sm7 -0.00039 0.00015 0.00022
Sm8 -0.00036 0.00127 -0.00112

Eu24 moved by -0.01500 0.00004 0.00004; energy -541683.673664
Eu1 -0.00042 -0.00066 -0.00091
Eu2 0.00005 0.00040 0.00029
Eu3 -0.00040 -0.00030 0.00062
Eu4 0.00006 -0.00018 -0.00014
Eu5 -0.00014 -0.00002 -0.00260
Eu6 0.00035 -0.00028 -0.00008
Eu7 -0.00490 -0.00216 0.00410
Eu8 -0.00211 -0.00105 -0.00017
Eu9 0.00004 -0.00040 -0.00004
Eu10 0.00003 -0.00006 0.00026
Eu11 -0.00001 -0.00135 -0.00001
Eu12 -0.00011 -0.00092 -0.00033
Eu13 -0.00007 -0.00070 -0.00034
Eu14 0.00015 0.00054 -0.00089
Eu15 -0.00106 0.00078 0.00066
Eu16 0.00037 -0.00025 0.00031
Eu17 -0.00046 -0.00021 -0.00030
Eu18 -0.00006 0.00029 -0.00040
Eu19 -0.00006 0.00025 -0.00055
Eu20 -0.00007 0.00043 -0.00045
Eu21 0.00035 0.00004 -0.00318
Eu22 -0.00035 0.00005 0.00071
Eu23 0.00009 0.00018 0.00027
Eu24 0.03241 0.00059 -0.00031
Eu25 -0.00240 -0.00080 0.00046
Eu26 -0.00016 -0.00054 0.00027
Eu27 -0.00031 -0.00043 -0.00032
Eu28 -0.00002 0.00005 0.00037
Eu29 -0.00690 0.00424 -0.00089
Eu30 -0.00011 -0.00072 -0.00041
Yb1 0.00052 0.00033 -0.00020
Yb2 0.00003 -0.00025 -0.00071
Yb3 -0.00017 0.00039 0.00009
Yb4 0.00052 -0.00046 -0.00032
Yb5 -0.00914 0.00477 -0.00178
Yb6 0.00010 0.00018 0.00024
Yb7 0.00012 0.00012 0.00073
Yb8 -0.00027 -0.00037 0.00000
Yb9 0.00018 -0.00015 0.00071
Yb10 -0.00028 -0.00007 -0.00090
Yb11 -0.00031 -0.00010 0.00027
Yb12 0.00030 0.00033 0.00019
Yb13 -0.00089 -0.00039 -0.00013
Yb14 -0.00046 0.00045 0.00027
Yb15 0.00080 0.00017 -0.00060
Yb16 -0.00009 -0.00024 -0.00024
Sm1 -0.00008 0.00081 -0.00007
Sm2 -0.00067 -0.00006 -0.00040
Sm3 -0.00530 -0.00379 0.00614
Sm4 0.00060 0.00080 0.00001
Sm5 -0.00031 0.00009 0.00056
Sm6 0.00063 0.00006 0.00023
Sm7 -0.00028 -0.00014 -0.00052
Sm8 0.00074 0.00057 0.00026

Eu24 moved by 0.00415 0.01441 -0.00001; energy -541683.673697
Eu1 -0.00016 -0.00007 -0.00109
Eu2 0.00019 0.00058 0.00022
Eu3 -0.00053 -0.00041 0.00089
Eu4 -0.00023 0.00037 -0.00084
Eu5 0.00045 0.00040 0.00129
Eu6 -0.00022 -0.00047 -0.00005
Eu7 0.00381 0.00253 -0.00364
Eu8 0.00168 0.00113 0.00086
Eu9 -0.00002 -0.00057 0.00025
Eu10 0.00013 0.00129 0.00031
Eu11 0.00039 0.01178 0.00318
Eu12 0.00078 0.00851 0.00182
Eu13 -0.00039 -0.00082 0.00020
Eu14 -0.00043 -0.00162 -0.00036
Eu15 -0.00046 0.00104 0.00031
Eu16 -0.00004 -0.00081 -0.00032
Eu17 -0.00060 -0.00011 0.00049
Eu18 -0.00020 0.00005 -0.00028
Eu19 0.00030 0.00022 0.00013
Eu20 -0.00020 0.00079 -0.00058
Eu21 0.00093 -0.00020 0.00379
Eu22 -0.00028 -0.00009 0.00016
Eu23 0.00044 0.00008 0.00009
Eu24 -0.00965 -0.03068 -0.00092
Eu25 0.00088 0.00069 0.00069
Eu26 0.00021 0.00005 -0.00019
Eu27 -0.00017 -0.00079 -0.00039
Eu28 0.00020 -0.00027 -0.00048
Eu29 -0.00136 0.00131 0.00014
Eu30 0.00014 -0.00068 -0.00041
Yb1 0.00036 0.00019 -0.00033
Yb2 0.00022 0.00032 -0.00091
Yb3 0.00005 0.00127 0.00022
Yb4 0.00008 -0.00078 -0.00032
Yb5 -0.00175 0.00074 -0.00034
Yb6 0.00000 0.00027 0.00042
Yb7 0.00004 0.00002 0.00061
Yb8 -0.00018 -0.00016 0.00001
Yb9 0.00038 -0.00018 0.00073
Yb10 -0.00018 0.00000 -0.00095
Yb11 -0.00009 0.00042 -0.00018
Yb12 0.00000 -0.00036 0.00012
Yb13 0.00018 0.00036 -0.00005
Yb14 -0.00031 0.00030 0.00046
Yb15 0.00030 -0.00010 -0.00015
Yb16 -0.00003 0.00003 -0.00019
Sm1 -0.00011 0.00081 0.00029
Sm2 0.00016 0.00090 -0.00134
Sm3 0.00504 0.00172 -0.00362
Sm4 0.00040 0.00040 0.00009
Sm5 -0.00050 -0.00078 0.00009
Sm6 0.00072 0.00019 0.00018
Sm7 -0.00044 -0.00008 0.00018
Sm8 0.00008 0.00117 -0.00043

Eu24 moved by -0.00415 -0.01441 0.00001; energy -541683.673651
Eu1 -0.00082 -0.00048 -0.00093
Eu2 -0.00030 0.00038 0.00035
Eu3 -0.00024 -0.00052 0.00060
Eu4 0.00021 -0.00091 0.00033
Eu5 0.00004 0.00026 -0.00144
Eu6 0.00057 -0.00050 -0.00009
Eu7 -0.00438 -0.00194 0.00362
Eu8 -0.00166 -0.00125 -0.00022
Eu9 0.00051 -0.00060 0.00025
Eu10 -0.00030 -0.00101 -0.00005
Eu11 -0.00089 -0.01201 -0.00258
Eu12 -0.00101 -0.00886 -0.00170
Eu13 0.00019 -0.00109 -0.00043
Eu14 0.00029 0.00121 -0.00071
Eu15 0.00040 -0.00065 -0.00051
Eu16 0.00047 0.00005 0.00018
Eu17 -0.00066 -0.00016 -0.00004
Eu18 0.00039 0.00005 -0.00063
Eu19 -0.00026 0.00023 0.00004
Eu20 -0.00012 0.00041 -0.00069
Eu21 -0.00035 0.00128 -0.00256
Eu22 -0.00018 0.00004 0.00063
Eu23 0.00076 -0.00042 0.00022
Eu24 0.00941 0.03097 0.00029
Eu25 -0.00153 -0.00108 0.00046
Eu26 -0.00032 -0.00057 0.00036
Eu27 -0.00074 0.00053 -0.00020
Eu28 0.00018 0.00028 0.00031
Eu29 0.00212 -0.00059 0.00034
Eu30 -0.00014 -0.00087 -0.00058
Yb1 0.00058 0.00061 -0.00010
Yb2 -0.00048 0.00009 -0.00078
Yb3 -0.00034 -0.00022 -0.00005
Yb4 0.00046 0.00012 -0.00030
Yb5 0.00211 -0.00103 0.00015
Yb6 0.00007 0.00018 0.00034
Yb7 0.00021 0.00001 0.00095
Yb8 -0.00030 -0.00037 -0.00010
Yb9 0.00019 -0.00005 0.00074
Yb10 -0.00018 -0.00027 -0.00103
Yb11 -0.00048 -0.00012 0.00036
Yb12 0.00032 0.00097 0.00018
Yb13 -0.00051 -0.00079 0.00009
Yb14 -0.00015 0.00027 0.00040
Yb15 0.00025 0.00027 -0.00038
Yb16 0.00003 -0.00052 -0.00047
Sm1 -0.00003 0.00038 -0.00030
Sm2 -0.00023 -0.00145 0.00042
Sm3 -0.00406 -0.00252 0.00462
Sm4 0.00064 0.00071 0.00044
Sm5 -0.00020 0.00040 0.00086
Sm6 0.00043 0.00029 0.00011
Sm7 -0.00021 0.00010 -0.00048
Sm8 0.00028 0.00066 -0.00044

Eu24 moved by 0.00110 0.00364 0.01451; energy -541683.673663
Eu1 -0.00055 -0.00018 -0.00091
Eu2 -0.00014 0.00032 -0.00028
Eu3 -0.00037 -0.00043 0.00088
Eu4 -0.00011 -0.00037 0.00011
Eu5 0.00256 0.00130 0.00890
Eu6 0.00015 -0.00054 -0.00049
Eu7 -0.00338 -0.00138 0.00284
Eu8 0.00116 0.00058 0.00068
Eu9 0.00047 -0.00077 0.00026
Eu10 0.00006 0.00041 0.00015
Eu11 0.00012 0.00522 0.00135
Eu12 0.00037 0.00334 0.00038
Eu13 0.00008 -0.00067 -0.00020
Eu14 0.00013 -0.00058 -0.00034
Eu15 -0.00120 0.00154 0.00148
Eu16 -0.00004 -0.00021 -0.00062
Eu17 -0.00044 -0.00005 0.00026
Eu18 -0.00027 -0.00003 -0.00035
Eu19 0.00048 0.00038 -0.00002
Eu20 -0.00040 0.00072 -0.00070
Eu21 0.00442 0.00173 0.01269
Eu22 -0.00041 -0.00011 0.00033
Eu23 0.00048 -0.00001 0.00019
Eu24 -0.00271 -0.00826 -0.03292
Eu25 0.00057 0.00040 0.00113
Eu26 -0.00041 -0.00013 -0.00002
Eu27 -0.00060 -0.00029 -0.00037
Eu28 -0.00012 -0.00024 0.00006
Eu29 0.00174 0.00001 0.00062
Eu30 0.00007 -0.00081 -0.00008
Yb1 0.00036 0.00029 -0.00020
Yb2 -0.00013 0.00021 -0.00076
Yb3 -0.00019 0.00064 0.00008
Yb4 0.00012 -0.00034 -0.00037
Yb5 0.00098 -0.00071 -0.00014
Yb6 0.00020 0.00044 0.00020
Yb7 -0.00002 -0.00003 0.00073
Yb8 -0.00024 -0.00018 0.00012
Yb9 0.00038 -0.00021 0.00070
Yb10 -0.00018 -0.00030 -0.00081
Yb11 -0.00034 0.00014 0.00012
Yb12 0.00024 0.00022 0.00022
Yb13 -0.00026 -0.00001 0.00075
Yb14 -0.00006 0.00023 0.00051
Yb15 0.00077 -0.00003 -0.00026
Yb16 -0.00009 -0.00009 -0.00017
Sm1 0.00002 0.00077 0.00006
Sm2 0.00049 -0.00126 0.00093
Sm3 -0.00350 -0.00266 0.00345
Sm4 0.00059 0.00045 0.00045
Sm5 -0.00056 -0.00073 -0.00028
Sm6 0.00044 0.00040 0.00018
Sm7 -0.00012 0.00034 0.00005
Sm8 -0.00057 0.00140 -0.00067

Eu24 moved by -0.00110 -0.00364 -0.01451; energy -541683.673661
Eu1 -0.00041 -0.00038 -0.00111
Eu2 0.00002 0.00064 0.00084
Eu3 -0.00039 -0.00049 0.00061
Eu4 0.00007 -0.00016 -0.00065
Eu5 -0.00200 -0.00062 -0.00880
Eu6 0.00021 -0.00043 0.00035
Eu7 0.00285 0.00197 -0.00290
Eu8 -0.00118 -0.00071 -0.00008
Eu9 0.00002 -0.00039 0.00024
Eu10 -0.00023 -0.00012 0.00011
Eu11 -0.00060 -0.00568 -0.00085
Eu12 -0.00059 -0.00349 -0.00021
Eu13 -0.00029 -0.00124 -0.00004
Eu14 -0.00026 0.00019 -0.00072
Eu15 0.00120 -0.00121 -0.00175
Eu16 0.00047 -0.00055 0.00047
Eu17 -0.00083 -0.00021 0.00019
Eu18 0.00046 0.00012 -0.00056
Eu19 -0.00043 0.00008 0.00019
Eu20 0.00008 0.00049 -0.00055
Eu21 -0.00398 -0.00069 -0.01178
Eu22 -0.00006 0.00006 0.00046
Eu23 0.00072 -0.00034 0.00012
Eu24 0.00246 0.00853 0.03249
Eu25 -0.00118 -0.00078 0.00004
Eu26 0.00029 -0.00039 0.00019
Eu27 -0.00031 0.00004 -0.00021
Eu28 0.00051 0.00025 -0.00024
Eu29 -0.00101 0.00072 -0.00013
Eu30 -0.00008 -0.00073 -0.00090
Yb1 0.00057 0.00051 -0.00023
Yb2 -0.00013 0.00020 -0.00093
Yb3 -0.00010 0.00042 0.00009
Yb4 0.00042 -0.00034 -0.00025
Yb5 -0.00062 0.00042 -0.00006
Yb6 -0.00013 -0.00001 0.00057
Yb7 0.00027 0.00005 0.00084
Yb8 -0.00024 -0.00035 -0.00022
Yb9 0.00019 -0.00004 0.00077
Yb10 -0.00018 0.00003 -0.00117
Yb11 -0.00023 0.00017 0.00005
Yb12 0.00008 0.00038 0.00009
Yb13 -0.00010 -0.00040 -0.00066
Yb14 -0.00039 0.00035 0.00035
Yb15 -0.00022 0.00021 -0.00026
Yb16 0.00011 -0.00040 -0.00048
Sm1 -0.00016 0.00043 -0.00008
Sm2 -0.00054 0.00070 -0.00180
Sm3 0.00446 0.00190 -0.00239
Sm4 0.00044 0.00065 0.00007
Sm5 -0.00014 0.00037 0.00124
Sm6 0.00071 0.00007 0.00011
Sm7 -0.00053 -0.00034 -0.00034
Sm8 0.00095 0.00042 -0.00021

Eu25 moved by 0.01500 -0.00004 -0.00004; energy -541683.673660
Eu1 -0.00047 -0.00035 -0.00098
Eu2 -0.00007 0.00035 0.00017
Eu3 -0.00055 -0.00073 0.00113
Eu4 -0.00016 -0.00013 -0.00054
Eu5 0.00029 0.00040 0.00025
Eu6 0.00021 -0.00041 -0.00003
Eu7 0.00039 0.00085 0.00246
Eu8 0.00026 -0.00052 0.00002
Eu9 0.00022 -0.00041 0.00013
Eu10 -0.00028 0.00103 0.00031
Eu11 -0.00023 0.00004 0.00024
Eu12 0.00774 -0.00454 0.00150
Eu13 0.00022 -0.00113 0.00001
Eu14 -0.00008 -0.00031 -0.00048
Eu15 -0.00054 0.00048 0.00029
Eu16 0.00028 -0.00040 -0.00003
Eu17 -0.00002 0.00009 0.00297
Eu18 0.00023 0.00002 -0.00061
Eu19 0.00017 0.00022 0.00029
Eu20 -0.00025 0.00043 -0.00033
Eu21 0.00508 0.00383 -0.00437
Eu22 -0.00020 0.00003 0.00050
Eu23 0.00333 0.00132 0.00110
Eu24 0.00198 0.00083 0.00029
Eu25 -0.03511 -0.00108 -0.00008
Eu26 -0.00046 0.00006 0.00009
Eu27 -0.00080 -0.00061 -0.00005
Eu28 -0.00046 0.00030 -0.00064
Eu29 -0.00035 0.00047 0.00072
Eu30 0.00003 -0.00055 -0.00070
Yb1 0.00058 0.00039 -0.00031
Yb2 0.00509 0.00317 -0.00565
Yb3 0.00004 0.00039 0.00026
Yb4 0.00038 -0.00002 -0.00046
Yb5 0.00032 0.00116 0.00018
Yb6 -0.00006 0.00000 0.00059
Yb7 0.00011 0.00005 0.00073
Yb8 -0.00017 -0.00017 0.00024
Yb9 0.00036 -0.00015 0.00081
Yb10 -0.00034 -0.00025 -0.00107
Yb11 -0.00038 0.00014 0.00014
Yb12 0.00090 0.00010 0.00017
Yb13 -0.00027 -0.00037 -0.00010
Yb14 -0.00035 0.00007 0.00055
Yb15 0.00124 -0.00031 -0.00107
Yb16 0.00044 -0.00042 -0.00035
Sm1 -0.00005 0.00099 -0.00006
Sm2 -0.00005 -0.00086 -0.00042
Sm3 0.00029 0.00018 0.00035
Sm4 0.00038 0.00069 0.00016
Sm5 0.00046 -0.00008 0.00046
Sm6 0.00085 0.00014 0.00013
Sm7 0.00952 -0.00582 0.00149
Sm8 0.00040 0.00132 -0.00056

Eu25 moved by -0.01500 0.00004 0.00004; energy -541683.673650
Eu1 -0.00049 -0.00020 -0.00104
Eu2 -0.00004 0.00061 0.00040
Eu3 -0.00021 -0.00018 0.00035
Eu4 0.00013 -0.00041 0.00002
Eu5 0.00021 0.00026 -0.00037
Eu6 0.00015 -0.00057 -0.00010
Eu7 -0.00093 -0.00027 -0.00253
Eu8 -0.00026 0.00041 0.00061
Eu9 0.00027 -0.00077 0.00037
Eu10 0.00014 -0.00071 -0.00001
Eu11 -0.00026 -0.00050 0.00029
Eu12 -0.00781 0.00430 -0.00132
Eu13 -0.00043 -0.00078 -0.00025
Eu14 -0.00005 -0.00007 -0.00058
Eu15 0.00048 -0.00011 -0.00051
Eu16 0.00015 -0.00035 -0.00010
Eu17 -0.00123 -0.00034 -0.00248
Eu18 -0.00004 0.00008 -0.00030
Eu19 -0.00014 0.00023 -0.00013
Eu20 -0.00007 0.00077 -0.00094
Eu21 -0.00447 -0.00269 0.00546
Eu22 -0.00026 -0.00008 0.00028
Eu23 -0.00220 -0.00171 -0.00081
Eu24 -0.00214 -0.00049 -0.00086
Eu25 0.03450 0.00067 0.00123
Eu26 0.00035 -0.00059 0.00009
Eu27 -0.00011 0.00038 -0.00054
Eu28 0.00086 -0.00030 0.00048
Eu29 0.00117 0.00024 -0.00025
Eu30 -0.00003 -0.00100 -0.00028
Yb1 0.00036 0.00041 -0.00012
Yb2 -0.00542 -0.00282 0.00405
Yb3 -0.00033 0.00067 -0.00008
Yb4 0.00016 -0.00065 -0.00016
Yb5 -0.00002 -0.00147 -0.00040
Yb6 0.00014 0.00045 0.00016
Yb7 0.00015 -0.00002 0.00084
Yb8 -0.00031 -0.00037 -0.00035
Yb9 0.00021 -0.00009 0.00066
Yb10 -0.00001 -0.00002 -0.00091
Yb11 -0.00019 0.00016 0.00004
Yb12 -0.00059 0.00051 0.00012
Yb13 -0.00006 -0.00006 0.00014
Yb14 -0.00010 0.00051 0.00031
Yb15 -0.00069 0.00049 0.00055
Yb16 -0.00042 -0.00007 -0.00030
Sm1 -0.00009 0.00021 0.00004
Sm2 0.00000 0.00026 -0.00044
Sm3 0.00064 -0.00099 0.00070
Sm4 0.00066 0.00041 0.00036
Sm5 -0.00115 -0.00032 0.00047
Sm6 0.00029 0.00033 0.00016
Sm7 -0.01036 0.00598 -0.00185
Sm8 -0.00003 0.00049 -0.00029

Eu25 moved by 0.00415 0.01441 -0.00001; energy -541683.673665
Eu1 -0.00049 -0.00054 -0.00111
Eu2 -0.00002 0.00043 0.00032
Eu3 -0.00069 -0.00042 0.00105
Eu4 -0.00008 -0.00023 -0.00037
Eu5 0.00043 0.00037 0.00005
Eu6 0.00025 -0.00044 0.00002
Eu7 0.00024 0.00044 0.00158
Eu8 -0.00036 0.00010 0.00052
Eu9 0.00045 0.00044 0.00032
Eu10 0.00069 0.00875 0.00213
Eu11 0.00000 0.00056 0.00011
Eu12 -0.00212 0.00100 -0.00031
Eu13 -0.00022 -0.00091 -0.00029
Eu14 -0.00029 -0.00051 -0.00049
Eu15 -0.00032 0.00000 -0.00004
Eu16 0.00016 -0.00057 0.00008
Eu17 -0.00020 -0.00030 0.00252
Eu18 -0.00005 0.00035 -0.00034
Eu19 0.00019 0.00026 0.00003
Eu20 -0.00015 0.00060 -0.00038
Eu21 0.00454 0.00270 -0.00338
Eu22 -0.00016 0.00016 0.00061
Eu23 0.00285 0.00107 0.00092
Eu24 0.00103 0.00107 0.00023
Eu25 -0.01090 -0.03146 -0.00075
Eu26 0.00029 -0.00087 0.00017
Eu27 -0.00094 -0.00122 -0.00010
Eu28 0.00029 0.00023 -0.00025
Eu29 0.00009 0.00028 0.00048
Eu30 -0.00016 -0.00081 -0.00043
Yb1 0.00056 0.00034 -0.00024
Yb2 0.00446 0.00298 -0.00525
Yb3 -0.00025 0.00061 0.00004
Yb4 0.00065 -0.00008 -0.00039
Yb5 0.00150 0.01131 0.00209
Yb6 -0.00028 0.00021 0.00056
Yb7 0.00015 -0.00004 0.00084
Yb8 -0.00013 -0.00033 0.00015
Yb9 0.00018 -0.00012 0.00064
Yb10 -0.00025 -0.00042 -0.00115
Yb11 -0.00028 0.00044 0.00020
Yb12 0.00044 0.00067 0.00044
Yb13 -0.00030 -0.00070 -0.00033
Yb14 -0.00051 0.00017 0.00037
Yb15 0.00023 0.00097 0.00016
Yb16 -0.00008 -0.00013 -0.00037
Sm1 0.00008 0.00082 -0.00031
Sm2 -0.00029 -0.00158 -0.00039
Sm3 0.00092 -0.00024 0.00048
Sm4 0.00084 0.00066 -0.00002
Sm5 -0.00020 0.00073 0.00062
Sm6 0.00055 0.00031 0.00013
Sm7 -0.00259 0.00097 -0.00072
Sm8 0.00026 0.00181 -0.00058

Eu25 moved by -0.00415 -0.01441 0.00001; energy -541683.673674
Eu1 -0.00047 0.00000 -0.00092
Eu2 -0.00010 0.00052 0.00026
Eu3 -0.00007 -0.00050 0.00043
Eu4 0.00004 -0.00031 -0.00014
Eu5 0.00007 0.00028 -0.00016
Eu6 0.00011 -0.00053 -0.00015
Eu7 -0.00077 0.00016 -0.00165
Eu8 0.00035 -0.00021 0.00010
Eu9 0.00003 -0.00161 0.00018
Eu10 -0.00084 -0.00866 -0.00192
Eu11 -0.00048 -0.00102 0.00042
Eu12 0.00186 -0.00114 0.00045
Eu13 0.00002 -0.00099 0.00005
Eu14 0.00015 0.00012 -0.00057
Eu15 0.00027 0.00037 -0.00018
Eu16 0.00028 -0.00019 -0.00022
Eu17 -0.00105 0.00004 -0.00205
Eu18 0.00023 -0.00024 -0.00055
Eu19 -0.00015 0.00021 0.00014
Eu20 -0.00017 0.00059 -0.00089
Eu21 -0.00393 -0.00162 0.00453
Eu22 -0.00030 -0.00022 0.00018
Eu23 -0.00169 -0.00141 -0.00061
Eu24 -0.00123 -0.00075 -0.00082
Eu25 0.01023 0.03094 0.00190
Eu26 -0.00040 0.00034 0.00000
Eu27 0.00004 0.00099 -0.00050
Eu28 0.00010 -0.00022 0.00008
Eu29 0.00070 0.00042 0.00000
Eu30 0.00015 -0.00074 -0.00056
Yb1 0.00038 0.00046 -0.00019
Yb2 -0.00479 -0.00256 0.00362
Yb3 -0.00005 0.00046 0.00013
Yb4 -0.00010 -0.00059 -0.00022
Yb5 -0.00116 -0.01126 -0.00223
Yb6 0.00036 0.00024 0.00019
Yb7 0.00010 0.00006 0.00072
Yb8 -0.00034 -0.00021 -0.00025
Yb9 0.00039 -0.00013 0.00083
Yb10 -0.00010 0.00016 -0.00082
Yb11 -0.00029 -0.00014 -0.00002
Yb12 -0.00010 -0.00011 -0.00010
Yb13 -0.00003 0.00026 0.00037
Yb14 0.00005 0.00041 0.00048
Yb15 0.00031 -0.00081 -0.00069
Yb16 0.00010 -0.00036 -0.00028
Sm1 -0.00023 0.00039 0.00028
Sm2 0.00022 0.00099 -0.00045
Sm3 0.00000 -0.00057 0.00057
Sm4 0.00020 0.00044 0.00053
Sm5 -0.00050 -0.00111 0.00033
Sm6 0.00060 0.00017 0.00016
Sm7 0.00196 -0.00097 0.00042
Sm8 0.00010 0.00006 -0.00033

Eu25 moved by 0.00110 0.00364 0.01451; energy -541683.673655
Eu1 -0.00033 -0.00076 -0.00079
Eu2 -0.00030 0.00048 0.00035
Eu3 -0.00029 -0.00035 0.00001
Eu4 0.00018 -0.00038 -0.00058
Eu5 0.00080 0.00062 0.00016
Eu6 0.00020 -0.00046 0.00059
Eu7 0.00253 0.00172 0.00897
Eu8 -0.00035 -0.00011 0.00054
Eu9 0.00023 -0.00034 0.00015
Eu10 0.00031 0.00420 0.00111
Eu11 -0.00029 0.00020 0.00013
Eu12 0.00039 -0.00036 0.00012
Eu13 0.00021 -0.00119 -0.00025
Eu14 -0.00020 -0.00031 -0.00064
Eu15 0.00030 0.00014 -0.00026
Eu16 0.00016 -0.00039 -0.00014
Eu17 0.00261 0.00154 0.01143
Eu18 0.00003 0.00018 -0.00034
Eu19 0.00040 0.00004 0.00005
Eu20 0.00001 0.00082 -0.00136
Eu21 -0.00368 -0.00191 0.00350
Eu22 -0.00043 0.00024 0.00089
Eu23 0.00191 0.00044 0.00097
Eu24 0.00027 0.00046 0.00034
Eu25 -0.00381 -0.00922 -0.03254
Eu26 0.00012 -0.00031 0.00015
Eu27 -0.00035 -0.00033 -0.00040
Eu28 -0.00015 0.00012 -0.00054
Eu29 0.00087 0.00037 0.00033
Eu30 -0.00035 -0.00102 -0.00018
Yb1 0.00048 0.00042 -0.00002
Yb2 -0.00372 -0.00192 0.00272
Yb3 -0.00004 0.00057 0.00012
Yb4 0.00029 -0.00028 -0.00028
Yb5 0.00071 0.00442 0.00074
Yb6 0.00015 0.00041 0.00040
Yb7 0.00001 0.00000 0.00075
Yb8 0.00015 -0.00011 0.00019
Yb9 0.00040 -0.00031 0.00111
Yb10 -0.00013 -0.00032 -0.00120
Yb11 -0.00018 0.00045 0.00016
Yb12 0.00006 0.00059 0.00080
Yb13 -0.00029 -0.00056 -0.00045
Yb14 -0.00011 0.00035 0.00029
Yb15 -0.00050 0.00112 0.00140
Yb16 -0.00013 -0.00014 -0.00040
Sm1 -0.00019 0.00060 0.00021
Sm2 -0.00008 -0.00048 -0.00037
Sm3 0.00039 -0.00042 0.00065
Sm4 0.00018 0.00055 0.00016
Sm5 -0.00025 0.00032 0.00083
Sm6 0.00061 0.00014 0.00029
Sm7 0.00079 -0.00075 -0.00033
Sm8 0.00044 0.00112 0.00034

Eu25 moved by -0.00110 -0.00364 -0.01451; energy -541683.673660
Eu1 -0.00063 0.00021 -0.00123
Eu2 0.00018 0.00047 0.00021
Eu3 -0.00047 -0.00057 0.00147
Eu4 -0.00019 -0.00015 0.00006
Eu5 -0.00028 0.00004 -0.00027
Eu6 0.00015 -0.00052 -0.00072
Eu7 -0.00299 -0.00112 -0.00884
Eu8 0.00033 0.00000 0.00011
Eu9 0.00026 -0.00083 0.00035
Eu10 -0.00048 -0.00394 -0.00084
Eu11 -0.00021 -0.00066 0.00039
Eu12 -0.00065 0.00025 0.00003
Eu13 -0.00041 -0.00072 0.00000
Eu14 0.00006 -0.00008 -0.00042
Eu15 -0.00035 0.00024 0.00004
Eu16 0.00028 -0.00038 0.00001
Eu17 -0.00396 -0.00183 -0.01122
Eu18 0.00016 -0.00007 -0.00058
Eu19 -0.00037 0.00041 0.00010
Eu20 -0.00033 0.00038 0.00011
Eu21 0.00427 0.00300 -0.00230
Eu22 -0.00002 -0.00029 -0.00010
Eu23 -0.00071 -0.00077 -0.00063
Eu24 -0.00052 -0.00017 -0.00096
Eu25 0.00318 0.00885 0.03374
Eu26 -0.00024 -0.00021 0.00003
Eu27 -0.00055 0.00008 -0.00019
Eu28 0.00054 -0.00011 0.00039
Eu29 -0.00008 0.00035 0.00016
Eu30 0.00034 -0.00052 -0.00080
Yb1 0.00045 0.00038 -0.00041
Yb2 0.00342 0.00231 -0.00440
Yb3 -0.00025 0.00048 0.00005
Yb4 0.00027 -0.00039 -0.00033
Yb5 -0.00038 -0.00465 -0.00095
Yb6 -0.00007 0.00005 0.00035
Yb7 0.00025 0.00002 0.00082
Yb8 -0.00062 -0.00042 -0.00030
Yb9 0.00017 0.00007 0.00037
Yb10 -0.00022 0.00006 -0.00078
Yb11 -0.00039 -0.00015 0.00002
Yb12 0.00026 0.00000 -0.00048
Yb13 -0.00005 0.00013 0.00048
Yb14 -0.00035 0.00023 0.00056
Yb15 0.00099 -0.00089 -0.00187
Yb16 0.00014 -0.00036 -0.00026
Sm1 0.00004 0.00061 -0.00022
Sm2 0.00002 -0.00010 -0.00049
Sm3 0.00054 -0.00038 0.00040
Sm4 0.00086 0.00055 0.00035
Sm5 -0.00042 -0.00074 0.00008
Sm6 0.00054 0.00033 0.00000
Sm7 -0.00142 0.00073 0.00000
Sm8 -0.00007 0.00071 -0.00121

Eu26 moved by 0.01500 -0.00004 -0.00004; energy -541683.673627
Eu1 -0.00042 -0.00001 -0.00086
Eu2 -0.00003 0.00072 0.00007
Eu3 -0.00030 -0.00042 0.00064
Eu4 0.00009 -0.00046 -0.00025
Eu5 0.00020 0.00020 0.00004
Eu6 0.00014 -0.00054 -0.00018
Eu7 -0.00021 0.00004 0.00023
Eu8 0.00584 0.00365 -0.00482
Eu9 0.00499 0.00285 -0.00478
Eu10 0.00031 0.00041 -0.00015
Eu11 -0.00039 -0.00026 0.00032
Eu12 -0.00064 0.00014 0.00003
Eu13 0.00066 -0.00082 0.00299
Eu14 0.00845 -0.00490 0.00095
Eu15 -0.00007 0.00027 -0.00008
Eu16 0.00023 -0.00050 -0.00025
Eu17 -0.00077 -0.00036 0.00038
Eu18 0.00050 0.00025 0.00172
Eu19 -0.00007 0.00021 -0.00001
Eu20 0.00006 0.00078 -0.00082
Eu21 0.00044 0.00032 0.00052
Eu22 -0.00021 -0.00014 0.00051
Eu23 0.00066 -0.00069 0.00047
Eu24 -0.00002 0.00040 -0.00073
Eu25 -0.00071 0.00030 0.00067
Eu26 -0.03450 -0.00009 0.00084
Eu27 0.00090 0.00035 0.00047
Eu28 0.00031 -0.00013 -0.00034
Eu29 0.00029 -0.00009 0.00057
Eu30 -0.00005 -0.00077 -0.00068
Yb1 0.00036 0.00037 -0.00017
Yb2 0.00002 0.00036 -0.00087
Yb3 0.00045 0.00074 0.00036
Yb4 0.00049 0.00063 -0.00015
Yb5 0.01035 -0.00606 0.00126
Yb6 0.00009 0.00038 0.00079
Yb7 0.00021 -0.00002 0.00069
Yb8 -0.00019 -0.00021 -0.00010
Yb9 0.00026 -0.00015 0.00038
Yb10 -0.00032 -0.00024 -0.00087
Yb11 -0.00045 0.00027 -0.00024
Yb12 0.00038 0.00025 -0.00006
Yb13 -0.00070 0.00000 -0.00072
Yb14 -0.00041 0.00024 0.00039
Yb15 0.00096 -0.00018 -0.00022
Yb16 0.00061 -0.00043 -0.00026
Sm1 -0.00012 0.00088 0.00055
Sm2 -0.00059 -0.00052 -0.00004
Sm3 0.00160 -0.00013 0.00104
Sm4 0.00066 0.00057 -0.00026
Sm5 -0.00018 -0.00029 0.00063
Sm6 0.00048 0.00020 0.00043
Sm7 -0.00080 0.00185 0.00038
Sm8 0.00117 0.00072 -0.00056

Eu26 moved by -0.01500 0.00004 0.00004; energy -541683.673689
Eu1 -0.00055 -0.00054 -0.00116
Eu2 -0.00009 0.00023 0.00050
Eu3 -0.00047 -0.00050 0.00086
Eu4 -0.00012 -0.00008 -0.00027
Eu5 0.00028 0.00045 -0.00015
Eu6 0.00022 -0.00043 0.00005
Eu7 -0.00031 0.00056 -0.00029
Eu8 -0.00588 -0.00380 0.00553
Eu9 -0.00445 -0.00398 0.00519
Eu10 -0.00047 -0.00013 0.00041
Eu11 -0.00009 -0.00021 0.00021
Eu12 0.00041 -0.00028 0.00013
Eu13 -0.00083 -0.00108 -0.00322
Eu14 -0.00876 0.00462 -0.00204
Eu15 0.00003 0.00008 -0.00014
Eu16 0.00019 -0.00025 0.00012
Eu17 -0.00049 0.00008 0.00005
Eu18 -0.00032 -0.00016 -0.00265
Eu19 0.00012 0.00025 0.00016
Eu20 -0.00038 0.00043 -0.00045
Eu21 0.00012 0.00075 0.00068
Eu22 -0.00024 0.00009 0.00029
Eu23 0.00053 0.00034 -0.00016
Eu24 -0.00023 -0.00009 0.00013
Eu25 0.00009 -0.00067 0.00049
Eu26 0.03428 -0.00032 -0.00065
Eu27 -0.00175 -0.00056 -0.00103
Eu28 0.00008 0.00014 0.00017
Eu29 0.00050 0.00081 -0.00010
Eu30 0.00005 -0.00077 -0.00031
Yb1 0.00058 0.00044 -0.00026
Yb2 -0.00028 0.00006 -0.00083
Yb3 -0.00076 0.00033 -0.00018
Yb4 0.00004 -0.00135 -0.00049
Yb5 -0.00981 0.00563 -0.00143
Yb6 -0.00001 0.00006 -0.00004
Yb7 0.00004 0.00004 0.00088
Yb8 -0.00028 -0.00032 0.00001
Yb9 0.00032 -0.00009 0.00109
Yb10 -0.00003 -0.00002 -0.00111
Yb11 -0.00012 0.00004 0.00042
Yb12 -0.00006 0.00034 0.00037
Yb13 0.00036 -0.00043 0.00074
Yb14 -0.00006 0.00034 0.00048
Yb15 -0.00041 0.00038 -0.00033
Yb16 -0.00059 -0.00007 -0.00037
Sm1 -0.00003 0.00032 -0.00056
Sm2 0.00051 -0.00006 -0.00080
Sm3 -0.00075 -0.00072 -0.00002
Sm4 0.00038 0.00053 0.00078
Sm5 -0.00052 -0.00009 0.00031
Sm6 0.00066 0.00028 -0.00013
Sm7 0.00017 -0.00182 -0.00067
Sm8 -0.00081 0.00110 -0.00032

Eu26 moved by 0.00415 0.01441 -0.00001; energy -541683.673609
Eu1 -0.00042 -0.00014 -0.00103
Eu2 0.00008 0.00058 0.00014
Eu3 -0.00037 -0.00044 0.00084
Eu4 0.00005 -0.00006 -0.00016
Eu5 0.00005 0.00032 0.00000
Eu6 0.00016 -0.00060 0.00004
Eu7 -0.00041 0.00047 -0.00033
Eu8 0.00498 0.00229 -0.00382
Eu9 0.00485 0.00176 -0.00427
Eu10 0.00049 0.00052 -0.00015
Eu11 -0.00034 -0.00054 0.00039
Eu12 0.00031 -0.00098 0.00014
Eu13 0.00040 -0.00111 0.00213
Eu14 -0.00221 0.00027 -0.00082
Eu15 0.00030 0.00076 -0.00006
Eu16 0.00000 -0.00050 -0.00016
Eu17 -0.00067 0.00011 0.00034
Eu18 0.00056 0.00014 0.00154
Eu19 0.00009 0.00024 0.00015
Eu20 -0.00006 0.00076 -0.00060
Eu21 0.00020 0.00069 0.00063
Eu22 -0.00029 -0.00013 0.00020
Eu23 0.00008 -0.00167 0.00025
Eu24 0.00018 0.00045 -0.00037
Eu25 -0.00011 -0.00075 0.00071
Eu26 -0.00955 -0.03480 0.00083
Eu27 0.00003 0.00094 0.00021
Eu28 0.00021 -0.00059 -0.00040
Eu29 -0.00001 -0.00060 0.00047
Eu30 -0.00015 -0.00086 -0.00052
Yb1 0.00041 0.00039 -0.00045
Yb2 0.00009 0.00111 -0.00092
Yb3 0.00023 0.00098 -0.00013
Yb4 0.00137 0.01032 0.00229
Yb5 -0.00215 0.00078 -0.00033
Yb6 0.00017 0.00026 0.00073
Yb7 0.00018 0.00009 0.00079
Yb8 0.00001 -0.00012 -0.00032
Yb9 0.00040 0.00006 0.00069
Yb10 -0.00034 -0.00001 -0.00089
Yb11 -0.00029 0.00006 0.00010
Yb12 0.00004 0.00039 0.00022
Yb13 -0.00012 -0.00016 0.00001
Yb14 -0.00041 -0.00009 0.00014
Yb15 0.00032 0.00100 -0.00084
Yb16 -0.00009 0.00101 -0.00084
Sm1 0.00011 0.00065 0.00019
Sm2 -0.00025 -0.00037 -0.00029
Sm3 0.00092 -0.00019 0.00030
Sm4 0.00032 0.00035 0.00005
Sm5 -0.00045 -0.00025 0.00033
Sm6 0.00060 0.00008 0.00030
Sm7 0.00067 0.01551 0.00256
Sm8 -0.00012 0.00152 -0.00017

Eu26 moved by -0.00415 -0.01441 0.00001; energy -541683.673685
Eu1 -0.00055 -0.00040 -0.00099
Eu2 -0.00020 0.00039 0.00043
Eu3 -0.00040 -0.00048 0.00065
Eu4 -0.00008 -0.00048 -0.00036
Eu5 0.00045 0.00033 -0.00011
Eu6 0.00018 -0.00037 -0.00018
Eu7 -0.00011 0.00013 0.00027
Eu8 -0.00502 -0.00240 0.00449
Eu9 -0.00432 -0.00291 0.00472
Eu10 -0.00065 -0.00023 0.00040
Eu11 -0.00015 0.00006 0.00014
Eu12 -0.00052 0.00084 0.00001
Eu13 -0.00059 -0.00080 -0.00233
Eu14 0.00212 -0.00069 -0.00023
Eu15 -0.00034 -0.00040 -0.00018
Eu16 0.00042 -0.00025 0.00003
Eu17 -0.00060 -0.00038 0.00011
Eu18 -0.00038 -0.00002 -0.00249
Eu19 -0.00006 0.00020 0.00000
Eu20 -0.00026 0.00045 -0.00067
Eu21 0.00037 0.00037 0.00056
Eu22 -0.00018 0.00007 0.00060
Eu23 0.00111 0.00131 0.00007
Eu24 -0.00042 -0.00016 -0.00023
Eu25 -0.00051 0.00038 0.00046
Eu26 0.00946 0.03437 -0.00064
Eu27 -0.00095 -0.00119 -0.00079
Eu28 0.00017 0.00060 0.00024
Eu29 0.00081 0.00131 0.00001
Eu30 0.00015 -0.00068 -0.00045
Yb1 0.00053 0.00042 0.00002
Yb2 -0.00035 -0.00070 -0.00077
Yb3 -0.00051 0.00007 0.00029
Yb4 -0.00080 -0.01074 -0.00284
Yb5 0.00245 -0.00101 0.00012
Yb6 -0.00009 0.00019 0.00001
Yb7 0.00007 -0.00006 0.00078
Yb8 -0.00048 -0.00041 0.00022
Yb9 0.00017 -0.00030 0.00079
Yb10 -0.00002 -0.00025 -0.00110
Yb11 -0.00028 0.00024 0.00008
Yb12 0.00027 0.00020 0.00009
Yb13 -0.00021 -0.00027 0.00003
Yb14 -0.00005 0.00067 0.00070
Yb15 0.00024 -0.00088 0.00035
Yb16 0.00010 -0.00147 0.00016
Sm1 -0.00025 0.00054 -0.00019
Sm2 0.00020 -0.00020 -0.00055
Sm3 -0.00006 -0.00063 0.00072
Sm4 0.00072 0.00075 0.00048
Sm5 -0.00025 -0.00012 0.00062
Sm6 0.00056 0.00039 -0.00001
Sm7 -0.00133 -0.01586 -0.00295
Sm8 0.00048 0.00032 -0.00071

Eu26 moved by 0.00110 0.00364 0.01451; energy -541683.673667
Eu1 -0.00035 -0.00026 -0.00106
Eu2 -0.00009 0.00046 0.00041
Eu3 -0.00048 -0.00038 0.00081
Eu4 0.00007 -0.00008 -0.00028
Eu5 0.00033 0.00035 -0.00008
Eu6 0.00007 -0.00032 -0.00002
Eu7 -0.00003 0.00031 -0.00014
Eu8 -0.00386 -0.00263 0.00282
Eu9 -0.00362 -0.00299 0.00263
Eu10 -0.00028 0.00016 0.00018
Eu11 0.00004 -0.00021 0.00008
Eu12 -0.00010 -0.00031 0.00028
Eu13 0.00353 0.00009 0.01025
Eu14 0.00078 -0.00079 -0.00076
Eu15 0.00002 0.00038 -0.00021
Eu16 -0.00008 -0.00040 0.00018
Eu17 -0.00058 0.00007 0.00010
Eu18 0.00295 0.00146 0.00905
Eu19 -0.00011 0.00030 -0.00012
Eu20 -0.00020 0.00064 -0.00038
Eu21 0.00025 0.00073 0.00067
Eu22 -0.00012 -0.00057 0.00064
Eu23 0.00079 -0.00054 0.00037
Eu24 -0.00022 0.00000 -0.00035
Eu25 -0.00025 -0.00025 0.00065
Eu26 -0.00192 -0.00846 -0.03069
Eu27 -0.00009 0.00021 0.00066
Eu28 -0.00017 -0.00018 -0.00055
Eu29 0.00036 0.00001 0.00016
Eu30 -0.00006 -0.00079 -0.00043
Yb1 0.00050 0.00026 0.00002
Yb2 -0.00005 0.00046 -0.00094
Yb3 0.00025 0.00045 0.00026
Yb4 0.00069 0.00476 0.00107
Yb5 0.00088 -0.00081 -0.00003
Yb6 0.00050 0.00024 0.00071
Yb7 0.00002 0.00002 0.00082
Yb8 -0.00032 -0.00029 0.00002
Yb9 0.00026 0.00012 0.00061
Yb10 -0.00010 0.00002 -0.00107
Yb11 -0.00050 0.00018 -0.00014
Yb12 0.00011 0.00048 0.00019
Yb13 -0.00074 0.00005 -0.00047
Yb14 -0.00035 -0.00003 0.00029
Yb15 0.00037 -0.00030 0.00044
Yb16 0.00011 -0.00041 0.00057
Sm1 0.00033 0.00056 -0.00005
Sm2 0.00029 -0.00043 -0.00053
Sm3 0.00085 -0.00049 0.00122
Sm4 -0.00003 0.00034 0.00054
Sm5 -0.00014 -0.00045 0.00037
Sm6 0.00084 0.00037 -0.00026
Sm7 0.00018 0.00753 0.00050
Sm8 -0.00046 0.00127 0.00086

Eu26 moved by -0.00110 -0.00364 -0.01451; energy -541683.673685
Eu1 -0.00063 -0.00029 -0.00097
Eu2 -0.00002 0.00051 0.00016
Eu3 -0.00029 -0.00053 0.00069
Eu4 -0.00010 -0.00045 -0.00025
Eu5 0.00017 0.00031 -0.00003
Eu6 0.00028 -0.00064 -0.00011
Eu7 -0.00049 0.00030 0.00008
Eu8 0.00385 0.00250 -0.00219
Eu9 0.00412 0.00187 -0.00215
Eu10 0.00012 0.00013 0.00007
Eu11 -0.00052 -0.00026 0.00045
Eu12 -0.00012 0.00017 -0.00011
Eu13 -0.00381 -0.00202 -0.01072
Eu14 -0.00087 0.00038 -0.00030
Eu15 -0.00005 -0.00001 -0.00002
Eu16 0.00051 -0.00035 -0.00032
Eu17 -0.00069 -0.00035 0.00034
Eu18 -0.00269 -0.00133 -0.00972
Eu19 0.00015 0.00014 0.00025
Eu20 -0.00013 0.00056 -0.00088
Eu21 0.00031 0.00034 0.00052
Eu22 -0.00034 0.00051 0.00016
Eu23 0.00039 0.00017 -0.00007
Eu24 -0.00002 0.00030 -0.00025
Eu25 -0.00035 -0.00013 0.00052
Eu26 0.00180 0.00794 0.03094
Eu27 -0.00085 -0.00048 -0.00126
Eu28 0.00056 0.00019 0.00039
Eu29 0.00043 0.00071 0.00033
Eu30 0.00006 -0.00076 -0.00055
Yb1 0.00044 0.00054 -0.00044
Yb2 -0.00020 -0.00004 -0.00075
Yb3 -0.00058 0.00063 -0.00005
Yb4 -0.00013 -0.00539 -0.00170
Yb5 -0.00060 0.00057 -0.00017
Yb6 -0.00042 0.00022 0.00004
Yb7 0.00024 0.00000 0.00075
Yb8 -0.00015 -0.00024 -0.00012
Yb9 0.00031 -0.00035 0.00085
Yb10 -0.00026 -0.00027 -0.00091
Yb11 -0.00007 0.00012 0.00032
Yb12 0.00021 0.00012 0.00012
Yb13 0.00041 -0.00047 0.00051
Yb14 -0.00011 0.00060 0.00056
Yb15 0.00018 0.00046 -0.00098
Yb16 -0.00009 -0.00008 -0.00122
Sm1 -0.00047 0.00064 0.00004
Sm2 -0.00035 -0.00015 -0.00031
Sm3 0.00006 -0.00033 -0.00018
Sm4 0.00108 0.00075 0.00001
Sm5 -0.00056 0.00007 0.00057
Sm6 0.00031 0.00011 0.00055
Sm7 -0.00083 -0.00755 -0.00079
Sm8 0.00087 0.00050 -0.00181

Eu27 moved by 0.01500 -0.00004 -0.00004; energy -541683.673644
Eu1 -0.00048 -0.00030 -0.00064
Eu2 -0.00002 0.00044 0.00034
Eu3 -0.00021 -0.00087 0.00023
Eu4 -0.00028 -0.00067 -0.00047
Eu5 0.00026 0.00010 0.00031
Eu6 0.00035 -0.00030 -0.00003
Eu7 -0.00028 0.00021 0.00015
Eu8 0.00020 0.00068 -0.00007
Eu9 0.00098 -0.00035 0.00266
Eu10 0.00462 0.00296 -0.00423
Eu11 0.00958 -0.00568 0.00163
Eu12 0.00002 0.00033 0.00019
Eu13 -0.00019 -0.00093 0.00040
Eu14 0.00003 -0.00054 -0.00015
Eu15 0.00005 0.00024 0.00018
Eu16 -0.00021 0.00000 -0.00089
Eu17 -0.00065 0.00011 0.00010
Eu18 0.00534 0.00307 -0.00470
Eu19 0.00020 0.00000 0.00030
Eu20 -0.00031 0.00048 -0.00040
Eu21 0.00026 0.00048 0.00053
Eu22 -0.00038 0.00030 0.00017
Eu23 0.00138 -0.00029 0.00023
Eu24 -0.00025 0.00049 -0.00053
Eu25 -0.00065 -0.00060 0.00081
Eu26 0.00124 -0.00015 0.00033
Eu27 -0.03587 0.00117 -0.00092
Eu28 0.00030 -0.00007 -0.00021
Eu29 0.00015 0.00084 0.00010
Eu30 -0.00005 -0.00075 -0.00057
Yb1 0.00053 0.00040 -0.00013
Yb2 0.00016 0.00117 -0.00061
Yb3 -0.00034 0.00060 0.00030
Yb4 0.00931 -0.00516 0.00106
Yb5 0.00039 0.00088 0.00003
Yb6 0.00016 0.00031 0.00041
Yb7 0.00021 0.00006 0.00047
Yb8 -0.00037 -0.00035 0.00008
Yb9 0.00029 -0.00020 0.00091
Yb10 -0.00032 -0.00018 -0.00087
Yb11 -0.00029 0.00015 -0.00014
Yb12 0.00267 0.00126 0.00081
Yb13 0.00042 -0.00052 0.00025
Yb14 0.00051 0.00040 0.00001
Yb15 -0.00008 -0.00015 -0.00016
Yb16 -0.00018 -0.00014 -0.00073
Sm1 0.00060 0.00070 0.00357
Sm2 0.00041 -0.00060 -0.00056
Sm3 0.00061 -0.00057 0.00046
Sm4 0.00061 0.00055 0.00004
Sm5 -0.00056 -0.00039 0.00085
Sm6 0.00053 0.00018 -0.00015
Sm7 -0.00048 0.00020 -0.00043
Sm8 0.00013 0.00091 -0.00047

Eu27 moved by -0.01500 0.00004 0.00004; energy -541683.673658
Eu1 -0.00047 -0.00024 -0.00139
Eu2 -0.00009 0.00050 0.00023
Eu3 -0.00055 -0.00004 0.00125
Eu4 0.00026 0.00012 -0.00004
Eu5 0.00024 0.00056 -0.00042
Eu6 0.00001 -0.00067 -0.00010
Eu7 -0.00026 0.00039 -0.00021
Eu8 -0.00020 -0.00080 0.00070
Eu9 -0.00048 -0.00080 -0.00214
Eu10 -0.00472 -0.00266 0.00443
Eu11 -0.00991 0.00510 -0.00110
Eu12 -0.00024 -0.00047 -0.00003
Eu13 -0.00001 -0.00098 -0.00065
Eu14 -0.00018 0.00015 -0.00091
Eu15 -0.00010 0.00014 -0.00040
Eu16 0.00063 -0.00074 0.00075
Eu17 -0.00060 -0.00037 0.00035
Eu18 -0.00522 -0.00300 0.00386
Eu19 -0.00016 0.00046 -0.00014
Eu20 -0.00002 0.00071 -0.00087
Eu21 0.00030 0.00059 0.00067
Eu22 -0.00008 -0.00036 0.00061
Eu23 -0.00018 -0.00008 0.00012
Eu24 0.00002 -0.00019 -0.00008
Eu25 0.00004 0.00022 0.00035
Eu26 -0.00140 -0.00039 -0.00018
Eu27 0.03487 -0.00144 0.00033
Eu28 0.00009 0.00009 0.00005
Eu29 0.00064 -0.00013 0.00038
Eu30 0.00004 -0.00080 -0.00041
Yb1 0.00041 0.00040 -0.00031
Yb2 -0.00043 -0.00080 -0.00109
Yb3 0.00007 0.00047 -0.00013
Yb4 -0.00898 0.00462 -0.00172
Yb5 -0.00006 -0.00112 -0.00023
Yb6 -0.00008 0.00014 0.00034
Yb7 0.00005 -0.00005 0.00110
Yb8 -0.00011 -0.00019 -0.00019
Yb9 0.00029 -0.00003 0.00056
Yb10 -0.00004 -0.00009 -0.00111
Yb11 -0.00028 0.00015 0.00032
Yb12 -0.00224 -0.00059 -0.00045
Yb13 -0.00075 0.00012 -0.00024
Yb14 -0.00098 0.00019 0.00087
Yb15 0.00063 0.00033 -0.00037
Yb16 0.00020 -0.00036 0.00009
Sm1 -0.00076 0.00047 -0.00358
Sm2 -0.00046 0.00001 -0.00031
Sm3 0.00031 -0.00023 0.00059
Sm4 0.00043 0.00055 0.00050
Sm5 -0.00015 0.00001 0.00009
Sm6 0.00061 0.00029 0.00042
Sm7 -0.00016 -0.00019 0.00013
Sm8 0.00023 0.00092 -0.00040

Eu27 moved by 0.00415 0.01441 -0.00001; energy -541683.673654
Eu1 -0.00030 -0.00019 -0.00074
Eu2 -0.00009 0.00075 0.00029
Eu3 -0.00032 -0.00121 0.00008
Eu4 -0.00042 -0.00044 -0.00015
Eu5 0.00001 0.00036 -0.00007
Eu6 0.00021 -0.00053 0.00002
Eu7 -0.00017 0.00077 0.00003
Eu8 0.00067 0.00024 0.00019
Eu9 0.00093 -0.00064 0.00235
Eu10 0.00377 0.00233 -0.00349
Eu11 -0.00329 0.00074 -0.00013
Eu12 0.00015 0.00015 0.00009
Eu13 -0.00004 -0.00103 0.00006
Eu14 -0.00002 -0.00040 -0.00049
Eu15 -0.00008 0.00034 -0.00029
Eu16 0.00038 -0.00015 -0.00015
Eu17 -0.00045 0.00012 -0.00004
Eu18 0.00441 0.00264 -0.00401
Eu19 -0.00010 0.00025 0.00019
Eu20 -0.00022 0.00038 -0.00075
Eu21 0.00027 0.00104 0.00073
Eu22 -0.00018 0.00017 0.00003
Eu23 0.00057 0.00100 -0.00019
Eu24 0.00012 -0.00049 -0.00035
Eu25 -0.00088 -0.00128 0.00072
Eu26 0.00073 0.00072 0.00023
Eu27 -0.00910 -0.03260 0.00016
Eu28 0.00006 -0.00004 0.00000
Eu29 0.00097 -0.00047 0.00019
Eu30 -0.00001 -0.00083 -0.00047
Yb1 0.00043 0.00041 -0.00019
Yb2 0.00100 0.01228 0.00167
Yb3 -0.00018 0.00030 0.00013
Yb4 -0.00185 0.00073 -0.00056
Yb5 0.00105 0.00925 0.00228
Yb6 0.00004 0.00036 0.00053
Yb7 0.00000 0.00007 0.00066
Yb8 -0.00036 -0.00032 -0.00023
Yb9 0.00039 -0.00009 0.00095
Yb10 -0.00020 -0.00018 -0.00081
Yb11 -0.00033 -0.00001 0.00008
Yb12 0.00160 0.00171 0.00076
Yb13 -0.00044 0.00191 -0.00153
Yb14 -0.00002 0.00103 0.00067
Yb15 -0.00020 -0.00092 -0.00008
Yb16 0.00009 -0.00036 -0.00038
Sm1 0.00016 0.00009 0.00216
Sm2 0.00067 0.00012 -0.00101
Sm3 0.00015 -0.00036 0.00031
Sm4 0.00070 0.00080 0.00028
Sm5 -0.00067 -0.00032 0.00076
Sm6 0.00054 0.00045 0.00031
Sm7 -0.00004 0.00094 -0.00013
Sm8 -0.00007 0.00031 -0.00077

Eu27 moved by -0.00415 -0.01441 0.00001; energy -541683.673675
Eu1 -0.00067 -0.00036 -0.00128
Eu2 -0.00002 0.00019 0.00027
Eu3 -0.00045 0.00027 0.00140
Eu4 0.00039 -0.00010 -0.00037
Eu5 0.00047 0.00030 -0.00004
Eu6 0.00014 -0.00045 -0.00015
Eu7 -0.00035 -0.00017 -0.00008
Eu8 -0.00068 -0.00035 0.00043
Eu9 -0.00043 -0.00053 -0.00183
Eu10 -0.00391 -0.00204 0.00372
Eu11 0.00276 -0.00118 0.00064
Eu12 -0.00039 -0.00029 0.00007
Eu13 -0.00017 -0.00088 -0.00031
Eu14 -0.00013 0.00001 -0.00058
Eu15 0.00003 0.00003 0.00006
Eu16 0.00006 -0.00060 0.00002
Eu17 -0.00081 -0.00039 0.00049
Eu18 -0.00425 -0.00254 0.00314
Eu19 0.00014 0.00022 -0.00004
Eu20 -0.00010 0.00082 -0.00051
Eu21 0.00029 0.00003 0.00047
Eu22 -0.00028 -0.00022 0.00076
Eu23 0.00062 -0.00132 0.00048
Eu24 -0.00037 0.00081 -0.00025
Eu25 0.00027 0.00088 0.00043
Eu26 -0.00087 -0.00123 -0.00007
Eu27 0.00814 0.03234 -0.00079
Eu28 0.00032 0.00005 -0.00015
Eu29 -0.00017 0.00117 0.00029
Eu30 0.00000 -0.00072 -0.00051
Yb1 0.00051 0.00039 -0.00024
Yb2 -0.00124 -0.01154 -0.00327
Yb3 -0.00012 0.00076 0.00004
Yb4 0.00243 -0.00143 -0.00006
Yb5 -0.00074 -0.00979 -0.00257
Yb6 0.00004 0.00009 0.00023
Yb7 0.00025 -0.00005 0.00090
Yb8 -0.00012 -0.00021 0.00013
Yb9 0.00018 -0.00014 0.00052
Yb10 -0.00015 -0.00009 -0.00117
Yb11 -0.00024 0.00031 0.00010
Yb12 -0.00123 -0.00109 -0.00042
Yb13 0.00013 -0.00240 0.00161
Yb14 -0.00043 -0.00045 0.00020
Yb15 0.00076 0.00110 -0.00045
Yb16 -0.00009 -0.00014 -0.00027
Sm1 -0.00031 0.00110 -0.00218
Sm2 -0.00072 -0.00070 0.00016
Sm3 0.00078 -0.00045 0.00075
Sm4 0.00035 0.00031 0.00024
Sm5 -0.00003 -0.00005 0.00019
Sm6 0.00061 0.00002 -0.00003
Sm7 -0.00060 -0.00092 -0.00017
Sm8 0.00044 0.00152 -0.00010

Eu27 moved by 0.00110 0.00364 0.01451; energy -541683.673665
Eu1 0.00007 -0.00006 -0.00090
Eu2 -0.00008 0.00065 0.00033
Eu3 -0.00073 -0.00117 0.00006
Eu4 -0.00037 -0.00016 -0.00014
Eu5 0.00041 0.00030 -0.00008
Eu6 0.00018 -0.00039 -0.00020
Eu7 -0.00011 0.00039 -0.00003
Eu8 -0.00029 -0.00011 0.00031
Eu9 0.00310 0.00023 0.00889
Eu10 -0.00386 -0.00224 0.00325
Eu11 -0.00001 -0.00054 -0.00019
Eu12 -0.00033 -0.00004 0.00002
Eu13 0.00036 -0.00081 0.00004
Eu14 0.00014 -0.00023 -0.00066
Eu15 0.00018 0.00012 -0.00016
Eu16 -0.00025 -0.00020 -0.00032
Eu17 -0.00074 -0.00026 0.00031
Eu18 -0.00313 -0.00189 0.00201
Eu19 0.00007 0.00034 0.00011
Eu20 -0.00011 0.00024 -0.00032
Eu21 0.00024 0.00087 0.00062
Eu22 -0.00018 -0.00017 0.00046
Eu23 0.00095 -0.00044 0.00099
Eu24 -0.00004 -0.00012 -0.00037
Eu25 -0.00021 -0.00033 0.00045
Eu26 0.00088 0.00029 0.00096
Eu27 -0.00343 -0.00768 -0.03144
Eu28 0.00005 -0.00007 -0.00003
Eu29 0.00043 0.00001 0.00038
Eu30 -0.00006 -0.00061 -0.00058
Yb1 0.00042 0.00043 -0.00012
Yb2 0.00045 0.00574 0.00032
Yb3 0.00006 0.00047 -0.00006
Yb4 0.00116 -0.00090 -0.00024
Yb5 0.00038 0.00509 0.00124
Yb6 -0.00005 0.00038 0.00062
Yb7 -0.00020 0.00013 0.00093
Yb8 -0.00016 -0.00045 0.00028
Yb9 0.00055 0.00008 0.00045
Yb10 -0.00003 -0.00017 -0.00122
Yb11 -0.00059 -0.00010 0.00027
Yb12 0.00128 0.00115 0.00091
Yb13 -0.00001 -0.00129 0.00127
Yb14 -0.00058 0.00062 0.00136
Yb15 0.00016 -0.00011 -0.00029
Yb16 -0.00032 -0.00018 -0.00081
Sm1 0.00338 0.00200 0.01160
Sm2 0.00061 0.00005 -0.00019
Sm3 0.00010 -0.00044 0.00029
Sm4 0.00056 0.00045 0.00000
Sm5 -0.00013 0.00005 0.00048
Sm6 0.00025 0.00056 0.00048
Sm7 -0.00004 0.00015 -0.00014
Sm8 -0.00029 0.00025 -0.00135

Eu27 moved by -0.00110 -0.00364 -0.01451; energy -541683.673686
Eu1 -0.00104 -0.00048 -0.00112
Eu2 -0.00003 0.00029 0.00023
Eu3 -0.00004 0.00023 0.00141
Eu4 0.00036 -0.00038 -0.00038
Eu5 0.00009 0.00036 -0.00004
Eu6 0.00017 -0.00058 0.00007
Eu7 -0.00042 0.00020 -0.00003
Eu8 0.00028 -0.00001 0.00032
Eu9 -0.00269 -0.00142 -0.00861
Eu10 0.00372 0.00254 -0.00299
Eu11 -0.00053 0.00010 0.00071
Eu12 0.00011 -0.00008 0.00014
Eu13 -0.00056 -0.00110 -0.00029
Eu14 -0.00028 -0.00017 -0.00041
Eu15 -0.00023 0.00025 -0.00006
Eu16 0.00068 -0.00055 0.00019
Eu17 -0.00051 0.00001 0.00014
Eu18 0.00331 0.00197 -0.00291
Eu19 -0.00003 0.00012 0.00005
Eu20 -0.00020 0.00096 -0.00094
Eu21 0.00032 0.00019 0.00058
Eu22 -0.00028 0.00011 0.00033
Eu23 0.00024 0.00010 -0.00066
Eu24 -0.00020 0.00041 -0.00023
Eu25 -0.00040 -0.00005 0.00070
Eu26 -0.00099 -0.00079 -0.00078
Eu27 0.00250 0.00741 0.03074
Eu28 0.00033 0.00008 -0.00014
Eu29 0.00034 0.00070 0.00010
Eu30 0.00006 -0.00094 -0.00040
Yb1 0.00051 0.00037 -0.00032
Yb2 -0.00071 -0.00529 -0.00204
Yb3 -0.00036 0.00059 0.00023
Yb4 -0.00056 0.00020 -0.00038
Yb5 -0.00007 -0.00542 -0.00144
Yb6 0.00013 0.00007 0.00014
Yb7 0.00046 -0.00011 0.00064
Yb8 -0.00031 -0.00009 -0.00038
Yb9 0.00004 -0.00031 0.00101
Yb10 -0.00033 -0.00009 -0.00075
Yb11 0.00002 0.00041 -0.00010
Yb12 -0.00095 -0.00053 -0.00060
Yb13 -0.00033 0.00085 -0.00124
Yb14 0.00007 0.00001 -0.00043
Yb15 0.00039 0.00028 -0.00024
Yb16 0.00034 -0.00032 0.00016
Sm1 -0.00343 -0.00078 -0.01132
Sm2 -0.00062 -0.00068 -0.00070
Sm3 0.00083 -0.00036 0.00076
Sm4 0.00047 0.00064 0.00051
Sm5 -0.00057 -0.00043 0.00046
Sm6 0.00091 -0.00007 -0.00018
Sm7 -0.00061 -0.00014 -0.00016
Sm8 0.00067 0.00159 0.00048

Eu28 moved by 0.01500 -0.00004 -0.00004; energy -541683.673643
Eu1 -0.00048 -0.00038 -0.00082
Eu2 -0.00020 0.00052 0.00004
Eu3 -0.00033 -0.00061 0.00077
Eu4 -0.00016 -0.00025 -0.00022
Eu5 0.00015 0.00047 0.00050
Eu6 0.00044 -0.00099 -0.00020
Eu7 -0.00003 0.00025 0.00000
Eu8 0.00007 0.00014 0.00021
Eu9 0.00002 -0.00037 0.00023
Eu10 0.00016 -0.00016 0.00049
Eu11 0.00004 -0.00006 0.00019
Eu12 -0.00009 -0.00027 0.00043
Eu13 -0.00010 -0.00025 0.00024
Eu14 -0.00019 -0.00036 -0.00040
Eu15 0.00565 0.00316 -0.00499
Eu16 -0.00008 -0.00016 -0.00057
Eu17 0.00789 -0.00556 0.00125
Eu18 -0.00016 -0.00002 0.00008
Eu19 0.00099 0.00064 0.00306
Eu20 -0.00093 0.00072 -0.00044
Eu21 -0.00040 0.00050 0.00109
Eu22 0.00047 0.00001 0.00029
Eu23 0.00098 -0.00022 0.00011
Eu24 0.00009 0.00010 -0.00064
Eu25 -0.00097 0.00010 0.00020
Eu26 0.00006 -0.00027 -0.00029
Eu27 -0.00034 -0.00029 -0.00041
Eu28 -0.03295 -0.00016 0.00054
Eu29 0.00022 0.00009 0.00019
Eu30 0.00145 -0.00068 -0.00010
Yb1 0.00050 0.00064 -0.00023
Yb2 -0.00007 0.00015 -0.00069
Yb3 -0.00018 0.00040 0.00017
Yb4 0.00013 -0.00011 -0.00044
Yb5 0.00022 0.00004 0.00029
Yb6 0.00719 -0.00323 0.00128
Yb7 0.00079 -0.00004 0.00073
Yb8 0.00038 0.00074 0.00001
Yb9 0.00534 0.00279 -0.00382
Yb10 -0.00047 0.00002 -0.00098
Yb11 -0.00042 0.00028 0.00012
Yb12 0.00010 0.00039 0.00002
Yb13 -0.00010 -0.00035 -0.00029
Yb14 -0.00019 0.00052 0.00040
Yb15 0.00023 -0.00001 -0.00041
Yb16 -0.00010 -0.00050 -0.00021
Sm1 -0.00014 0.00035 0.00048
Sm2 0.00038 -0.00055 -0.00067
Sm3 0.00177 -0.00127 -0.00047
Sm4 0.00061 0.00112 -0.00018
Sm5 -0.00045 0.00051 0.00021
Sm6 0.00041 -0.00036 0.00036
Sm7 0.00048 0.00060 0.00354
Sm8 0.00237 0.00214 -0.00019

Eu28 moved by -0.01500 0.00004 0.00004; energy -541683.673693
Eu1 -0.00047 -0.00017 -0.00120
Eu2 0.00009 0.00042 0.00054
Eu3 -0.00044 -0.00032 0.00070
Eu4 0.00014 -0.00028 -0.00028
Eu5 0.00034 0.00018 -0.00061
Eu6 -0.00007 0.00002 0.00008
Eu7 -0.00051 0.00035 -0.00006
Eu8 -0.00007 -0.00025 0.00041
Eu9 0.00046 -0.00079 0.00027
Eu10 -0.00032 0.00044 -0.00022
Eu11 -0.00054 -0.00040 0.00032
Eu12 -0.00014 0.00014 -0.00030
Eu13 -0.00011 -0.00171 -0.00051
Eu14 0.00006 -0.00003 -0.00067
Eu15 -0.00576 -0.00283 0.00485
Eu16 0.00052 -0.00059 0.00046
Eu17 -0.00899 0.00516 -0.00079
Eu18 0.00035 0.00013 -0.00097
Eu19 -0.00091 -0.00016 -0.00287
Eu20 0.00058 0.00048 -0.00082
Eu21 0.00097 0.00056 0.00009
Eu22 -0.00094 -0.00006 0.00052
Eu23 0.00021 -0.00008 0.00017
Eu24 -0.00034 0.00020 0.00003
Eu25 0.00035 -0.00048 0.00096
Eu26 -0.00017 -0.00025 0.00047
Eu27 -0.00055 0.00004 -0.00018
Eu28 0.03319 0.00016 -0.00075
Eu29 0.00059 0.00062 0.00029
Eu30 -0.00152 -0.00091 -0.00091
Yb1 0.00044 0.00016 -0.00020
Yb2 -0.00020 0.00026 -0.00099
Yb3 -0.00011 0.00067 0.00001
Yb4 0.00042 -0.00056 -0.00019
Yb5 0.00011 -0.00030 -0.00049
Yb6 -0.00729 0.00379 -0.00056
Yb7 -0.00053 0.00005 0.00086
Yb8 -0.00084 -0.00125 -0.00011
Yb9 -0.00470 -0.00297 0.00520
Yb10 0.00012 -0.00028 -0.00100
Yb11 -0.00015 0.00002 0.00005
Yb12 0.00020 0.00021 0.00029
Yb13 -0.00022 -0.00008 0.00032
Yb14 -0.00026 0.00006 0.00046
Yb15 0.00032 0.00017 -0.00012
Yb16 0.00012 0.00001 -0.00044
Sm1 -0.00001 0.00085 -0.00051
Sm2 -0.00043 -0.00003 -0.00019
Sm3 -0.00086 0.00048 0.00155
Sm4 0.00044 -0.00001 0.00070
Sm5 -0.00026 -0.00090 0.00074
Sm6 0.00074 0.00082 -0.00007
Sm7 -0.00113 -0.00063 -0.00384
Sm8 -0.00190 -0.00023 -0.00063

Eu28 moved by 0.00415 0.01441 -0.00001; energy -541683.673690
Eu1 -0.00082 -0.00036 -0.00109
Eu2 -0.00049 -0.00023 -0.00002
Eu3 -0.00033 -0.00015 0.00086
Eu4 -0.00012 -0.00024 -0.00048
Eu5 0.00043 0.00008 0.00034
Eu6 -0.00012 -0.00030 -0.00005
Eu7 -0.00006 0.00023 -0.00009
Eu8 0.00017 0.00035 0.00039
Eu9 0.00052 0.00039 0.00043
Eu10 -0.00037 0.00009 0.00015
Eu11 0.00005 0.00003 0.00022
Eu12 -0.00033 0.00011 0.00038
Eu13 0.00073 0.00977 0.00208
Eu14 -0.00023 0.00013 -0.00024
Eu15 0.00457 0.00261 -0.00399
Eu16 0.00037 -0.00027 -0.00006
Eu17 -0.00280 0.00066 -0.00009
Eu18 -0.00019 0.00010 -0.00019
Eu19 0.00082 0.00018 0.00195
Eu20 -0.00012 0.00023 -0.00040
Eu21 0.00013 0.00053 0.00076
Eu22 -0.00008 0.00095 0.00078
Eu23 0.00068 0.00065 -0.00068
Eu24 -0.00010 -0.00013 -0.00057
Eu25 -0.00020 0.00003 0.00053
Eu26 -0.00016 -0.00082 -0.00005
Eu27 -0.00050 -0.00018 -0.00040
Eu28 -0.00922 -0.02781 -0.00063
Eu29 -0.00002 0.00040 0.00034
Eu30 0.00080 0.00017 -0.00010
Yb1 0.00082 0.00114 -0.00021
Yb2 -0.00011 0.00000 -0.00101
Yb3 -0.00027 0.00025 -0.00005
Yb4 0.00047 -0.00011 -0.00048
Yb5 0.00032 -0.00004 0.00006
Yb6 -0.00155 0.00136 0.00003
Yb7 0.00040 0.00059 0.00075
Yb8 0.00035 0.00629 0.00110
Yb9 0.00435 0.00247 -0.00329
Yb10 -0.00013 -0.00082 -0.00100
Yb11 -0.00013 -0.00017 0.00006
Yb12 0.00025 0.00025 0.00025
Yb13 -0.00030 -0.00037 -0.00005
Yb14 -0.00004 0.00065 0.00030
Yb15 0.00024 0.00023 -0.00025
Yb16 -0.00031 -0.00118 -0.00035
Sm1 -0.00035 0.00055 0.00038
Sm2 -0.00023 -0.00015 -0.00031
Sm3 -0.00026 0.00060 0.00126
Sm4 0.00128 0.00079 0.00016
Sm5 0.00025 -0.00013 0.00017
Sm6 -0.00024 -0.00135 0.00021
Sm7 0.00049 -0.00051 0.00236
Sm8 0.00177 0.00238 -0.00031

Eu28 moved by -0.00415 -0.01441 0.00001; energy -541683.673702
Eu1 -0.00016 -0.00018 -0.00093
Eu2 0.00038 0.00119 0.00059
Eu3 -0.00043 -0.00077 0.00062
Eu4 0.00009 -0.00029 -0.00004
Eu5 0.00007 0.00058 -0.00046
Eu6 0.00049 -0.00068 -0.00008
Eu7 -0.00047 0.00037 0.00004
Eu8 -0.00018 -0.00046 0.00024
Eu9 -0.00003 -0.00157 0.00007
Eu10 0.00022 0.00020 0.00011
Eu11 -0.00054 -0.00050 0.00031
Eu12 0.00010 -0.00024 -0.00023
Eu13 -0.00093 -0.01145 -0.00226
Eu14 0.00010 -0.00052 -0.00083
Eu15 -0.00464 -0.00226 0.00379
Eu16 0.00007 -0.00049 -0.00006
Eu17 0.00152 -0.00093 0.00054
Eu18 0.00038 0.00001 -0.00071
Eu19 -0.00078 0.00027 -0.00176
Eu20 -0.00019 0.00098 -0.00086
Eu21 0.00043 0.00053 0.00043
Eu22 -0.00040 -0.00100 0.00003
Eu23 0.00053 -0.00098 0.00102
Eu24 -0.00015 0.00043 -0.00003
Eu25 -0.00041 -0.00042 0.00063
Eu26 0.00004 0.00030 0.00022
Eu27 -0.00041 -0.00006 -0.00020
Eu28 0.00955 0.02784 0.00044
Eu29 0.00083 0.00029 0.00014
Eu30 -0.00084 -0.00171 -0.00089
Yb1 0.00011 -0.00034 -0.00022
Yb2 -0.00015 0.00042 -0.00067
Yb3 -0.00002 0.00081 0.00022
Yb4 0.00007 -0.00057 -0.00014
Yb5 0.00000 -0.00023 -0.00026
Yb6 0.00165 -0.00093 0.00072
Yb7 -0.00015 -0.00051 0.00078
Yb8 -0.00084 -0.00705 -0.00124
Yb9 -0.00372 -0.00269 0.00470
Yb10 -0.00023 0.00057 -0.00098
Yb11 -0.00043 0.00047 0.00012
Yb12 0.00006 0.00035 0.00006
Yb13 -0.00003 -0.00006 0.00008
Yb14 -0.00042 -0.00008 0.00055
Yb15 0.00031 -0.00007 -0.00029
Yb16 0.00032 0.00069 -0.00030
Sm1 0.00020 0.00065 -0.00040
Sm2 0.00017 -0.00043 -0.00055
Sm3 0.00118 -0.00142 -0.00022
Sm4 -0.00022 0.00031 0.00035
Sm5 -0.00095 -0.00025 0.00078
Sm6 0.00139 0.00182 0.00009
Sm7 -0.00115 0.00053 -0.00268
Sm8 -0.00133 -0.00053 -0.00053

Eu28 moved by 0.00110 0.00364 0.01451; energy -541683.673682
Eu1 -0.00042 -0.00047 -0.00098
Eu2 -0.00064 0.00015 -0.00026
Eu3 -0.00033 -0.00028 0.00078
Eu4 -0.00027 -0.00042 -0.00017
Eu5 0.00088 0.00056 -0.00008
Eu6 -0.00018 -0.00043 -0.00010
Eu7 0.00028 0.00023 0.00006
Eu8 -0.00002 0.00014 0.00115
Eu9 0.00032 -0.00032 0.00009
Eu10 0.00008 -0.00007 0.00005
Eu11 0.00000 -0.00019 0.00051
Eu12 0.00005 0.00012 0.00013
Eu13 0.00039 0.00371 0.00045
Eu14 -0.00024 0.00017 -0.00038
Eu15 -0.00360 -0.00196 0.00250
Eu16 0.00017 -0.00023 -0.00039
Eu17 0.00012 -0.00052 -0.00009
Eu18 0.00033 0.00047 -0.00140
Eu19 0.00339 0.00120 0.00896
Eu20 0.00024 0.00050 -0.00078
Eu21 0.00063 0.00038 0.00038
Eu22 -0.00053 0.00072 0.00206
Eu23 0.00054 -0.00091 0.00084
Eu24 -0.00057 -0.00019 -0.00012
Eu25 -0.00084 -0.00014 0.00014
Eu26 -0.00034 -0.00066 -0.00034
Eu27 -0.00059 -0.00003 -0.00029
Eu28 -0.00175 -0.00776 -0.03274
Eu29 0.00044 0.00069 -0.00037
Eu30 0.00042 -0.00047 0.00031
Yb1 0.00058 0.00067 -0.00027
Yb2 0.00006 -0.00015 -0.00052
Yb3 -0.00009 0.00012 0.00012
Yb4 0.00022 -0.00051 -0.00021
Yb5 0.00065 0.00011 0.00016
Yb6 0.00075 -0.00015 0.00073
Yb7 0.00010 0.00022 0.00133
Yb8 -0.00005 0.00298 0.00084
Yb9 -0.00299 -0.00219 0.00384
Yb10 -0.00018 -0.00041 -0.00102
Yb11 -0.00017 0.00018 -0.00001
Yb12 0.00016 0.00043 0.00002
Yb13 -0.00054 -0.00031 0.00020
Yb14 -0.00021 0.00037 0.00064
Yb15 0.00002 0.00027 -0.00050
Yb16 -0.00014 -0.00047 -0.00029
Sm1 -0.00005 0.00053 0.00013
Sm2 -0.00011 -0.00001 -0.00033
Sm3 -0.00142 0.00086 0.00210
Sm4 0.00060 0.00060 0.00043
Sm5 -0.00040 -0.00002 0.00050
Sm6 0.00048 0.00002 -0.00008
Sm7 0.00360 0.00155 0.01241
Sm8 0.00121 0.00122 -0.00031

Eu28 moved by -0.00110 -0.00364 -0.01451; energy -541683.673646
Eu1 -0.00054 -0.00009 -0.00104
Eu2 0.00055 0.00081 0.00085
Eu3 -0.00043 -0.00066 0.00071
Eu4 0.00023 -0.00011 -0.00034
Eu5 -0.00039 0.00010 -0.00004
Eu6 0.00055 -0.00054 -0.00003
Eu7 -0.00082 0.00037 -0.00011
Eu8 0.00002 -0.00025 -0.00054
Eu9 0.00016 -0.00085 0.00040
Eu10 -0.00023 0.00035 0.00021
Eu11 -0.00049 -0.00028 0.00001
Eu12 -0.00027 -0.00026 0.00002
Eu13 -0.00059 -0.00563 -0.00070
Eu14 0.00010 -0.00055 -0.00070
Eu15 0.00355 0.00232 -0.00272
Eu16 0.00027 -0.00051 0.00027
Eu17 -0.00144 0.00028 0.00054
Eu18 -0.00015 -0.00036 0.00053
Eu19 -0.00341 -0.00075 -0.00897
Eu20 -0.00057 0.00071 -0.00049
Eu21 -0.00007 0.00069 0.00081
Eu22 0.00006 -0.00078 -0.00130
Eu23 0.00065 0.00058 -0.00055
Eu24 0.00031 0.00049 -0.00049
Eu25 0.00021 -0.00024 0.00101
Eu26 0.00021 0.00012 0.00050
Eu27 -0.00031 -0.00022 -0.00031
Eu28 0.00212 0.00773 0.03240
Eu29 0.00037 0.00003 0.00083
Eu30 -0.00040 -0.00106 -0.00128
Yb1 0.00036 0.00013 -0.00015
Yb2 -0.00032 0.00057 -0.00116
Yb3 -0.00020 0.00094 0.00005
Yb4 0.00032 -0.00016 -0.00041
Yb5 -0.00033 -0.00037 -0.00036
Yb6 -0.00064 0.00058 0.00002
Yb7 0.00015 -0.00017 0.00024
Yb8 -0.00043 -0.00355 -0.00094
Yb9 0.00359 0.00197 -0.00237
Yb10 -0.00018 0.00015 -0.00097
Yb11 -0.00040 0.00013 0.00019
Yb12 0.00015 0.00017 0.00029
Yb13 0.00022 -0.00013 -0.00017
Yb14 -0.00026 0.00020 0.00022
Yb15 0.00053 -0.00010 -0.00005
Yb16 0.00016 -0.00002 -0.00036
Sm1 -0.00010 0.00066 -0.00015
Sm2 0.00006 -0.00058 -0.00052
Sm3 0.00226 -0.00161 -0.00102
Sm4 0.00044 0.00051 0.00010
Sm5 -0.00031 -0.00037 0.00046
Sm6 0.00068 0.00045 0.00037
Sm7 -0.00412 -0.00152 -0.01238
Sm8 -0.00083 0.00062 -0.00060

Eu29 moved by 0.01500 -0.00004 -0.00004; energy -541683.673695
Eu1 -0.00037 -0.00033 -0.00103
Eu2 0.00046 0.00071 0.00307
Eu3 -0.00063 -0.00018 0.00019
Eu4 0.00373 0.00243 -0.00380
Eu5 0.00068 -0.00010 -0.00058
Eu6 0.00033 -0.00056 -0.00034
Eu7 -0.00045 0.00032 0.00027
Eu8 -0.00010 0.00062 0.00062
Eu9 0.00023 -0.00072 0.00019
Eu10 0.00027 -0.00003 0.00013
Eu11 -0.00083 -0.00022 0.00005
Eu12 0.00060 -0.00003 -0.00005
Eu13 -0.00005 -0.00055 -0.00015
Eu14 -0.00012 -0.00005 -0.00050
Eu15 0.00126 0.00040 0.00353
Eu16 0.00027 -0.00044 -0.00002
Eu17 -0.00053 -0.00019 -0.00015
Eu18 -0.00013 0.00006 -0.00037
Eu19 0.00020 0.00019 -0.00039
Eu20 -0.00005 0.00067 -0.00059
Eu21 -0.00005 0.00065 0.00029
Eu22 -0.00046 0.00007 0.00059
Eu23 0.00148 -0.00097 -0.00096
Eu24 0.00717 -0.00373 0.00154
Eu25 -0.00108 -0.00029 0.00116
Eu26 -0.00016 -0.00066 0.00016
Eu27 -0.00070 0.00054 -0.00040
Eu28 0.00001 -0.00039 0.00007
Eu29 -0.03134 0.00156 -0.00118
Eu30 0.00013 -0.00075 -0.00034
Yb1 0.00050 0.00039 -0.00010
Yb2 0.01002 -0.00547 0.00116
Yb3 -0.00024 0.00026 0.00012
Yb4 0.00049 0.00136 0.00013
Yb5 0.00047 0.00039 -0.00036
Yb6 0.00009 0.00014 0.00054
Yb7 0.00013 0.00011 0.00083
Yb8 -0.00019 -0.00025 -0.00024
Yb9 0.00046 -0.00027 0.00064
Yb10 -0.00017 -0.00002 -0.00093
Yb11 -0.00016 0.00011 0.00009
Yb12 0.00017 0.00045 0.00019
Yb13 -0.00002 -0.00036 -0.00007
Yb14 0.00052 0.00065 0.00014
Yb15 0.00209 0.00046 0.00012
Yb16 -0.00038 -0.00045 -0.00045
Sm1 -0.00007 0.00032 0.00023
Sm2 0.00036 -0.00023 -0.00017
Sm3 0.00049 -0.00067 0.00072
Sm4 0.00042 0.00067 -0.00005
Sm5 -0.00045 -0.00012 0.00097
Sm6 0.00035 0.00019 0.00037
Sm7 0.00538 0.00374 -0.00526
Sm8 0.00006 0.00041 0.00024

Eu29 moved by -0.01500 0.00004 0.00004; energy -541683.673662
Eu1 -0.00060 -0.00023 -0.00100
Eu2 -0.00060 0.00023 -0.00252
Eu3 -0.00013 -0.00074 0.00128
Eu4 -0.00378 -0.00299 0.00332
Eu5 -0.00016 0.00076 0.00047
Eu6 0.00002 -0.00042 0.00021
Eu7 -0.00008 0.00027 -0.00033
Eu8 0.00007 -0.00079 -0.00001
Eu9 0.00025 -0.00046 0.00032
Eu10 -0.00043 0.00031 0.00014
Eu11 0.00034 -0.00025 0.00048
Eu12 -0.00086 -0.00013 0.00020
Eu13 -0.00015 -0.00136 -0.00009
Eu14 -0.00001 -0.00035 -0.00056
Eu15 -0.00127 -0.00001 -0.00371
Eu16 0.00017 -0.00032 -0.00010
Eu17 -0.00072 -0.00007 0.00060
Eu18 0.00031 0.00006 -0.00053
Eu19 -0.00017 0.00027 0.00056
Eu20 -0.00027 0.00052 -0.00068
Eu21 0.00061 0.00043 0.00090
Eu22 0.00000 -0.00013 0.00019
Eu23 -0.00030 0.00064 0.00129
Eu24 -0.00755 0.00413 -0.00217
Eu25 0.00044 -0.00009 0.00001
Eu26 0.00004 0.00014 0.00002
Eu27 -0.00021 -0.00078 -0.00020
Eu28 0.00038 0.00041 -0.00023
Eu29 0.03203 -0.00083 0.00168
Eu30 -0.00015 -0.00080 -0.00065
Yb1 0.00043 0.00041 -0.00034
Yb2 -0.01007 0.00573 -0.00279
Yb3 -0.00005 0.00080 0.00005
Yb4 0.00007 -0.00199 -0.00074
Yb5 -0.00015 -0.00066 0.00016
Yb6 -0.00001 0.00030 0.00022
Yb7 0.00013 -0.00010 0.00074
Yb8 -0.00029 -0.00029 0.00014
Yb9 0.00012 0.00003 0.00083
Yb10 -0.00018 -0.00025 -0.00104
Yb11 -0.00040 0.00019 0.00009
Yb12 0.00014 0.00014 0.00012
Yb13 -0.00032 -0.00008 0.00011
Yb14 -0.00097 -0.00005 0.00071
Yb15 -0.00143 -0.00023 -0.00062
Yb16 0.00040 -0.00005 -0.00021
Sm1 -0.00008 0.00088 -0.00025
Sm2 -0.00041 -0.00036 -0.00069
Sm3 0.00044 -0.00015 0.00034
Sm4 0.00062 0.00043 0.00056
Sm5 -0.00026 -0.00026 -0.00003
Sm6 0.00080 0.00027 -0.00009
Sm7 -0.00596 -0.00368 0.00485
Sm8 0.00030 0.00142 -0.00110

Eu29 moved by 0.00415 0.01441 -0.00001; energy -541683.673691
Eu1 -0.00064 -0.00010 -0.00098
Eu2 0.00038 0.00030 0.00201
Eu3 -0.00021 -0.00024 0.00071
Eu4 0.00310 0.00184 -0.00330
Eu5 0.00029 0.00054 -0.00020
Eu6 0.00018 -0.00082 -0.00014
Eu7 -0.00012 0.00003 0.00042
Eu8 0.00098 0.01152 0.00248
Eu9 0.00036 -0.00036 0.00032
Eu10 -0.00027 0.00023 0.00018
Eu11 -0.00036 -0.00102 0.00027
Eu12 0.00031 0.00052 -0.00010
Eu13 0.00030 -0.00068 -0.00015
Eu14 0.00012 0.00060 -0.00032
Eu15 0.00060 0.00022 0.00229
Eu16 0.00012 -0.00014 0.00005
Eu17 -0.00075 -0.00025 0.00010
Eu18 0.00024 0.00053 -0.00037
Eu19 -0.00020 -0.00043 -0.00034
Eu20 -0.00004 0.00074 -0.00078
Eu21 0.00014 0.00047 0.00070
Eu22 -0.00027 -0.00008 0.00052
Eu23 0.00032 0.00063 0.00110
Eu24 -0.00185 0.00110 -0.00036
Eu25 -0.00041 -0.00032 0.00076
Eu26 -0.00053 -0.00120 0.00000
Eu27 -0.00006 -0.00089 -0.00046
Eu28 -0.00011 0.00002 0.00028
Eu29 -0.00734 -0.03176 -0.00099
Eu30 0.00018 -0.00056 -0.00030
Yb1 0.00050 0.00044 -0.00033
Yb2 -0.00283 0.00176 -0.00155
Yb3 -0.00049 -0.00012 0.00012
Yb4 0.00130 0.01063 0.00166
Yb5 0.00071 0.00027 -0.00026
Yb6 0.00010 -0.00001 0.00031
Yb7 0.00026 0.00021 0.00090
Yb8 -0.00029 -0.00017 -0.00015
Yb9 0.00027 -0.00014 0.00062
Yb10 -0.00017 -0.00001 -0.00100
Yb11 -0.00022 0.00031 -0.00003
Yb12 0.00045 0.00031 0.00018
Yb13 -0.00029 -0.00018 0.00000
Yb14 0.00013 0.00026 0.00119
Yb15 0.00135 0.00112 -0.00002
Yb16 -0.00024 -0.00074 -0.00050
Sm1 -0.00039 0.00078 0.00002
Sm2 -0.00026 -0.00042 -0.00042
Sm3 0.00039 0.00078 -0.00045
Sm4 0.00060 0.00066 0.00044
Sm5 -0.00026 -0.00013 0.00085
Sm6 0.00017 0.00006 -0.00016
Sm7 0.00479 0.00291 -0.00508
Sm8 0.00000 0.00089 0.00012

Eu29 moved by -0.00415 -0.01441 0.00001; energy -541683.673646
Eu1 -0.00033 -0.00046 -0.00105
Eu2 -0.00052 0.00068 -0.00147
Eu3 -0.00055 -0.00068 0.00078
Eu4 -0.00317 -0.00240 0.00280
Eu5 0.00023 0.00010 0.00006
Eu6 0.00017 -0.00014 0.00002
Eu7 -0.00041 0.00057 -0.00047
Eu8 -0.00099 -0.01141 -0.00181
Eu9 0.00013 -0.00080 0.00016
Eu10 0.00012 0.00006 0.00008
Eu11 -0.00013 0.00055 0.00027
Eu12 -0.00055 -0.00066 0.00027
Eu13 -0.00050 -0.00123 -0.00009
Eu14 -0.00025 -0.00100 -0.00075
Eu15 -0.00061 0.00016 -0.00249
Eu16 0.00031 -0.00060 -0.00018
Eu17 -0.00051 -0.00002 0.00034
Eu18 -0.00005 -0.00042 -0.00053
Eu19 0.00023 0.00087 0.00051
Eu20 -0.00028 0.00046 -0.00049
Eu21 0.00042 0.00060 0.00049
Eu22 -0.00020 0.00001 0.00028
Eu23 0.00085 -0.00095 -0.00078
Eu24 0.00164 -0.00080 -0.00023
Eu25 -0.00022 -0.00006 0.00040
Eu26 0.00040 0.00067 0.00018
Eu27 -0.00085 0.00066 -0.00013
Eu28 0.00049 -0.00002 -0.00044
Eu29 0.00809 0.03252 0.00155
Eu30 -0.00017 -0.00099 -0.00068
Yb1 0.00044 0.00036 -0.00010
Yb2 0.00255 -0.00133 -0.00016
Yb3 0.00020 0.00119 0.00005
Yb4 -0.00079 -0.01161 -0.00234
Yb5 -0.00039 -0.00053 0.00006
Yb6 -0.00002 0.00047 0.00044
Yb7 0.00000 -0.00018 0.00067
Yb8 -0.00019 -0.00036 0.00005
Yb9 0.00030 -0.00010 0.00085
Yb10 -0.00019 -0.00025 -0.00098
Yb11 -0.00036 -0.00001 0.00021
Yb12 -0.00013 0.00028 0.00013
Yb13 -0.00004 -0.00026 0.00004
Yb14 -0.00059 0.00029 -0.00031
Yb15 -0.00074 -0.00091 -0.00049
Yb16 0.00026 0.00026 -0.00014
Sm1 0.00024 0.00040 -0.00004
Sm2 0.00021 -0.00016 -0.00043
Sm3 0.00049 -0.00157 0.00145
Sm4 0.00044 0.00046 0.00009
Sm5 -0.00045 -0.00025 0.00009
Sm6 0.00099 0.00042 0.00044
Sm7 -0.00536 -0.00289 0.00470
Sm8 0.00036 0.00094 -0.00100

Eu29 moved by 0.00110 0.00364 0.01451; energy -541683.673692
Eu1 -0.00061 -0.00015 -0.00091
Eu2 0.00304 0.00088 0.00976
Eu3 -0.00071 -0.00045 0.00046
Eu4 -0.00230 -0.00195 0.00174
Eu5 -0.00011 0.00075 0.00042
Eu6 -0.00009 -0.00057 0.00004
Eu7 -0.00017 0.00052 0.00008
Eu8 0.00065 0.00482 0.00054
Eu9 0.00022 -0.00030 0.00040
Eu10 -0.00039 0.00024 0.00015
Eu11 -0.00045 -0.00065 0.00029
Eu12 0.00001 0.00006 0.00020
Eu13 -0.00010 -0.00107 0.00007
Eu14 -0.00003 0.00006 -0.00069
Eu15 0.00387 0.00166 0.01054
Eu16 0.00041 -0.00023 0.00015
Eu17 -0.00101 -0.00011 0.00065
Eu18 0.00005 0.00002 -0.00050
Eu19 -0.00030 0.00018 -0.00057
Eu20 -0.00004 0.00052 -0.00076
Eu21 -0.00016 0.00083 0.00034
Eu22 0.00027 0.00027 0.00033
Eu23 0.00009 0.00087 0.00200
Eu24 0.00058 -0.00005 0.00009
Eu25 0.00014 -0.00012 0.00066
Eu26 0.00015 -0.00036 -0.00007
Eu27 -0.00049 -0.00033 -0.00018
Eu28 0.00006 0.00012 -0.00061
Eu29 -0.00310 -0.00863 -0.03101
Eu30 0.00000 -0.00065 -0.00012
Yb1 0.00065 0.00077 -0.00046
Yb2 0.00137 -0.00064 -0.00073
Yb3 -0.00028 0.00047 0.00016
Yb4 0.00084 0.00401 0.00043
Yb5 0.00006 -0.00008 -0.00009
Yb6 0.00011 0.00002 0.00057
Yb7 0.00007 -0.00002 0.00085
Yb8 -0.00048 -0.00017 0.00010
Yb9 0.00020 -0.00021 0.00071
Yb10 -0.00018 -0.00011 -0.00092
Yb11 -0.00036 0.00007 0.00024
Yb12 0.00010 0.00019 -0.00007
Yb13 -0.00033 -0.00034 -0.00003
Yb14 -0.00022 0.00099 0.00066
Yb15 0.00103 0.00080 0.00044
Yb16 -0.00021 -0.00053 -0.00073
Sm1 0.00015 0.00044 0.00010
Sm2 0.00017 -0.00060 -0.00039
Sm3 0.00075 -0.00039 0.00156
Sm4 0.00034 0.00076 0.00032
Sm5 0.00009 -0.00021 0.00074
Sm6 0.00066 0.00005 0.00055
Sm7 -0.00443 -0.00266 0.00306
Sm8 0.00053 0.00109 -0.00062

Eu29 moved by -0.00110 -0.00364 -0.01451; energy -541683.673650
Eu1 -0.00036 -0.00040 -0.00112
Eu2 -0.00308 0.00009 -0.00900
Eu3 -0.00005 -0.00047 0.00103
Eu4 0.00225 0.00141 -0.00223
Eu5 0.00059 -0.00009 -0.00051
Eu6 0.00044 -0.00039 -0.00016
Eu7 -0.00036 0.00008 -0.00014
Eu8 -0.00065 -0.00494 0.00008
Eu9 0.00027 -0.00087 0.00010
Eu10 0.00023 0.00004 0.00012
Eu11 -0.00004 0.00019 0.00024
Eu12 -0.00023 -0.00019 -0.00003
Eu13 -0.00010 -0.00083 -0.00031
Eu14 -0.00010 -0.00045 -0.00037
Eu15 -0.00400 -0.00132 -0.01100
Eu16 0.00002 -0.00051 -0.00029
Eu17 -0.00024 -0.00016 -0.00021
Eu18 0.00014 0.00008 -0.00040
Eu19 0.00034 0.00027 0.00072
Eu20 -0.00028 0.00068 -0.00051
Eu21 0.00072 0.00023 0.00085
Eu22 -0.00072 -0.00033 0.00047
Eu23 0.00113 -0.00125 -0.00174
Eu24 -0.00079 0.00032 -0.00069
Eu25 -0.00076 -0.00026 0.00051
Eu26 -0.00027 -0.00016 0.00026
Eu27 -0.00041 0.00009 -0.00042
Eu28 0.00032 -0.00011 0.00045
Eu29 0.00392 0.00936 0.03159
Eu30 -0.00001 -0.00090 -0.00085
Yb1 0.00029 0.00003 0.00001
Yb2 -0.00168 0.00108 -0.00097
Yb3 0.00000 0.00060 0.00002
Yb4 -0.00030 -0.00471 -0.00104
Yb5 0.00026 -0.00018 -0.00011
Yb6 -0.00003 0.00042 0.00018
Yb7 0.00019 0.00005 0.00072
Yb8 0.00001 -0.00037 -0.00020
Yb9 0.00037 -0.00003 0.00076
Yb10 -0.00017 -0.00015 -0.00106
Yb11 -0.00021 0.00023 -0.00006
Yb12 0.00022 0.00040 0.00038
Yb13 0.00000 -0.00009 0.00007
Yb14 -0.00025 -0.00041 0.00021
Yb15 -0.00046 -0.00063 -0.00097
Yb16 0.00023 0.00004 0.00009
Sm1 -0.00029 0.00076 -0.00012
Sm2 -0.00022 0.00002 -0.00046
Sm3 0.00016 -0.00040 -0.00051
Sm4 0.00071 0.00034 0.00020
Sm5 -0.00079 -0.00016 0.00021
Sm6 0.00048 0.00043 -0.00026
Sm7 0.00381 0.00270 -0.00338
Sm8 -0.00016 0.00074 -0.00026

Eu30 moved by 0.01500 -0.00004 -0.00004; energy -541683.673639
Eu1 -0.00060 -0.00026 -0.00091
Eu2 0.00103 0.00026 0.00043
Eu3 -0.00003 -0.00078 0.00058
Eu4 -0.00011 -0.00028 -0.00046
Eu5 0.00080 0.00065 0.00255
Eu6 0.00280 0.00056 0.00062
Eu7 -0.00034 0.00036 0.00050
Eu8 -0.00033 -0.00046 0.00034
Eu9 0.00041 -0.00067 0.00029
Eu10 -0.00009 -0.00010 0.00052
Eu11 -0.00031 -0.00031 0.00031
Eu12 -0.00035 -0.00040 0.00036
Eu13 -0.00025 -0.00068 -0.00020
Eu14 -0.00011 0.00023 -0.00075
Eu15 0.00042 0.00072 0.00368
Eu16 0.00064 -0.00034 -0.00010
Eu17 -0.00156 -0.00011 0.00059
Eu18 0.00038 -0.00001 -0.00058
Eu19 0.00425 0.00347 -0.00372
Eu20 0.00639 -0.00315 0.00097
Eu21 0.00185 -0.00098 -0.00134
Eu22 -0.00067 -0.00008 0.00092
Eu23 0.00035 0.00009 -0.00040
Eu24 -0.00001 0.00026 -0.00025
Eu25 -0.00027 -0.00037 0.00026
Eu26 -0.00011 -0.00040 0.00006
Eu27 -0.00050 -0.00011 -0.00035
Eu28 0.00169 0.00045 0.00012
Eu29 0.00053 0.00050 0.00020
Eu30 -0.03220 -0.00207 -0.00034
Yb1 0.00059 0.00112 0.00007
Yb2 -0.00007 0.00028 -0.00074
Yb3 -0.00020 0.00080 -0.00001
Yb4 0.00025 -0.00036 -0.00013
Yb5 0.00020 0.00000 -0.00010
Yb6 0.00063 0.00059 0.00060
Yb7 0.00002 -0.00014 0.00091
Yb8 0.00763 -0.00504 0.00126
Yb9 0.00027 0.00031 0.00062
Yb10 -0.00003 0.00030 -0.00110
Yb11 -0.00038 -0.00018 0.00023
Yb12 0.00016 0.00034 0.00025
Yb13 -0.00026 -0.00011 -0.00034
Yb14 -0.00028 0.00008 0.00038
Yb15 0.00033 0.00005 -0.00049
Yb16 0.00041 -0.00018 -0.00025
Sm1 0.00007 0.00031 0.00013
Sm2 0.00005 -0.00027 -0.00050
Sm3 0.00050 -0.00065 0.00020
Sm4 0.00023 0.00109 0.00027
Sm5 0.00601 0.00389 -0.00503
Sm6 0.00029 0.00078 0.00006
Sm7 -0.00045 0.00009 0.00026
Sm8 0.00042 0.00077 -0.00059

Eu30 moved by -0.01500 0.00004 0.00004; energy -541683.673707
Eu1 -0.00037 -0.00030 -0.00111
Eu2 -0.00115 0.00070 0.00015
Eu3 -0.00072 -0.00014 0.00092
Eu4 0.00009 -0.00024 -0.00005
Eu5 -0.00027 0.00002 -0.00266
Eu6 -0.00252 -0.00158 -0.00078
Eu7 -0.00018 0.00024 -0.00056
Eu8 0.00031 0.00033 0.00029
Eu9 0.00007 -0.00049 0.00021
Eu10 -0.00008 0.00039 -0.00027
Eu11 -0.00019 -0.00016 0.00021
Eu12 0.00012 0.00026 -0.00023
Eu13 0.00004 -0.00122 -0.00004
Eu14 -0.00002 -0.00063 -0.00032
Eu15 -0.00049 -0.00036 -0.00394
Eu16 -0.00022 -0.00044 -0.00001
Eu17 0.00032 -0.00017 -0.00015
Eu18 -0.00018 0.00012 -0.00033
Eu19 -0.00419 -0.00297 0.00383
Eu20 -0.00685 0.00445 -0.00227
Eu21 -0.00129 0.00206 0.00255
Eu22 0.00018 0.00002 -0.00012
Eu23 0.00083 -0.00042 0.00071
Eu24 -0.00023 0.00004 -0.00035
Eu25 -0.00034 -0.00002 0.00088
Eu26 -0.00001 -0.00012 0.00011
Eu27 -0.00041 -0.00013 -0.00024
Eu28 -0.00128 -0.00041 -0.00027
Eu29 0.00026 0.00021 0.00029
Eu30 0.03236 0.00053 -0.00067
Yb1 0.00036 -0.00028 -0.00048
Yb2 -0.00020 0.00014 -0.00095
Yb3 -0.00010 0.00026 0.00018
Yb4 0.00030 -0.00032 -0.00049
Yb5 0.00012 -0.00027 -0.00010
Yb6 -0.00055 -0.00018 0.00015
Yb7 0.00024 0.00017 0.00067
Yb8 -0.00793 0.00438 -0.00132
Yb9 0.00032 -0.00055 0.00085
Yb10 -0.00033 -0.00056 -0.00088
Yb11 -0.00019 0.00050 -0.00005
Yb12 0.00016 0.00025 0.00007
Yb13 -0.00006 -0.00032 0.00039
Yb14 -0.00018 0.00049 0.00047
Yb15 0.00023 0.00013 -0.00005
Yb16 -0.00040 -0.00030 -0.00042
Sm1 -0.00022 0.00087 -0.00015
Sm2 -0.00009 -0.00031 -0.00035
Sm3 0.00042 -0.00014 0.00084
Sm4 0.00082 0.00002 0.00025
Sm5 -0.00681 -0.00435 0.00611
Sm6 0.00085 -0.00029 0.00023
Sm7 -0.00018 -0.00008 -0.00057
Sm8 -0.00005 0.00104 -0.00029

Eu30 moved by 0.00415 0.01441 -0.00001; energy -541683.673640
Eu1 -0.00037 0.00057 -0.00090
Eu2 0.00023 0.00135 0.00035
Eu3 -0.00051 -0.00050 0.00080
Eu4 -0.00026 -0.00107 -0.00087
Eu5 0.00084 0.00021 0.00148
Eu6 0.00202 0.00092 0.00054
Eu7 -0.00016 0.00031 0.00015
Eu8 -0.00032 -0.00019 0.00044
Eu9 0.00011 -0.00037 0.00011
Eu10 -0.00045 0.00028 0.00061
Eu11 -0.00034 -0.00051 0.00024
Eu12 -0.00034 -0.00008 0.00028
Eu13 -0.00001 -0.00016 -0.00014
Eu14 0.00014 0.00021 -0.00097
Eu15 0.00052 0.00024 0.00285
Eu16 0.00032 -0.00020 0.00052
Eu17 -0.00078 -0.00026 0.00047
Eu18 0.00034 0.00021 -0.00053
Eu19 0.00393 0.00279 -0.00362
Eu20 -0.00235 0.00184 -0.00125
Eu21 -0.00084 0.00167 0.00200
Eu22 -0.00019 -0.00048 0.00055
Eu23 0.00070 -0.00020 0.00003
Eu24 -0.00014 0.00029 -0.00036
Eu25 -0.00008 -0.00033 0.00026
Eu26 -0.00007 -0.00039 0.00009
Eu27 -0.00044 -0.00018 -0.00013
Eu28 0.00073 0.00104 0.00002
Eu29 0.00046 0.00061 0.00029
Eu30 -0.01027 -0.03202 -0.00121
Yb1 0.00129 0.01154 0.00222
Yb2 -0.00026 0.00029 -0.00076
Yb3 0.00004 0.00074 -0.00008
Yb4 0.00024 -0.00042 -0.00038
Yb5 0.00023 -0.00007 -0.00006
Yb6 0.00118 0.00839 0.00183
Yb7 -0.00012 -0.00076 0.00090
Yb8 -0.00201 0.00079 -0.00027
Yb9 0.00069 0.00008 0.00067
Yb10 0.00027 0.00006 -0.00106
Yb11 -0.00050 -0.00054 0.00019
Yb12 0.00017 0.00031 0.00009
Yb13 -0.00003 -0.00014 0.00004
Yb14 -0.00040 0.00054 0.00059
Yb15 0.00031 0.00003 -0.00041
Yb16 0.00012 0.00079 -0.00074
Sm1 -0.00038 0.00062 -0.00014
Sm2 -0.00013 -0.00028 -0.00023
Sm3 0.00025 -0.00128 -0.00041
Sm4 0.00102 -0.00013 0.00008
Sm5 0.00495 0.00322 -0.00418
Sm6 0.00105 -0.00038 0.00002
Sm7 -0.00015 0.00000 0.00017
Sm8 -0.00019 0.00089 -0.00033

Eu30 moved by -0.00415 -0.01441 0.00001; energy -541683.673697
Eu1 -0.00058 -0.00113 -0.00112
Eu2 -0.00035 -0.00039 0.00025
Eu3 -0.00025 -0.00042 0.00068
Eu4 0.00025 0.00054 0.00036
Eu5 -0.00034 0.00044 -0.00157
Eu6 -0.00170 -0.00191 -0.00068
Eu7 -0.00038 0.00029 -0.00022
Eu8 0.00030 0.00007 0.00020
Eu9 0.00036 -0.00079 0.00039
Eu10 0.00030 -0.00001 -0.00034
Eu11 -0.00016 0.00004 0.00028
Eu12 0.00012 -0.00005 -0.00014
Eu13 -0.00019 -0.00174 -0.00010
Eu14 -0.00027 -0.00060 -0.00008
Eu15 -0.00059 0.00012 -0.00309
Eu16 0.00011 -0.00055 -0.00066
Eu17 -0.00047 -0.00001 -0.00003
Eu18 -0.00015 -0.00009 -0.00038
Eu19 -0.00385 -0.00231 0.00374
Eu20 0.00206 -0.00065 0.00000
Eu21 0.00139 -0.00062 -0.00081
Eu22 -0.00028 0.00042 0.00023
Eu23 0.00049 -0.00015 0.00029
Eu24 -0.00010 0.00000 -0.00026
Eu25 -0.00053 -0.00004 0.00091
Eu26 -0.00005 -0.00013 0.00009
Eu27 -0.00046 -0.00007 -0.00046
Eu28 -0.00032 -0.00101 -0.00020
Eu29 0.00033 0.00010 0.00018
Eu30 0.01027 0.03067 0.00018
Yb1 -0.00036 -0.01107 -0.00273
Yb2 -0.00001 0.00013 -0.00093
Yb3 -0.00033 0.00033 0.00025
Yb4 0.00032 -0.00025 -0.00024
Yb5 0.00009 -0.00020 -0.00014
Yb6 -0.00108 -0.00771 -0.00102
Yb7 0.00037 0.00076 0.00068
Yb8 0.00152 -0.00132 0.00015
Yb9 -0.00011 -0.00032 0.00081
Yb10 -0.00063 -0.00032 -0.00092
Yb11 -0.00005 0.00087 -0.00002
Yb12 0.00014 0.00029 0.00022
Yb13 -0.00029 -0.00029 0.00000
Yb14 -0.00005 0.00003 0.00026
Yb15 0.00024 0.00014 -0.00012
Yb16 -0.00010 -0.00133 0.00014
Sm1 0.00024 0.00057 0.00011
Sm2 0.00008 -0.00029 -0.00062
Sm3 0.00066 0.00047 0.00145
Sm4 0.00003 0.00123 0.00044
Sm5 -0.00576 -0.00362 0.00521
Sm6 0.00008 0.00086 0.00026
Sm7 -0.00048 0.00001 -0.00047
Sm8 0.00055 0.00092 -0.00054

Eu30 moved by 0.00110 0.00364 0.01451; energy -541683.673671
Eu1 -0.00049 -0.00018 -0.00102
Eu2 -0.00023 0.00104 0.00133
Eu3 -0.00077 -0.00044 0.00083
Eu4 -0.00019 -0.00062 -0.00095
Eu5 0.00286 0.00103 0.00826
Eu6 0.00162 0.00036 0.00068
Eu7 0.00017 0.00039 0.00004
Eu8 0.00010 -0.00013 -0.00006
Eu9 0.00052 -0.00060 0.00028
Eu10 0.00013 0.00038 0.00015
Eu11 -0.00021 -0.00052 0.00048
Eu12 -0.00011 0.00017 -0.00075
Eu13 0.00005 -0.00086 -0.00021
Eu14 -0.00012 -0.00051 -0.00039
Eu15 0.00382 0.00195 0.01162
Eu16 0.00033 -0.00018 0.00049
Eu17 -0.00009 -0.00002 0.00031
Eu18 0.00001 0.00008 -0.00033
Eu19 -0.00282 -0.00165 0.00259
Eu20 0.00082 0.00052 -0.00081
Eu21 -0.00158 0.00270 0.00312
Eu22 0.00003 -0.00001 0.00017
Eu23 0.00022 -0.00003 -0.00033
Eu24 -0.00021 0.00029 0.00007
Eu25 -0.00045 -0.00010 0.00079
Eu26 -0.00024 -0.00028 0.00015
Eu27 -0.00053 -0.00010 -0.00035
Eu28 0.00072 0.00054 0.00063
Eu29 0.00057 0.00057 0.00057
Eu30 -0.00262 -0.00945 -0.03376
Yb1 0.00102 0.00587 0.00071
Yb2 -0.00011 0.00018 -0.00072
Yb3 -0.00025 0.00050 0.00015
Yb4 0.00037 -0.00072 -0.00004
Yb5 0.00030 -0.00016 -0.00006
Yb6 0.00059 0.00350 0.00126
Yb7 0.00010 -0.00014 0.00078
Yb8 0.00045 -0.00055 0.00006
Yb9 0.00030 -0.00020 0.00075
Yb10 -0.00052 -0.00032 -0.00116
Yb11 -0.00034 0.00000 0.00014
Yb12 0.00009 0.00023 0.00018
Yb13 -0.00021 -0.00024 -0.00006
Yb14 -0.00031 0.00058 0.00057
Yb15 0.00001 0.00002 -0.00020
Yb16 0.00024 -0.00050 0.00074
Sm1 0.00021 0.00041 0.00005
Sm2 -0.00033 -0.00036 -0.00041
Sm3 0.00020 -0.00121 -0.00012
Sm4 0.00051 0.00014 0.00014
Sm5 -0.00444 -0.00252 0.00351
Sm6 0.00082 0.00012 0.00008
Sm7 0.00005 0.00015 0.00004
Sm8 -0.00002 0.00077 -0.00010

Eu30 moved by -0.00110 -0.00364 -0.01451; energy -541683.673643
Eu1 -0.00047 -0.00037 -0.00101
Eu2 0.00015 -0.00009 -0.00080
Eu3 0.00002 -0.00048 0.00066
Eu4 0.00017 0.00010 0.00045
Eu5 -0.00243 -0.00038 -0.00857
Eu6 -0.00125 -0.00132 -0.00080
Eu7 -0.00070 0.00021 -0.00010
Eu8 -0.00011 0.00000 0.00071
Eu9 -0.00004 -0.00057 0.00021
Eu10 -0.00029 -0.00010 0.00012
Eu11 -0.00029 0.00006 0.00004
Eu12 -0.00012 -0.00030 0.00088
Eu13 -0.00025 -0.00104 -0.00004
Eu14 -0.00002 0.00011 -0.00067
Eu15 -0.00377 -0.00158 -0.01160
Eu16 0.00009 -0.00057 -0.00061
Eu17 -0.00117 -0.00025 0.00013
Eu18 0.00019 0.00002 -0.00058
Eu19 0.00288 0.00211 -0.00245
Eu20 -0.00111 0.00066 -0.00046
Eu21 0.00206 -0.00157 -0.00188
Eu22 -0.00051 -0.00006 0.00062
Eu23 0.00096 -0.00031 0.00063
Eu24 -0.00003 0.00000 -0.00068
Eu25 -0.00016 -0.00028 0.00037
Eu26 0.00012 -0.00025 0.00002
Eu27 -0.00038 -0.00015 -0.00024
Eu28 -0.00034 -0.00056 -0.00082
Eu29 0.00023 0.00014 -0.00009
Eu30 0.00264 0.00788 0.03279
Yb1 -0.00008 -0.00510 -0.00112
Yb2 -0.00016 0.00024 -0.00097
Yb3 -0.00005 0.00056 0.00002
Yb4 0.00017 0.00005 -0.00058
Yb5 0.00003 -0.00011 -0.00015
Yb6 -0.00051 -0.00301 -0.00051
Yb7 0.00015 0.00017 0.00079
Yb8 -0.00096 0.00005 -0.00017
Yb9 0.00028 -0.00004 0.00073
Yb10 0.00017 0.00006 -0.00082
Yb11 -0.00023 0.00030 0.00003
Yb12 0.00022 0.00036 0.00014
Yb13 -0.00011 -0.00020 0.00009
Yb14 -0.00015 -0.00001 0.00029
Yb15 0.00055 0.00016 -0.00033
Yb16 -0.00023 -0.00001 -0.00138
Sm1 -0.00036 0.00078 -0.00007
Sm2 0.00026 -0.00021 -0.00044
Sm3 0.00071 0.00038 0.00115
Sm4 0.00054 0.00098 0.00038
Sm5 0.00369 0.00212 -0.00254
Sm6 0.00033 0.00037 0.00022
Sm7 -0.00069 -0.00013 -0.00035
Sm8 0.00039 0.00104 -0.00076

Yb1 moved by 0.01500 -0.00004 -0.00004; energy -541683.673659
Eu1 0.00003 -0.00039 -0.00132
Eu2 0.00491 0.00345 -0.00449
Eu3 -0.00057 -0.00050 0.00099
Eu4 0.00113 0.00028 0.00254
Eu5 0.00073 0.00012 -0.00015
Eu6 0.00836 -0.00456 0.00081
Eu7 -0.00033 0.00035 -0.00009
Eu8 -0.00009 0.00003 0.00022
Eu9 -0.00042 -0.00038 -0.00012
Eu10 0.00010 0.00011 -0.00025
Eu11 -0.00027 -0.00039 0.00026
Eu12 -0.00014 -0.00008 -0.00024
Eu13 0.00036 -0.00132 0.00024
Eu14 -0.00008 -0.00015 -0.00031
Eu15 -0.00026 0.00003 -0.00016
Eu16 0.00013 -0.00022 -0.00005
Eu17 -0.00018 -0.00037 0.00002
Eu18 0.00018 0.00014 -0.00052
Eu19 -0.00005 0.00013 0.00022
Eu20 -0.00032 0.00047 -0.00063
Eu21 0.00005 0.00035 0.00040
Eu22 -0.00024 0.00046 0.00035
Eu23 0.00053 -0.00016 0.00033
Eu24 -0.00018 0.00005 -0.00038
Eu25 -0.00019 -0.00013 0.00057
Eu26 -0.00016 -0.00028 0.00014
Eu27 -0.00040 -0.00018 -0.00033
Eu28 0.00022 0.00037 -0.00006
Eu29 0.00043 0.00037 0.00042
Eu30 0.00010 -0.00001 -0.00016
Yb1 -0.03320 0.00026 -0.00155
Yb2 -0.00008 0.00020 -0.00097
Yb3 -0.00037 0.00043 0.00009
Yb4 0.00021 -0.00038 -0.00041
Yb5 0.00026 -0.00007 -0.00024
Yb6 -0.00034 -0.00022 0.00041
Yb7 0.00099 0.00118 0.00070
Yb8 0.00072 -0.00021 0.00015
Yb9 0.00012 -0.00023 0.00080
Yb10 -0.00014 -0.00008 -0.00065
Yb11 0.00526 0.00307 -0.00402
Yb12 0.00010 0.00026 0.00051
Yb13 -0.00021 -0.00031 0.00013
Yb14 -0.00020 0.00103 0.00128
Yb15 0.00004 -0.00017 -0.00006
Yb16 0.00183 0.00029 0.00333
Sm1 0.00082 0.00013 -0.00032
Sm2 -0.00025 -0.00049 -0.00008
Sm3 0.00053 -0.00006 0.00041
Sm4 0.00017 0.00148 0.00013
Sm5 0.00072 0.00030 0.00106
Sm6 0.00938 -0.00430 0.00136
Sm7 -0.00018 -0.00017 -0.00037
Sm8 0.00050 0.00036 -0.00007

Yb1 moved by -0.01500 0.00004 0.00004; energy -541683.673669
Eu1 -0.00108 -0.00019 -0.00072
Eu2 -0.00498 -0.00244 0.00496
Eu3 -0.00022 -0.00042 0.00051
Eu4 -0.00113 -0.00080 -0.00304
Eu5 -0.00022 0.00053 0.00004
Eu6 -0.00821 0.00372 -0.00099
Eu7 -0.00019 0.00025 0.00004
Eu8 0.00008 -0.00014 0.00041
Eu9 0.00090 -0.00078 0.00061
Eu10 -0.00027 0.00017 0.00052
Eu11 -0.00023 -0.00008 0.00027
Eu12 -0.00009 -0.00005 0.00038
Eu13 -0.00058 -0.00057 -0.00049
Eu14 -0.00006 -0.00024 -0.00075
Eu15 0.00022 0.00035 -0.00006
Eu16 0.00031 -0.00053 -0.00007
Eu17 -0.00107 0.00011 0.00043
Eu18 0.00001 -0.00003 -0.00038
Eu19 0.00008 0.00031 -0.00006
Eu20 0.00000 0.00072 -0.00063
Eu21 0.00050 0.00072 0.00080
Eu22 -0.00021 -0.00052 0.00045
Eu23 0.00065 -0.00018 -0.00002
Eu24 -0.00007 0.00024 -0.00022
Eu25 -0.00042 -0.00025 0.00059
Eu26 0.00005 -0.00023 0.00004
Eu27 -0.00051 -0.00007 -0.00026
Eu28 0.00016 -0.00036 -0.00011
Eu29 0.00036 0.00034 0.00006
Eu30 -0.00013 -0.00158 -0.00085
Yb1 0.03414 0.00054 0.00109
Yb2 -0.00019 0.00022 -0.00073
Yb3 0.00008 0.00063 0.00008
Yb4 0.00033 -0.00029 -0.00021
Yb5 0.00006 -0.00020 0.00004
Yb6 0.00042 0.00068 0.00033
Yb7 -0.00072 -0.00111 0.00089
Yb8 -0.00106 -0.00027 -0.00021
Yb9 0.00046 0.00000 0.00068
Yb10 -0.00018 -0.00018 -0.00134
Yb11 -0.00595 -0.00285 0.00432
Yb12 0.00021 0.00034 -0.00020
Yb13 -0.00013 -0.00013 -0.00009
Yb14 -0.00024 -0.00046 -0.00044
Yb15 0.00051 0.00034 -0.00047
Yb16 -0.00184 -0.00080 -0.00400
Sm1 -0.00096 0.00106 0.00029
Sm2 0.00021 -0.00008 -0.00077
Sm3 0.00038 -0.00075 0.00064
Sm4 0.00085 -0.00037 0.00039
Sm5 -0.00145 -0.00065 -0.00008
Sm6 -0.00796 0.00460 -0.00104
Sm7 -0.00046 0.00017 0.00007
Sm8 -0.00014 0.00146 -0.00081

Yb1 moved by 0.00415 0.01441 -0.00001; energy -541683.673644
Eu1 -0.00081 0.00027 -0.00119
Eu2 0.00429 0.00288 -0.00366
Eu3 -0.00052 -0.00052 0.00080
Eu4 0.00073 0.00017 0.00165
Eu5 0.00018 0.00056 0.00018
Eu6 -0.00171 0.00054 -0.00045
Eu7 -0.00023 0.00027 -0.00003
Eu8 0.00008 0.00004 0.00033
Eu9 0.00028 -0.00050 0.00020
Eu10 -0.00012 0.00016 0.00006
Eu11 -0.00031 -0.00030 0.00017
Eu12 -0.00009 0.00003 0.00012
Eu13 -0.00005 0.00107 -0.00118
Eu14 -0.00005 -0.00023 -0.00028
Eu15 -0.00024 -0.00033 -0.00059
Eu16 0.00059 0.00005 -0.00001
Eu17 -0.00092 -0.00009 0.00030
Eu18 -0.00005 0.00037 -0.00026
Eu19 -0.00034 -0.00046 0.00017
Eu20 0.00001 0.00017 -0.00056
Eu21 0.00024 0.00096 0.00062
Eu22 0.00004 0.00010 0.00033
Eu23 0.00080 -0.00021 0.00024
Eu24 -0.00007 -0.00011 -0.00038
Eu25 -0.00029 -0.00023 0.00061
Eu26 -0.00012 -0.00027 -0.00004
Eu27 -0.00043 -0.00013 -0.00028
Eu28 0.00043 0.00078 0.00000
Eu29 0.00040 0.00040 0.00065
Eu30 0.00074 0.01072 0.00225
Yb1 -0.00908 -0.03562 -0.00100
Yb2 -0.00011 0.00019 -0.00092
Yb3 -0.00038 0.00024 -0.00001
Yb4 0.00023 -0.00037 -0.00021
Yb5 0.00031 -0.00005 -0.00008
Yb6 -0.00049 -0.00087 0.00040
Yb7 0.00155 0.01144 0.00334
Yb8 0.00025 0.00041 0.00013
Yb9 0.00048 -0.00044 0.00067
Yb10 -0.00033 -0.00031 -0.00108
Yb11 0.00405 0.00329 -0.00326
Yb12 0.00020 0.00029 0.00032
Yb13 -0.00015 -0.00025 -0.00003
Yb14 0.00047 0.00078 -0.00021
Yb15 0.00003 -0.00007 -0.00006
Yb16 0.00099 0.00043 0.00209
Sm1 -0.00002 0.00077 0.00020
Sm2 -0.00037 -0.00043 -0.00009
Sm3 0.00060 -0.00004 0.00018
Sm4 0.00123 0.00075 0.00012
Sm5 0.00060 0.00059 0.00016
Sm6 -0.00200 0.00207 0.00032
Sm7 -0.00036 -0.00006 -0.00016
Sm8 -0.00007 0.00101 -0.00068

Yb1 moved by -0.00415 -0.01441 0.00001; energy -541683.673630
Eu1 -0.00019 -0.00085 -0.00085
Eu2 -0.00436 -0.00194 0.00417
Eu3 -0.00025 -0.00041 0.00068
Eu4 -0.00074 -0.00069 -0.00215
Eu5 0.00030 0.00013 -0.00031
Eu6 0.00209 -0.00154 0.00032
Eu7 -0.00030 0.00033 -0.00003
Eu8 -0.00009 -0.00014 0.00028
Eu9 0.00021 -0.00067 0.00031
Eu10 -0.00004 0.00013 0.00021
Eu11 -0.00018 -0.00017 0.00036
Eu12 -0.00013 -0.00015 0.00003
Eu13 -0.00013 -0.00305 0.00100
Eu14 -0.00008 -0.00016 -0.00078
Eu15 0.00019 0.00069 0.00037
Eu16 -0.00015 -0.00079 -0.00013
Eu17 -0.00033 -0.00016 0.00015
Eu18 0.00023 -0.00026 -0.00063
Eu19 0.00038 0.00092 0.00000
Eu20 -0.00032 0.00102 -0.00070
Eu21 0.00032 0.00011 0.00057
Eu22 -0.00049 -0.00016 0.00046
Eu23 0.00040 -0.00013 0.00008
Eu24 -0.00017 0.00040 -0.00022
Eu25 -0.00033 -0.00016 0.00055
Eu26 0.00000 -0.00025 0.00022
Eu27 -0.00047 -0.00011 -0.00032
Eu28 -0.00005 -0.00076 -0.00017
Eu29 0.00039 0.00030 -0.00017
Eu30 -0.00075 -0.01194 -0.00316
Yb1 0.01002 0.03650 0.00056
Yb2 -0.00016 0.00023 -0.00078
Yb3 0.00009 0.00082 0.00020
Yb4 0.00031 -0.00030 -0.00041
Yb5 0.00002 -0.00022 -0.00013
Yb6 0.00058 0.00134 0.00034
Yb7 -0.00132 -0.01179 -0.00189
Yb8 -0.00066 -0.00092 -0.00021
Yb9 0.00009 0.00021 0.00081
Yb10 -0.00002 0.00004 -0.00089
Yb11 -0.00469 -0.00302 0.00350
Yb12 0.00012 0.00030 -0.00001
Yb13 -0.00018 -0.00018 0.00007
Yb14 -0.00093 -0.00021 0.00106
Yb15 0.00052 0.00025 -0.00047
Yb16 -0.00099 -0.00094 -0.00277
Sm1 -0.00012 0.00043 -0.00023
Sm2 0.00031 -0.00014 -0.00077
Sm3 0.00032 -0.00076 0.00088
Sm4 -0.00020 0.00035 0.00040
Sm5 -0.00131 -0.00096 0.00078
Sm6 0.00315 -0.00158 -0.00003
Sm7 -0.00029 0.00007 -0.00015
Sm8 0.00043 0.00082 -0.00019

Yb1 moved by 0.00110 0.00364 0.01451; energy -541683.673624
Eu1 -0.00048 0.00000 -0.00037
Eu2 -0.00327 -0.00114 0.00362
Eu3 -0.00025 -0.00065 0.00072
Eu4 0.00244 0.00119 0.00844
Eu5 0.00028 0.00036 0.00044
Eu6 0.00092 -0.00091 -0.00011
Eu7 -0.00043 0.00029 -0.00013
Eu8 0.00005 0.00002 0.00036
Eu9 -0.00027 -0.00047 -0.00035
Eu10 -0.00041 0.00023 0.00036
Eu11 -0.00032 -0.00030 0.00023
Eu12 -0.00025 0.00004 0.00048
Eu13 0.00007 -0.00173 0.00143
Eu14 0.00020 -0.00017 -0.00132
Eu15 -0.00016 -0.00036 -0.00055
Eu16 0.00030 -0.00001 -0.00006
Eu17 -0.00105 0.00001 0.00014
Eu18 0.00006 0.00039 -0.00028
Eu19 -0.00011 0.00011 0.00008
Eu20 -0.00016 0.00057 -0.00070
Eu21 0.00028 0.00102 0.00067
Eu22 -0.00021 -0.00011 0.00045
Eu23 0.00095 -0.00004 0.00030
Eu24 -0.00012 -0.00003 -0.00028
Eu25 -0.00039 -0.00020 0.00079
Eu26 -0.00003 -0.00050 0.00035
Eu27 -0.00036 -0.00013 -0.00020
Eu28 0.00024 0.00021 -0.00012
Eu29 0.00051 0.00022 0.00014
Eu30 0.00046 0.00452 0.00047
Yb1 -0.00342 -0.00913 -0.03550
Yb2 -0.00028 0.00015 -0.00068
Yb3 -0.00022 0.00023 -0.00025
Yb4 0.00010 -0.00024 -0.00018
Yb5 0.00014 -0.00003 -0.00010
Yb6 -0.00005 -0.00007 0.00028
Yb7 0.00046 0.00556 0.00280
Yb8 -0.00025 -0.00014 0.00090
Yb9 0.00037 -0.00015 0.00070
Yb10 -0.00008 -0.00025 -0.00117
Yb11 -0.00328 -0.00147 0.00350
Yb12 0.00042 0.00033 0.00026
Yb13 -0.00013 -0.00014 -0.00002
Yb14 0.00070 -0.00018 -0.00052
Yb15 0.00044 0.00017 -0.00035
Yb16 0.00392 0.00182 0.01347
Sm1 -0.00032 0.00063 -0.00004
Sm2 0.00020 -0.00017 -0.00035
Sm3 0.00045 -0.00049 0.00051
Sm4 0.00042 0.00076 0.00039
Sm5 0.00096 -0.00087 0.00050
Sm6 0.00117 0.00057 0.00136
Sm7 -0.00048 -0.00006 -0.00004
Sm8 0.00033 0.00064 -0.00055

Yb1 moved by -0.00110 -0.00364 -0.01451; energy -541683.673659
Eu1 -0.00049 -0.00055 -0.00166
Eu2 0.00318 0.00212 -0.00307
Eu3 -0.00052 -0.00027 0.00076
Eu4 -0.00255 -0.00176 -0.00922
Eu5 0.00022 0.00030 -0.00056
Eu6 -0.00052 -0.00009 -0.00003
Eu7 -0.00009 0.00030 0.00009
Eu8 -0.00005 -0.00012 0.00027
Eu9 0.00075 -0.00069 0.00085
Eu10 0.00024 0.00006 -0.00009
Eu11 -0.00018 -0.00017 0.00030
Eu12 0.00003 -0.00017 -0.00033
Eu13 -0.00027 -0.00020 -0.00167
Eu14 -0.00032 -0.00022 0.00024
Eu15 0.00012 0.00071 0.00033
Eu16 0.00014 -0.00074 -0.00007
Eu17 -0.00020 -0.00027 0.00031
Eu18 0.00012 -0.00028 -0.00062
Eu19 0.00015 0.00035 0.00009
Eu20 -0.00016 0.00063 -0.00056
Eu21 0.00027 0.00005 0.00052
Eu22 -0.00025 0.00005 0.00034
Eu23 0.00023 -0.00031 0.00002
Eu24 -0.00012 0.00032 -0.00033
Eu25 -0.00022 -0.00018 0.00037
Eu26 -0.00009 -0.00001 -0.00016
Eu27 -0.00054 -0.00012 -0.00040
Eu28 0.00014 -0.00020 -0.00005
Eu29 0.00027 0.00049 0.00035
Eu30 -0.00046 -0.00604 -0.00148
Yb1 0.00433 0.00993 0.03496
Yb2 0.00001 0.00027 -0.00102
Yb3 -0.00006 0.00084 0.00043
Yb4 0.00044 -0.00043 -0.00045
Yb5 0.00018 -0.00024 -0.00010
Yb6 0.00013 0.00052 0.00046
Yb7 -0.00021 -0.00561 -0.00123
Yb8 -0.00020 -0.00038 -0.00099
Yb9 0.00020 -0.00009 0.00078
Yb10 -0.00028 -0.00002 -0.00081
Yb11 0.00269 0.00175 -0.00332
Yb12 -0.00010 0.00026 0.00005
Yb13 -0.00020 -0.00029 0.00005
Yb14 -0.00113 0.00072 0.00132
Yb15 0.00011 0.00001 -0.00018
Yb16 -0.00376 -0.00225 -0.01369
Sm1 0.00018 0.00056 0.00002
Sm2 -0.00025 -0.00040 -0.00049
Sm3 0.00046 -0.00032 0.00053
Sm4 0.00062 0.00033 0.00013
Sm5 -0.00171 0.00054 0.00052
Sm6 -0.00006 -0.00006 -0.00106
Sm7 -0.00016 0.00007 -0.00027
Sm8 0.00003 0.00118 -0.00032

Yb2 moved by 0.01500 -0.00004 -0.00004; energy -541683.673661
Eu1 -0.00096 -0.00014 -0.00117
Eu2 0.00117 0.00002 -0.00060
Eu3 0.00078 -0.00026 0.00463
Eu4 -0.00086 -0.00037 -0.00001
Eu5 0.00036 0.00030 -0.00014
Eu6 0.00014 -0.00034 0.00006
Eu7 0.00107 0.00046 0.00037
Eu8 -0.00025 0.00022 0.00033
Eu9 0.00016 -0.00064 0.00015
Eu10 0.00037 0.00030 0.00044
Eu11 -0.00036 -0.00002 0.00030
Eu12 -0.00069 -0.00003 0.00043
Eu13 -0.00003 -0.00095 -0.00012
Eu14 -0.00002 -0.00023 -0.00066
Eu15 -0.00027 0.00015 -0.00035
Eu16 0.00049 -0.00039 0.00002
Eu17 -0.00058 -0.00006 0.00044
Eu18 -0.00023 -0.00013 -0.00052
Eu19 -0.00004 0.00025 0.00008
Eu20 -0.00015 0.00062 -0.00067
Eu21 0.00010 0.00033 0.00078
Eu22 -0.00022 -0.00024 0.00015
Eu23 0.00158 0.00019 0.00295
Eu24 -0.00029 0.00056 -0.00040
Eu25 0.00499 0.00313 -0.00438
Eu26 0.00009 -0.00008 0.00011
Eu27 -0.00014 0.00093 0.00001
Eu28 0.00025 0.00001 0.00011
Eu29 0.01033 -0.00525 0.00246
Eu30 0.00005 -0.00093 -0.00043
Yb1 0.00052 0.00041 -0.00037
Yb2 -0.03600 0.00145 -0.00114
Yb3 -0.00003 0.00072 -0.00001
Yb4 0.00016 -0.00095 -0.00091
Yb5 0.00005 -0.00041 -0.00014
Yb6 0.00002 0.00028 0.00034
Yb7 -0.00011 0.00001 0.00084
Yb8 -0.00026 -0.00032 -0.00010
Yb9 0.00021 0.00009 0.00058
Yb10 -0.00027 -0.00017 -0.00117
Yb11 -0.00018 0.00004 -0.00003
Yb12 0.00942 -0.00455 0.00174
Yb13 -0.00017 -0.00026 -0.00001
Yb14 0.00542 0.00353 -0.00394
Yb15 0.00114 0.00110 -0.00008
Yb16 0.00000 -0.00015 -0.00005
Sm1 0.00112 0.00046 -0.00032
Sm2 -0.00008 -0.00054 -0.00032
Sm3 0.00071 -0.00057 0.00060
Sm4 0.00074 0.00069 0.00065
Sm5 -0.00030 -0.00010 0.00014
Sm6 0.00056 0.00029 0.00044
Sm7 0.00035 0.00031 -0.00051
Sm8 0.00019 0.00110 -0.00072

Yb2 moved by -0.01500 0.00004 0.00004; energy -541683.673635
Eu1 -0.00001 -0.00041 -0.00086
Eu2 -0.00129 0.00093 0.00119
Eu3 -0.00157 -0.00066 -0.00315
Eu4 0.00088 -0.00016 -0.00051
Eu5 0.00012 0.00035 0.00003
Eu6 0.00022 -0.00063 -0.00019
Eu7 -0.00151 0.00019 -0.00040
Eu8 0.00024 -0.00035 0.00028
Eu9 0.00033 -0.00053 0.00035
Eu10 -0.00053 -0.00002 -0.00018
Eu11 -0.00014 -0.00045 0.00022
Eu12 0.00044 -0.00009 -0.00028
Eu13 -0.00018 -0.00096 -0.00012
Eu14 -0.00012 -0.00016 -0.00041
Eu15 0.00023 0.00023 0.00013
Eu16 -0.00006 -0.00036 -0.00014
Eu17 -0.00068 -0.00020 0.00001
Eu18 0.00041 0.00023 -0.00037
Eu19 0.00009 0.00022 0.00009
Eu20 -0.00017 0.00058 -0.00060
Eu21 0.00046 0.00073 0.00042
Eu22 -0.00024 0.00019 0.00064
Eu23 -0.00036 -0.00053 -0.00263
Eu24 0.00005 -0.00027 -0.00021
Eu25 -0.00553 -0.00347 0.00545
Eu26 -0.00021 -0.00044 0.00007
Eu27 -0.00073 -0.00114 -0.00059
Eu28 0.00013 0.00001 -0.00028
Eu29 -0.00976 0.00613 -0.00204
Eu30 -0.00007 -0.00062 -0.00056
Yb1 0.00041 0.00039 -0.00006
Yb2 0.03572 -0.00103 -0.00057
Yb3 -0.00026 0.00034 0.00020
Yb4 0.00029 0.00023 0.00026
Yb5 0.00027 0.00013 -0.00007
Yb6 0.00007 0.00016 0.00041
Yb7 0.00037 0.00001 0.00073
Yb8 -0.00022 -0.00022 0.00000
Yb9 0.00035 -0.00033 0.00089
Yb10 -0.00009 -0.00010 -0.00082
Yb11 -0.00038 0.00026 0.00021
Yb12 -0.00885 0.00497 -0.00139
Yb13 -0.00015 -0.00017 0.00005
Yb14 -0.00597 -0.00303 0.00493
Yb15 -0.00059 -0.00095 -0.00045
Yb16 0.00002 -0.00035 -0.00061
Sm1 -0.00125 0.00076 0.00029
Sm2 0.00002 -0.00003 -0.00053
Sm3 0.00020 -0.00024 0.00045
Sm4 0.00031 0.00041 -0.00013
Sm5 -0.00041 -0.00027 0.00081
Sm6 0.00058 0.00019 -0.00015
Sm7 -0.00099 -0.00029 0.00021
Sm8 0.00018 0.00072 -0.00015

Yb2 moved by 0.00415 0.01441 -0.00001; energy -541683.673678
Eu1 -0.00063 -0.00028 -0.00105
Eu2 -0.00042 0.00177 0.00087
Eu3 0.00035 -0.00050 0.00325
Eu4 -0.00030 -0.00037 -0.00026
Eu5 0.00016 0.00030 0.00000
Eu6 0.00024 -0.00050 0.00005
Eu7 0.00017 0.00119 -0.00008
Eu8 0.00009 -0.00067 0.00030
Eu9 0.00012 -0.00094 -0.00002
Eu10 0.00022 0.00065 -0.00008
Eu11 0.00006 -0.00083 0.00024
Eu12 -0.00023 -0.00022 0.00015
Eu13 -0.00010 -0.00089 -0.00034
Eu14 -0.00020 -0.00021 -0.00045
Eu15 0.00006 0.00007 0.00004
Eu16 -0.00005 -0.00019 -0.00013
Eu17 -0.00064 -0.00017 0.00031
Eu18 -0.00022 -0.00060 -0.00029
Eu19 0.00005 0.00038 0.00025
Eu20 -0.00024 0.00068 -0.00064
Eu21 -0.00005 0.00045 0.00078
Eu22 -0.00043 -0.00060 -0.00003
Eu23 0.00121 0.00013 0.00194
Eu24 0.00027 0.00025 -0.00036
Eu25 0.00405 0.00267 -0.00362
Eu26 0.00014 0.00066 0.00011
Eu27 0.00060 0.01164 0.00223
Eu28 0.00015 -0.00020 -0.00034
Eu29 -0.00219 0.00186 -0.00035
Eu30 0.00009 -0.00075 -0.00052
Yb1 0.00047 0.00039 -0.00031
Yb2 -0.00896 -0.03199 -0.00208
Yb3 0.00022 0.00073 0.00005
Yb4 -0.00023 0.00010 -0.00080
Yb5 0.00008 -0.00084 -0.00025
Yb6 0.00019 0.00020 0.00046
Yb7 -0.00006 -0.00012 0.00082
Yb8 -0.00021 -0.00023 -0.00007
Yb9 0.00045 0.00018 0.00042
Yb10 -0.00017 -0.00007 -0.00104
Yb11 -0.00027 0.00022 0.00010
Yb12 -0.00179 0.00209 -0.00029
Yb13 0.00000 0.00062 0.00008
Yb14 0.00433 0.00381 -0.00339
Yb15 0.00147 0.01009 0.00113
Yb16 0.00002 -0.00018 -0.00020
Sm1 0.00062 0.00043 0.00115
Sm2 -0.00007 -0.00006 -0.00021
Sm3 0.00011 -0.00035 0.00057
Sm4 0.00028 0.00029 -0.00011
Sm5 -0.00042 -0.00018 0.00022
Sm6 0.00059 0.00021 0.00029
Sm7 0.00034 -0.00120 0.00199
Sm8 0.00073 0.00098 -0.00062

Yb2 moved by -0.00415 -0.01441 0.00001; energy -541683.673654
Eu1 -0.00035 -0.00026 -0.00097
Eu2 0.00030 -0.00082 -0.00032
Eu3 -0.00113 -0.00043 -0.00180
Eu4 0.00026 -0.00017 -0.00026
Eu5 0.00033 0.00036 -0.00012
Eu6 0.00011 -0.00047 -0.00018
Eu7 -0.00065 -0.00057 0.00003
Eu8 -0.00009 0.00054 0.00032
Eu9 0.00038 -0.00022 0.00053
Eu10 -0.00039 -0.00036 0.00034
Eu11 -0.00056 0.00037 0.00030
Eu12 0.00001 0.00009 0.00000
Eu13 -0.00010 -0.00102 0.00010
Eu14 0.00007 -0.00019 -0.00063
Eu15 -0.00011 0.00030 -0.00027
Eu16 0.00048 -0.00057 0.00000
Eu17 -0.00063 -0.00010 0.00014
Eu18 0.00042 0.00072 -0.00063
Eu19 -0.00001 0.00008 -0.00009
Eu20 -0.00008 0.00052 -0.00062
Eu21 0.00060 0.00061 0.00042
Eu22 -0.00003 0.00053 0.00082
Eu23 0.00000 -0.00047 -0.00161
Eu24 -0.00051 0.00004 -0.00025
Eu25 -0.00461 -0.00304 0.00472
Eu26 -0.00025 -0.00117 0.00006
Eu27 -0.00153 -0.01220 -0.00292
Eu28 0.00023 0.00020 0.00018
Eu29 0.00301 -0.00117 0.00085
Eu30 -0.00010 -0.00079 -0.00046
Yb1 0.00046 0.00042 -0.00012
Yb2 0.00870 0.03242 0.00038
Yb3 -0.00050 0.00032 0.00012
Yb4 0.00073 -0.00081 0.00016
Yb5 0.00023 0.00057 0.00005
Yb6 -0.00011 0.00025 0.00029
Yb7 0.00031 0.00015 0.00075
Yb8 -0.00026 -0.00031 -0.00002
Yb9 0.00012 -0.00042 0.00105
Yb10 -0.00018 -0.00020 -0.00094
Yb11 -0.00030 0.00008 0.00008
Yb12 0.00210 -0.00147 0.00059
Yb13 -0.00033 -0.00105 -0.00004
Yb14 -0.00487 -0.00326 0.00433
Yb15 -0.00089 -0.00955 -0.00160
Yb16 -0.00001 -0.00031 -0.00045
Sm1 -0.00076 0.00071 -0.00112
Sm2 0.00002 -0.00052 -0.00064
Sm3 0.00080 -0.00045 0.00048
Sm4 0.00077 0.00082 0.00063
Sm5 -0.00028 -0.00019 0.00073
Sm6 0.00057 0.00027 0.00000
Sm7 -0.00097 0.00123 -0.00231
Sm8 -0.00036 0.00084 -0.00026

Yb2 moved by 0.00110 0.00364 0.01451; energy -541683.673633
Eu1 -0.00093 -0.00006 -0.00140
Eu2 -0.00106 0.00152 0.00210
Eu3 0.00371 0.00053 0.01319
Eu4 0.00028 -0.00023 -0.00027
Eu5 0.00014 0.00030 -0.00009
Eu6 0.00047 -0.00040 -0.00003
Eu7 0.00010 0.00061 0.00068
Eu8 0.00008 -0.00027 0.00021
Eu9 0.00010 -0.00079 -0.00006
Eu10 0.00023 0.00002 0.00025
Eu11 -0.00017 -0.00040 0.00020
Eu12 0.00024 -0.00014 0.00007
Eu13 -0.00010 -0.00101 -0.00008
Eu14 -0.00027 -0.00021 -0.00058
Eu15 -0.00024 0.00017 -0.00028
Eu16 0.00041 -0.00053 -0.00015
Eu17 -0.00050 -0.00010 -0.00019
Eu18 0.00013 0.00003 -0.00066
Eu19 0.00009 0.00025 0.00007
Eu20 -0.00022 0.00055 -0.00060
Eu21 0.00046 0.00057 0.00040
Eu22 -0.00057 -0.00070 -0.00021
Eu23 0.00365 0.00110 0.00999
Eu24 -0.00016 0.00015 -0.00021
Eu25 -0.00387 -0.00256 0.00420
Eu26 -0.00002 -0.00010 0.00001
Eu27 0.00006 0.00529 0.00092
Eu28 0.00033 -0.00026 0.00021
Eu29 0.00170 -0.00054 0.00039
Eu30 0.00012 -0.00071 -0.00040
Yb1 0.00035 0.00036 -0.00005
Yb2 -0.00283 -0.00907 -0.03536
Yb3 -0.00021 0.00055 0.00000
Yb4 0.00000 -0.00039 0.00031
Yb5 0.00011 -0.00018 -0.00017
Yb6 -0.00009 0.00032 0.00032
Yb7 0.00024 0.00003 0.00070
Yb8 -0.00038 -0.00017 -0.00014
Yb9 0.00012 -0.00021 0.00091
Yb10 -0.00033 -0.00014 -0.00126
Yb11 -0.00039 0.00022 0.00025
Yb12 0.00091 -0.00001 0.00080
Yb13 -0.00004 -0.00013 -0.00003
Yb14 -0.00347 -0.00153 0.00430
Yb15 0.00085 0.00399 0.00105
Yb16 0.00024 -0.00019 -0.00009
Sm1 -0.00039 0.00185 0.00061
Sm2 -0.00007 -0.00002 -0.00044
Sm3 0.00081 -0.00046 0.00045
Sm4 0.00082 0.00047 0.00063
Sm5 -0.00069 -0.00023 0.00055
Sm6 0.00086 0.00056 -0.00056
Sm7 -0.00051 0.00156 -0.00027
Sm8 -0.00009 0.00063 -0.00033

Yb2 moved by -0.00110 -0.00364 -0.01451; energy -541683.673662
Eu1 -0.00005 -0.00048 -0.00062
Eu2 0.00089 -0.00053 -0.00148
Eu3 -0.00435 -0.00143 -0.01139
Eu4 -0.00031 -0.00030 -0.00025
Eu5 0.00035 0.00036 -0.00003
Eu6 -0.00012 -0.00058 -0.00010
Eu7 -0.00062 0.00000 -0.00074
Eu8 -0.00008 0.00016 0.00043
Eu9 0.00039 -0.00036 0.00057
Eu10 -0.00038 0.00024 -0.00004
Eu11 -0.00033 -0.00007 0.00034
Eu12 -0.00047 0.00001 0.00008
Eu13 -0.00011 -0.00090 -0.00016
Eu14 0.00014 -0.00019 -0.00049
Eu15 0.00021 0.00019 0.00005
Eu16 0.00002 -0.00023 0.00001
Eu17 -0.00077 -0.00017 0.00066
Eu18 0.00005 0.00007 -0.00025
Eu19 -0.00006 0.00021 0.00007
Eu20 -0.00010 0.00066 -0.00067
Eu21 0.00010 0.00050 0.00080
Eu22 0.00010 0.00062 0.00099
Eu23 -0.00255 -0.00147 -0.00995
Eu24 -0.00009 0.00015 -0.00039
Eu25 0.00329 0.00220 -0.00305
Eu26 -0.00009 -0.00042 0.00017
Eu27 -0.00097 -0.00558 -0.00150
Eu28 0.00005 0.00026 -0.00038
Eu29 -0.00086 0.00123 0.00010
Eu30 -0.00013 -0.00083 -0.00059
Yb1 0.00058 0.00045 -0.00038
Yb2 0.00258 0.00950 0.03364
Yb3 -0.00008 0.00050 0.00017
Yb4 0.00053 -0.00030 -0.00095
Yb5 0.00021 -0.00009 -0.00003
Yb6 0.00017 0.00013 0.00043
Yb7 0.00001 0.00000 0.00087
Yb8 -0.00009 -0.00037 0.00005
Yb9 0.00045 -0.00003 0.00056
Yb10 -0.00003 -0.00013 -0.00073
Yb11 -0.00019 0.00008 -0.00007
Yb12 -0.00063 0.00063 -0.00049
Yb13 -0.00029 -0.00030 0.00007
Yb14 0.00298 0.00208 -0.00343
Yb15 -0.00029 -0.00380 -0.00159
Yb16 -0.00023 -0.00030 -0.00056
Sm1 0.00024 -0.00066 -0.00060
Sm2 0.00002 -0.00057 -0.00041
Sm3 0.00010 -0.00034 0.00060
Sm4 0.00022 0.00064 -0.00011
Sm5 -0.00001 -0.00014 0.00040
Sm6 0.00031 -0.00007 0.00083
Sm7 -0.00014 -0.00154 -0.00005
Sm8 0.00046 0.00119 -0.00054

Yb3 moved by 0.01500 -0.00004 -0.00004; energy -541683.673657
Eu1 0.00046 -0.00006 -0.00087
Eu2 -0.00002 0.00076 0.00033
Eu3 -0.00002 -0.00057 0.00064
Eu4 -0.00004 0.00092 0.00014
Eu5 0.00013 -0.00008 0.00025
Eu6 0.00023 -0.00042 0.00012
Eu7 -0.00070 0.00061 -0.00015
Eu8 0.00042 0.00080 0.00059
Eu9 0.00024 -0.00061 0.00006
Eu10 -0.00056 0.00025 -0.00031
Eu11 0.00043 -0.00035 0.00022
Eu12 0.00087 -0.00016 0.00028
Eu13 -0.00022 -0.00088 -0.00026
Eu14 0.00096 0.00021 0.00218
Eu15 0.00005 0.00039 -0.00021
Eu16 0.00675 0.00300 -0.00526
Eu17 -0.00062 -0.00001 0.00015
Eu18 0.00995 -0.00504 0.00122
Eu19 0.00070 0.00027 0.00004
Eu20 -0.00038 0.00040 -0.00046
Eu21 0.00019 0.00045 0.00055
Eu22 -0.00015 -0.00029 0.00058
Eu23 0.00050 -0.00029 0.00026
Eu24 -0.00010 0.00034 -0.00041
Eu25 -0.00012 -0.00035 0.00071
Eu26 0.00055 -0.00006 0.00042
Eu27 -0.00067 -0.00009 -0.00006
Eu28 0.00016 -0.00011 0.00000
Eu29 0.00030 0.00003 0.00018
Eu30 -0.00006 -0.00057 -0.00065
Yb1 0.00024 0.00022 -0.00023
Yb2 -0.00001 0.00055 -0.00100
Yb3 -0.03571 -0.00025 0.00118
Yb4 0.00660 0.00328 -0.00495
Yb5 0.00044 -0.00019 -0.00016
Yb6 0.00004 0.00029 0.00063
Yb7 0.00197 0.00057 0.00355
Yb8 -0.00023 -0.00022 -0.00005
Yb9 0.00007 -0.00009 0.00045
Yb10 -0.00012 -0.00023 -0.00109
Yb11 -0.00030 0.00015 -0.00006
Yb12 0.00810 -0.00345 0.00088
Yb13 -0.00042 0.00023 -0.00013
Yb14 -0.00113 -0.00075 -0.00024
Yb15 0.00013 0.00034 -0.00015
Yb16 -0.00005 -0.00031 -0.00013
Sm1 0.00002 0.00049 0.00023
Sm2 -0.00007 -0.00030 -0.00014
Sm3 0.00035 -0.00045 0.00052
Sm4 0.00081 0.00042 -0.00012
Sm5 -0.00048 -0.00030 0.00054
Sm6 0.00059 0.00042 0.00068
Sm7 -0.00034 -0.00004 -0.00012
Sm8 0.00033 0.00102 -0.00050

Yb3 moved by -0.01500 0.00004 0.00004; energy -541683.673642
Eu1 -0.00144 -0.00048 -0.00114
Eu2 -0.00009 0.00019 0.00024
Eu3 -0.00075 -0.00035 0.00085
Eu4 -0.00002 -0.00151 -0.00067
Eu5 0.00036 0.00075 -0.00036
Eu6 0.00013 -0.00056 -0.00024
Eu7 0.00017 -0.00001 0.00009
Eu8 -0.00042 -0.00087 0.00006
Eu9 0.00025 -0.00056 0.00043
Eu10 0.00041 0.00003 0.00058
Eu11 -0.00100 -0.00015 0.00028
Eu12 -0.00109 0.00001 -0.00011
Eu13 0.00001 -0.00102 0.00002
Eu14 -0.00108 -0.00059 -0.00323
Eu15 -0.00009 -0.00002 -0.00001
Eu16 -0.00641 -0.00382 0.00524
Eu17 -0.00064 -0.00025 0.00029
Eu18 -0.00954 0.00499 -0.00208
Eu19 -0.00066 0.00021 0.00011
Eu20 0.00006 0.00080 -0.00081
Eu21 0.00037 0.00062 0.00065
Eu22 -0.00032 0.00023 0.00021
Eu23 0.00069 -0.00005 0.00006
Eu24 -0.00014 -0.00005 -0.00020
Eu25 -0.00049 -0.00003 0.00045
Eu26 -0.00065 -0.00047 -0.00025
Eu27 -0.00026 -0.00015 -0.00051
Eu28 0.00023 0.00012 -0.00017
Eu29 0.00049 0.00068 0.00030
Eu30 0.00005 -0.00098 -0.00034
Yb1 0.00069 0.00058 -0.00020
Yb2 -0.00025 -0.00013 -0.00069
Yb3 0.03544 0.00131 -0.00102
Yb4 -0.00595 -0.00387 0.00420
Yb5 -0.00012 -0.00008 -0.00004
Yb6 0.00004 0.00016 0.00012
Yb7 -0.00173 -0.00055 -0.00197
Yb8 -0.00025 -0.00031 -0.00005
Yb9 0.00049 -0.00015 0.00101
Yb10 -0.00023 -0.00004 -0.00090
Yb11 -0.00027 0.00016 0.00024
Yb12 -0.00803 0.00419 -0.00061
Yb13 0.00009 -0.00066 0.00017
Yb14 0.00076 0.00136 0.00112
Yb15 0.00043 -0.00015 -0.00038
Yb16 0.00006 -0.00018 -0.00052
Sm1 -0.00014 0.00069 -0.00026
Sm2 0.00001 -0.00028 -0.00071
Sm3 0.00057 -0.00036 0.00052
Sm4 0.00024 0.00068 0.00065
Sm5 -0.00023 -0.00008 0.00040
Sm6 0.00057 0.00006 -0.00039
Sm7 -0.00030 0.00004 -0.00019
Sm8 0.00003 0.00081 -0.00037

Yb3 moved by 0.00415 0.01441 -0.00001; energy -541683.673653
Eu1 -0.00001 0.00055 -0.00110
Eu2 0.00016 0.00117 0.00040
Eu3 -0.00029 -0.00024 0.00063
Eu4 0.00199 0.01318 0.00267
Eu5 0.00006 -0.00052 0.00008
Eu6 0.00023 -0.00006 0.00016
Eu7 -0.00030 -0.00054 -0.00008
Eu8 0.00102 0.00912 0.00280
Eu9 0.00017 -0.00073 0.00021
Eu10 -0.00004 0.00015 0.00005
Eu11 -0.00025 0.00046 0.00024
Eu12 0.00014 0.00097 -0.00027
Eu13 -0.00013 -0.00090 -0.00016
Eu14 0.00048 0.00029 0.00142
Eu15 0.00017 0.00039 -0.00021
Eu16 0.00560 0.00211 -0.00420
Eu17 -0.00060 -0.00017 0.00034
Eu18 -0.00210 0.00164 -0.00085
Eu19 0.00010 0.00125 -0.00052
Eu20 -0.00032 0.00049 -0.00057
Eu21 0.00014 0.00054 0.00052
Eu22 -0.00048 0.00000 0.00027
Eu23 0.00048 -0.00021 0.00029
Eu24 0.00002 0.00090 -0.00042
Eu25 -0.00039 -0.00012 0.00065
Eu26 0.00031 0.00019 -0.00002
Eu27 -0.00045 -0.00036 -0.00024
Eu28 0.00005 -0.00026 -0.00040
Eu29 0.00010 -0.00032 0.00033
Eu30 0.00024 -0.00059 -0.00062
Yb1 0.00030 0.00009 -0.00046
Yb2 0.00008 0.00046 -0.00092
Yb3 -0.01086 -0.03595 0.00046
Yb4 0.00494 0.00294 -0.00402
Yb5 0.00007 -0.00002 -0.00011
Yb6 -0.00004 0.00014 0.00073
Yb7 0.00115 0.00103 0.00259
Yb8 -0.00027 -0.00017 0.00001
Yb9 0.00036 -0.00011 0.00083
Yb10 -0.00018 -0.00005 -0.00091
Yb11 -0.00028 0.00023 0.00009
Yb12 -0.00132 0.00182 0.00001
Yb13 0.00011 -0.00004 -0.00007
Yb14 -0.00134 0.00054 -0.00006
Yb15 0.00027 -0.00035 -0.00029
Yb16 -0.00003 -0.00033 -0.00023
Sm1 -0.00018 0.00040 0.00006
Sm2 0.00001 -0.00036 -0.00027
Sm3 0.00050 -0.00058 0.00056
Sm4 0.00041 0.00063 -0.00003
Sm5 -0.00050 -0.00029 0.00041
Sm6 0.00071 0.00029 0.00043
Sm7 -0.00039 0.00023 -0.00007
Sm8 0.00042 0.00099 -0.00030

Yb3 moved by -0.00415 -0.01441 0.00001; energy -541683.673610
Eu1 -0.00094 -0.00110 -0.00093
Eu2 -0.00028 -0.00023 0.00018
Eu3 -0.00047 -0.00068 0.00084
Eu4 -0.00197 -0.01338 -0.00309
Eu5 0.00045 0.00120 -0.00020
Eu6 0.00013 -0.00092 -0.00029
Eu7 -0.00023 0.00114 0.00002
Eu8 -0.00104 -0.00948 -0.00225
Eu9 0.00031 -0.00044 0.00031
Eu10 -0.00011 0.00012 0.00022
Eu11 -0.00029 -0.00094 0.00026
Eu12 -0.00037 -0.00105 0.00038
Eu13 -0.00008 -0.00100 -0.00008
Eu14 -0.00062 -0.00067 -0.00246
Eu15 -0.00022 -0.00001 -0.00001
Eu16 -0.00523 -0.00288 0.00413
Eu17 -0.00065 -0.00009 0.00011
Eu18 0.00225 -0.00152 -0.00007
Eu19 -0.00005 -0.00084 0.00072
Eu20 0.00000 0.00070 -0.00070
Eu21 0.00042 0.00052 0.00069
Eu22 0.00002 -0.00006 0.00052
Eu23 0.00072 -0.00013 0.00004
Eu24 -0.00026 -0.00062 -0.00020
Eu25 -0.00022 -0.00026 0.00051
Eu26 -0.00042 -0.00071 0.00020
Eu27 -0.00046 0.00011 -0.00036
Eu28 0.00033 0.00029 0.00023
Eu29 0.00067 0.00102 0.00015
Eu30 -0.00026 -0.00096 -0.00037
Yb1 0.00063 0.00071 0.00001
Yb2 -0.00035 -0.00003 -0.00078
Yb3 0.01054 0.03692 -0.00028
Yb4 -0.00431 -0.00358 0.00331
Yb5 0.00025 -0.00025 -0.00009
Yb6 0.00012 0.00031 0.00003
Yb7 -0.00091 -0.00103 -0.00103
Yb8 -0.00021 -0.00037 -0.00012
Yb9 0.00022 -0.00013 0.00064
Yb10 -0.00016 -0.00022 -0.00107
Yb11 -0.00029 0.00007 0.00008
Yb12 0.00165 -0.00124 0.00029
Yb13 -0.00043 -0.00039 0.00011
Yb14 0.00093 0.00007 0.00093
Yb15 0.00027 0.00053 -0.00023
Yb16 0.00004 -0.00017 -0.00042
Sm1 0.00004 0.00081 -0.00009
Sm2 -0.00007 -0.00022 -0.00058
Sm3 0.00042 -0.00023 0.00050
Sm4 0.00063 0.00047 0.00054
Sm5 -0.00021 -0.00009 0.00053
Sm6 0.00043 0.00018 -0.00015
Sm7 -0.00025 -0.00022 -0.00023
Sm8 -0.00005 0.00084 -0.00056

Yb3 moved by 0.00110 0.00364 0.01451; energy -541683.673672
Eu1 -0.00010 -0.00033 -0.00038
Eu2 0.00010 0.00074 0.00023
Eu3 -0.00047 -0.00027 0.00063
Eu4 0.00104 0.00595 0.00096
Eu5 0.00032 0.00016 -0.00007
Eu6 0.00030 -0.00020 0.00001
Eu7 -0.00047 0.00006 0.00001
Eu8 0.00047 0.00464 0.00154
Eu9 0.00011 -0.00066 0.00045
Eu10 -0.00043 0.00019 -0.00033
Eu11 -0.00035 -0.00012 0.00092
Eu12 -0.00007 -0.00018 0.00114
Eu13 -0.00023 -0.00087 -0.00005
Eu14 0.00276 0.00144 0.00965
Eu15 -0.00001 0.00012 -0.00005
Eu16 -0.00369 -0.00253 0.00319
Eu17 -0.00076 -0.00004 0.00019
Eu18 0.00088 -0.00013 -0.00016
Eu19 0.00014 0.00044 0.00103
Eu20 -0.00011 0.00061 -0.00074
Eu21 0.00037 0.00032 0.00058
Eu22 -0.00006 -0.00023 0.00033
Eu23 0.00049 -0.00022 0.00014
Eu24 -0.00009 0.00047 -0.00038
Eu25 -0.00016 -0.00026 0.00065
Eu26 0.00031 -0.00045 0.00025
Eu27 -0.00024 -0.00020 -0.00044
Eu28 0.00024 -0.00021 -0.00009
Eu29 0.00036 0.00021 0.00032
Eu30 -0.00004 -0.00087 -0.00042
Yb1 0.00043 0.00021 -0.00060
Yb2 -0.00018 0.00026 -0.00094
Yb3 -0.00199 -0.00861 -0.03268
Yb4 -0.00309 -0.00243 0.00339
Yb5 0.00008 -0.00002 -0.00017
Yb6 0.00019 0.00022 -0.00044
Yb7 0.00358 0.00150 0.01076
Yb8 -0.00021 -0.00024 -0.00007
Yb9 0.00009 -0.00012 0.00044
Yb10 -0.00027 -0.00007 -0.00088
Yb11 -0.00045 0.00024 0.00004
Yb12 0.00093 0.00018 0.00098
Yb13 -0.00031 -0.00014 0.00002
Yb14 -0.00129 -0.00010 0.00110
Yb15 0.00034 0.00002 -0.00031
Yb16 0.00016 -0.00013 -0.00097
Sm1 0.00006 0.00040 -0.00007
Sm2 0.00019 -0.00019 -0.00028
Sm3 0.00042 -0.00057 0.00045
Sm4 0.00018 0.00056 0.00018
Sm5 -0.00038 -0.00033 0.00070
Sm6 0.00110 0.00043 0.00041
Sm7 -0.00029 0.00028 -0.00011
Sm8 0.00016 0.00098 -0.00017

Yb3 moved by -0.00110 -0.00364 -0.01451; energy -541683.673651
Eu1 -0.00089 -0.00019 -0.00159
Eu2 -0.00021 0.00021 0.00034
Eu3 -0.00029 -0.00066 0.00086
Eu4 -0.00105 -0.00644 -0.00149
Eu5 0.00017 0.00050 -0.00004
Eu6 0.00006 -0.00077 -0.00013
Eu7 -0.00006 0.00054 -0.00007
Eu8 -0.00048 -0.00479 -0.00091
Eu9 0.00038 -0.00051 0.00005
Eu10 0.00028 0.00009 0.00060
Eu11 -0.00016 -0.00035 -0.00041
Eu12 -0.00016 0.00005 -0.00100
Eu13 0.00003 -0.00104 -0.00020
Eu14 -0.00300 -0.00186 -0.01099
Eu15 -0.00003 0.00025 -0.00017
Eu16 0.00411 0.00175 -0.00332
Eu17 -0.00050 -0.00022 0.00026
Eu18 -0.00074 0.00025 -0.00075
Eu19 -0.00010 0.00002 -0.00086
Eu20 -0.00022 0.00058 -0.00052
Eu21 0.00019 0.00075 0.00062
Eu22 -0.00041 0.00017 0.00046
Eu23 0.00070 -0.00012 0.00018
Eu24 -0.00016 -0.00018 -0.00024
Eu25 -0.00045 -0.00012 0.00052
Eu26 -0.00040 -0.00010 -0.00011
Eu27 -0.00066 -0.00005 -0.00015
Eu28 0.00015 0.00023 -0.00007
Eu29 0.00043 0.00050 0.00016
Eu30 0.00002 -0.00068 -0.00057
Yb1 0.00050 0.00058 0.00015
Yb2 -0.00009 0.00015 -0.00075
Yb3 0.00167 0.00967 0.03281
Yb4 0.00367 0.00178 -0.00403
Yb5 0.00024 -0.00025 -0.00003
Yb6 -0.00010 0.00024 0.00117
Yb7 -0.00320 -0.00145 -0.00885
Yb8 -0.00027 -0.00030 -0.00004
Yb9 0.00048 -0.00011 0.00103
Yb10 -0.00008 -0.00021 -0.00111
Yb11 -0.00012 0.00006 0.00015
Yb12 -0.00058 0.00040 -0.00067
Yb13 -0.00002 -0.00028 0.00002
Yb14 0.00085 0.00069 -0.00023
Yb15 0.00021 0.00016 -0.00022
Yb16 -0.00015 -0.00037 0.00034
Sm1 -0.00020 0.00079 0.00006
Sm2 -0.00024 -0.00039 -0.00058
Sm3 0.00050 -0.00022 0.00061
Sm4 0.00086 0.00054 0.00034
Sm5 -0.00033 -0.00005 0.00025
Sm6 0.00004 0.00005 -0.00012
Sm7 -0.00036 -0.00028 -0.00019
Sm8 0.00021 0.00085 -0.00071

Yb4 moved by 0.01500 -0.00004 -0.00004; energy -541683.673635
Eu1 -0.00045 -0.00036 -0.00127
Eu2 -0.00014 0.00019 0.00019
Eu3 -0.00035 -0.00034 0.00102
Eu4 0.00087 -0.00044 -0.00076
Eu5 0.00020 0.00023 0.00006
Eu6 0.00025 -0.00049 0.00008
Eu7 0.00004 0.00016 -0.00048
Eu8 -0.00018 -0.00047 0.00042
Eu9 0.00060 -0.00009 0.00060
Eu10 -0.00022 0.00005 0.00037
Eu11 -0.00025 0.00026 0.00009
Eu12 0.00887 -0.00431 0.00156
Eu13 -0.00017 -0.00112 -0.00019
Eu14 0.00074 -0.00010 -0.00046
Eu15 0.00068 0.00023 -0.00008
Eu16 0.00000 -0.00053 0.00011
Eu17 -0.00064 -0.00029 0.00040
Eu18 0.00075 -0.00009 -0.00024
Eu19 0.00005 0.00047 0.00008
Eu20 -0.00013 0.00077 -0.00077
Eu21 0.00041 0.00044 0.00073
Eu22 -0.00018 -0.00003 0.00039
Eu23 0.00583 0.00274 -0.00414
Eu24 -0.00038 0.00002 -0.00041
Eu25 -0.00020 0.00017 0.00049
Eu26 0.00017 0.00080 0.00024
Eu27 0.00880 -0.00505 0.00114
Eu28 0.00005 0.00026 -0.00018
Eu29 0.00059 0.00132 0.00054
Eu30 -0.00003 -0.00081 -0.00039
Yb1 0.00041 0.00038 -0.00038
Yb2 -0.00015 -0.00025 -0.00098
Yb3 0.00608 0.00349 -0.00458
Yb4 -0.03531 0.00042 0.00054
Yb5 0.00008 0.00010 -0.00006
Yb6 -0.00001 0.00019 0.00044
Yb7 0.00006 -0.00003 0.00099
Yb8 -0.00027 -0.00037 0.00014
Yb9 0.00031 -0.00026 0.00084
Yb10 -0.00012 -0.00012 -0.00123
Yb11 -0.00022 0.00029 0.00042
Yb12 0.00011 0.00027 0.00036
Yb13 -0.00007 -0.00031 0.00024
Yb14 0.00161 0.00082 0.00330
Yb15 0.00024 0.00024 -0.00026
Yb16 0.00149 0.00002 0.00179
Sm1 -0.00055 0.00090 -0.00019
Sm2 0.00032 -0.00050 -0.00051
Sm3 0.00027 -0.00013 0.00055
Sm4 0.00064 0.00059 0.00034
Sm5 -0.00075 -0.00014 -0.00016
Sm6 0.00047 0.00017 -0.00021
Sm7 -0.00016 -0.00025 -0.00024
Sm8 0.00003 0.00081 -0.00038

Yb4 moved by -0.01500 0.00004 0.00004; energy -541683.673665
Eu1 -0.00051 -0.00019 -0.00075
Eu2 0.00002 0.00076 0.00038
Eu3 -0.00041 -0.00058 0.00046
Eu4 -0.00089 -0.00008 0.00026
Eu5 0.00030 0.00043 -0.00016
Eu6 0.00011 -0.00048 -0.00022
Eu7 -0.00057 0.00044 0.00043
Eu8 0.00016 0.00037 0.00019
Eu9 -0.00011 -0.00109 -0.00009
Eu10 0.00004 0.00023 -0.00010
Eu11 -0.00026 -0.00073 0.00043
Eu12 -0.00930 0.00433 -0.00146
Eu13 -0.00003 -0.00079 -0.00005
Eu14 -0.00094 -0.00033 -0.00063
Eu15 -0.00073 0.00014 -0.00011
Eu16 0.00043 -0.00023 -0.00024
Eu17 -0.00061 0.00004 0.00005
Eu18 -0.00056 0.00023 -0.00068
Eu19 -0.00003 0.00000 0.00010
Eu20 -0.00018 0.00043 -0.00049
Eu21 0.00016 0.00063 0.00048
Eu22 -0.00028 -0.00003 0.00040
Eu23 -0.00457 -0.00302 0.00438
Eu24 0.00014 0.00026 -0.00020
Eu25 -0.00041 -0.00055 0.00066
Eu26 -0.00028 -0.00126 -0.00004
Eu27 -0.00950 0.00467 -0.00170
Eu28 0.00034 -0.00023 0.00002
Eu29 0.00018 -0.00065 -0.00008
Eu30 0.00001 -0.00074 -0.00060
Yb1 0.00053 0.00042 -0.00006
Yb2 -0.00002 0.00071 -0.00068
Yb3 -0.00648 -0.00252 0.00488
Yb4 0.03589 -0.00109 -0.00118
Yb5 0.00025 -0.00035 -0.00015
Yb6 0.00009 0.00025 0.00031
Yb7 0.00020 0.00004 0.00058
Yb8 -0.00020 -0.00017 -0.00024
Yb9 0.00026 0.00002 0.00063
Yb10 -0.00023 -0.00015 -0.00075
Yb11 -0.00035 0.00000 -0.00024
Yb12 0.00023 0.00033 -0.00006
Yb13 -0.00026 -0.00012 -0.00020
Yb14 -0.00208 -0.00024 -0.00244
Yb15 0.00032 -0.00007 -0.00027
Yb16 -0.00146 -0.00052 -0.00245
Sm1 0.00039 0.00030 0.00016
Sm2 -0.00038 -0.00007 -0.00034
Sm3 0.00064 -0.00068 0.00050
Sm4 0.00041 0.00051 0.00019
Sm5 0.00005 -0.00024 0.00111
Sm6 0.00067 0.00030 0.00050
Sm7 -0.00048 0.00024 -0.00007
Sm8 0.00033 0.00102 -0.00049

Yb4 moved by 0.00415 0.01441 -0.00001; energy -541683.673647
Eu1 -0.00049 -0.00035 -0.00117
Eu2 -0.00032 -0.00028 -0.00014
Eu3 -0.00031 -0.00034 0.00087
Eu4 -0.00016 0.00059 0.00032
Eu5 0.00012 0.00054 0.00030
Eu6 0.00027 -0.00041 -0.00009
Eu7 -0.00031 0.00038 -0.00017
Eu8 -0.00032 -0.00100 0.00047
Eu9 0.00047 -0.00019 0.00029
Eu10 0.00001 0.00001 0.00021
Eu11 0.00012 0.00005 0.00009
Eu12 -0.00243 0.00091 -0.00034
Eu13 -0.00025 -0.00140 -0.00027
Eu14 0.00016 0.00058 -0.00051
Eu15 0.00018 0.00078 -0.00011
Eu16 0.00006 -0.00051 0.00012
Eu17 -0.00076 -0.00016 0.00035
Eu18 0.00017 0.00114 -0.00129
Eu19 0.00016 0.00044 0.00004
Eu20 -0.00018 0.00053 -0.00046
Eu21 0.00027 0.00055 0.00061
Eu22 -0.00024 0.00012 0.00036
Eu23 0.00513 0.00240 -0.00352
Eu24 -0.00007 -0.00038 -0.00023
Eu25 0.00003 0.00007 0.00054
Eu26 0.00098 0.01014 0.00248
Eu27 -0.00263 0.00098 -0.00071
Eu28 0.00037 0.00024 -0.00034
Eu29 0.00211 0.01144 0.00189
Eu30 -0.00004 -0.00086 -0.00082
Yb1 0.00041 0.00037 -0.00016
Yb2 -0.00068 0.00071 -0.00104
Yb3 0.00498 0.00362 -0.00411
Yb4 -0.00895 -0.03407 0.00137
Yb5 0.00036 -0.00046 -0.00011
Yb6 0.00000 0.00032 0.00023
Yb7 0.00007 -0.00013 0.00102
Yb8 -0.00034 -0.00038 0.00020
Yb9 0.00020 -0.00029 0.00062
Yb10 -0.00025 -0.00016 -0.00109
Yb11 -0.00018 0.00018 0.00026
Yb12 0.00012 0.00018 0.00013
Yb13 -0.00035 -0.00017 0.00001
Yb14 0.00087 0.00120 0.00214
Yb15 0.00043 0.00073 -0.00018
Yb16 0.00072 0.00074 0.00104
Sm1 -0.00014 0.00065 0.00009
Sm2 -0.00009 -0.00019 -0.00036
Sm3 0.00056 0.00031 0.00053
Sm4 0.00055 0.00055 0.00015
Sm5 -0.00054 -0.00037 0.00046
Sm6 0.00058 0.00030 0.00016
Sm7 -0.00055 -0.00093 -0.00002
Sm8 0.00016 0.00117 -0.00021

Yb4 moved by -0.00415 -0.01441 0.00001; energy -541683.673662
Eu1 -0.00048 -0.00020 -0.00085
Eu2 0.00020 0.00121 0.00069
Eu3 -0.00045 -0.00059 0.00062
Eu4 0.00014 -0.00113 -0.00084
Eu5 0.00037 0.00011 -0.00040
Eu6 0.00009 -0.00057 -0.00004
Eu7 -0.00021 0.00022 0.00012
Eu8 0.00032 0.00090 0.00013
Eu9 0.00002 -0.00097 0.00021
Eu10 -0.00018 0.00028 0.00005
Eu11 -0.00062 -0.00052 0.00043
Eu12 0.00223 -0.00105 0.00050
Eu13 0.00004 -0.00050 0.00004
Eu14 -0.00033 -0.00099 -0.00057
Eu15 -0.00023 -0.00037 -0.00014
Eu16 0.00038 -0.00024 -0.00024
Eu17 -0.00049 -0.00010 0.00010
Eu18 0.00003 -0.00107 0.00044
Eu19 -0.00013 0.00004 0.00013
Eu20 -0.00014 0.00068 -0.00080
Eu21 0.00029 0.00051 0.00059
Eu22 -0.00022 -0.00018 0.00043
Eu23 -0.00388 -0.00274 0.00378
Eu24 -0.00016 0.00066 -0.00039
Eu25 -0.00064 -0.00046 0.00061
Eu26 -0.00112 -0.01094 -0.00239
Eu27 0.00170 -0.00120 0.00011
Eu28 0.00002 -0.00022 0.00018
Eu29 -0.00129 -0.01042 -0.00136
Eu30 0.00002 -0.00069 -0.00016
Yb1 0.00053 0.00043 -0.00028
Yb2 0.00048 -0.00026 -0.00064
Yb3 -0.00536 -0.00258 0.00436
Yb4 0.00948 0.03338 -0.00198
Yb5 -0.00005 0.00020 -0.00009
Yb6 0.00008 0.00012 0.00053
Yb7 0.00018 0.00015 0.00054
Yb8 -0.00013 -0.00016 -0.00030
Yb9 0.00037 0.00006 0.00086
Yb10 -0.00010 -0.00011 -0.00089
Yb11 -0.00040 0.00012 -0.00008
Yb12 0.00020 0.00041 0.00018
Yb13 0.00002 -0.00026 0.00003
Yb14 -0.00134 -0.00062 -0.00130
Yb15 0.00012 -0.00055 -0.00035
Yb16 -0.00069 -0.00123 -0.00168
Sm1 -0.00001 0.00053 -0.00011
Sm2 0.00005 -0.00038 -0.00048
Sm3 0.00035 -0.00112 0.00053
Sm4 0.00049 0.00055 0.00038
Sm5 -0.00016 0.00000 0.00048
Sm6 0.00057 0.00018 0.00013
Sm7 -0.00011 0.00093 -0.00028
Sm8 0.00020 0.00065 -0.00067

Yb4 moved by 0.00110 0.00364 0.01451; energy -541683.673677
Eu1 -0.00064 -0.00029 -0.00091
Eu2 -0.00031 -0.00008 -0.00044
Eu3 -0.00004 -0.00014 0.00082
Eu4 -0.00043 0.00030 0.00124
Eu5 0.00031 0.00054 0.00003
Eu6 0.00023 -0.00041 -0.00003
Eu7 -0.00045 0.00037 -0.00009
Eu8 -0.00002 -0.00023 0.00033
Eu9 0.00068 -0.00073 0.00046
Eu10 0.00016 0.00004 0.00008
Eu11 -0.00039 -0.00017 0.00024
Eu12 0.00119 -0.00074 0.00010
Eu13 -0.00027 -0.00117 -0.00047
Eu14 -0.00003 -0.00010 0.00019
Eu15 -0.00001 0.00045 0.00052
Eu16 0.00041 -0.00048 -0.00006
Eu17 -0.00062 -0.00001 0.00014
Eu18 0.00015 -0.00011 0.00040
Eu19 0.00001 0.00013 0.00021
Eu20 -0.00023 0.00063 -0.00060
Eu21 0.00035 0.00050 0.00061
Eu22 -0.00028 -0.00009 0.00046
Eu23 -0.00290 -0.00245 0.00323
Eu24 -0.00011 0.00000 -0.00034
Eu25 -0.00036 -0.00016 0.00062
Eu26 0.00038 0.00492 0.00145
Eu27 0.00035 -0.00049 -0.00027
Eu28 0.00011 -0.00006 -0.00001
Eu29 0.00125 0.00501 0.00087
Eu30 0.00015 -0.00092 -0.00029
Yb1 0.00036 0.00052 -0.00009
Yb2 -0.00084 0.00001 -0.00014
Yb3 -0.00325 -0.00110 0.00366
Yb4 -0.00140 -0.00740 -0.03002
Yb5 0.00034 -0.00021 -0.00023
Yb6 0.00005 0.00016 0.00045
Yb7 0.00026 0.00012 0.00001
Yb8 -0.00001 -0.00021 -0.00066
Yb9 0.00045 -0.00050 0.00099
Yb10 -0.00042 -0.00019 -0.00089
Yb11 0.00009 0.00026 0.00027
Yb12 0.00031 0.00024 0.00017
Yb13 -0.00005 -0.00036 0.00004
Yb14 0.00320 0.00152 0.01090
Yb15 0.00039 0.00027 -0.00025
Yb16 0.00251 0.00075 0.00779
Sm1 -0.00062 0.00096 -0.00051
Sm2 -0.00014 -0.00026 -0.00053
Sm3 0.00050 -0.00014 0.00038
Sm4 0.00048 0.00062 0.00035
Sm5 -0.00091 -0.00014 0.00007
Sm6 0.00038 0.00017 0.00004
Sm7 -0.00049 -0.00048 -0.00013
Sm8 0.00021 0.00122 -0.00028

Yb4 moved by -0.00110 -0.00364 -0.01451; energy -541683.673699
Eu1 -0.00032 -0.00026 -0.00111
Eu2 0.00019 0.00102 0.00099
Eu3 -0.00073 -0.00078 0.00066
Eu4 0.00035 -0.00081 -0.00170
Eu5 0.00018 0.00012 -0.00014
Eu6 0.00013 -0.00056 -0.00010
Eu7 -0.00008 0.00023 0.00003
Eu8 0.00001 0.00012 0.00030
Eu9 -0.00017 -0.00046 0.00000
Eu10 -0.00032 0.00024 0.00018
Eu11 -0.00010 -0.00030 0.00029
Eu12 -0.00138 0.00059 0.00006
Eu13 0.00008 -0.00072 0.00024
Eu14 -0.00011 -0.00029 -0.00125
Eu15 -0.00004 -0.00008 -0.00074
Eu16 0.00003 -0.00028 -0.00007
Eu17 -0.00063 -0.00025 0.00031
Eu18 0.00003 0.00023 -0.00130
Eu19 0.00003 0.00033 -0.00004
Eu20 -0.00009 0.00056 -0.00067
Eu21 0.00021 0.00057 0.00059
Eu22 -0.00018 0.00003 0.00034
Eu23 0.00411 0.00213 -0.00292
Eu24 -0.00014 0.00029 -0.00027
Eu25 -0.00025 -0.00022 0.00055
Eu26 -0.00051 -0.00548 -0.00125
Eu27 -0.00130 0.00027 -0.00033
Eu28 0.00027 0.00008 -0.00016
Eu29 -0.00046 -0.00430 -0.00040
Eu30 -0.00017 -0.00063 -0.00070
Yb1 0.00058 0.00029 -0.00034
Yb2 0.00059 0.00041 -0.00155
Yb3 0.00294 0.00214 -0.00348
Yb4 0.00196 0.00675 0.02936
Yb5 -0.00002 -0.00006 0.00002
Yb6 0.00003 0.00029 0.00030
Yb7 0.00000 -0.00010 0.00154
Yb8 -0.00046 -0.00034 0.00057
Yb9 0.00012 0.00026 0.00049
Yb10 0.00007 -0.00007 -0.00110
Yb11 -0.00066 0.00004 -0.00009
Yb12 0.00001 0.00035 0.00014
Yb13 -0.00028 -0.00007 -0.00001
Yb14 -0.00353 -0.00091 -0.00970
Yb15 0.00017 -0.00010 -0.00028
Yb16 -0.00260 -0.00128 -0.00875
Sm1 0.00046 0.00024 0.00048
Sm2 0.00009 -0.00032 -0.00032
Sm3 0.00042 -0.00068 0.00067
Sm4 0.00056 0.00049 0.00018
Sm5 0.00021 -0.00024 0.00088
Sm6 0.00077 0.00031 0.00022
Sm7 -0.00015 0.00048 -0.00018
Sm8 0.00015 0.00060 -0.00059

Yb5 moved by 0.01500 -0.00004 -0.00004; energy -541683.673643
Eu1 -0.00054 -0.00032 -0.00118
Eu2 -0.00017 0.00049 0.00033
Eu3 -0.00043 -0.00037 0.00076
Eu4 0.00019 -0.00052 -0.00010
Eu5 -0.00024 0.00056 -0.00025
Eu6 0.00021 -0.00052 -0.00002
Eu7 0.00029 0.00035 -0.00009
Eu8 -0.00038 0.00000 0.00061
Eu9 0.00061 -0.00078 0.00058
Eu10 -0.00027 -0.00011 0.00037
Eu11 0.00111 -0.00021 0.00059
Eu12 -0.00015 0.00010 -0.00003
Eu13 -0.00037 -0.00092 -0.00036
Eu14 -0.00006 0.00025 -0.00059
Eu15 0.00028 0.00019 -0.00016
Eu16 0.00028 -0.00038 0.00027
Eu17 -0.00066 -0.00020 0.00007
Eu18 0.00061 0.00061 -0.00020
Eu19 0.00007 0.00009 -0.00030
Eu20 -0.00021 0.00061 -0.00058
Eu21 0.00093 0.00055 0.00016
Eu22 -0.00027 -0.00003 0.00057
Eu23 0.00055 0.00017 0.00020
Eu24 0.00918 -0.00458 0.00103
Eu25 -0.00013 0.00112 0.00081
Eu26 0.00991 -0.00547 0.00142
Eu27 -0.00024 0.00069 -0.00032
Eu28 0.00024 0.00015 0.00038
Eu29 0.00070 0.00084 -0.00001
Eu30 0.00004 -0.00072 -0.00037
Yb1 0.00057 0.00052 -0.00028
Yb2 -0.00024 0.00017 -0.00087
Yb3 0.00013 0.00036 0.00002
Yb4 0.00019 -0.00010 -0.00017
Yb5 -0.03732 0.00136 -0.00059
Yb6 0.00013 0.00013 0.00004
Yb7 0.00018 0.00000 0.00069
Yb8 -0.00025 -0.00031 -0.00014
Yb9 0.00034 -0.00001 0.00063
Yb10 -0.00014 0.00020 -0.00125
Yb11 -0.00033 0.00003 0.00032
Yb12 0.00010 0.00044 0.00021
Yb13 0.00125 0.00021 0.00235
Yb14 -0.00030 0.00027 0.00049
Yb15 0.00589 0.00300 -0.00459
Yb16 0.00004 -0.00038 -0.00014
Sm1 -0.00032 0.00048 -0.00004
Sm2 0.00495 0.00216 -0.00479
Sm3 0.00110 -0.00096 0.00092
Sm4 0.00061 0.00047 0.00016
Sm5 -0.00042 -0.00029 0.00042
Sm6 0.00071 0.00008 0.00053
Sm7 0.00067 -0.00050 -0.00062
Sm8 0.00141 0.00093 0.00299

Yb5 moved by -0.01500 0.00004 0.00004; energy -541683.673627
Eu1 -0.00042 -0.00023 -0.00086
Eu2 0.00006 0.00047 0.00023
Eu3 -0.00034 -0.00055 0.00073
Eu4 -0.00022 -0.00002 -0.00043
Eu5 0.00073 0.00010 0.00012
Eu6 0.00014 -0.00045 -0.00011
Eu7 -0.00081 0.00026 0.00002
Eu8 0.00041 -0.00012 0.00003
Eu9 -0.00012 -0.00040 -0.00007
Eu10 0.00011 0.00039 -0.00010
Eu11 -0.00151 -0.00021 -0.00002
Eu12 -0.00007 -0.00023 0.00018
Eu13 0.00018 -0.00100 0.00013
Eu14 -0.00007 -0.00063 -0.00047
Eu15 -0.00031 0.00017 -0.00007
Eu16 0.00015 -0.00037 -0.00040
Eu17 -0.00061 -0.00007 0.00037
Eu18 -0.00043 -0.00050 -0.00071
Eu19 -0.00004 0.00035 0.00045
Eu20 -0.00010 0.00058 -0.00069
Eu21 -0.00036 0.00051 0.00102
Eu22 -0.00018 -0.00004 0.00022
Eu23 0.00063 -0.00052 0.00010
Eu24 -0.00921 0.00473 -0.00157
Eu25 -0.00046 -0.00147 0.00038
Eu26 -0.01025 0.00512 -0.00127
Eu27 -0.00068 -0.00098 -0.00029
Eu28 0.00013 -0.00016 -0.00054
Eu29 0.00008 -0.00013 0.00050
Eu30 -0.00004 -0.00083 -0.00061
Yb1 0.00037 0.00028 -0.00016
Yb2 -0.00003 0.00026 -0.00082
Yb3 -0.00043 0.00070 0.00015
Yb4 0.00036 -0.00058 -0.00045
Yb5 0.03766 -0.00162 0.00039
Yb6 -0.00005 0.00032 0.00071
Yb7 0.00007 0.00003 0.00087
Yb8 -0.00023 -0.00022 0.00004
Yb9 0.00023 -0.00023 0.00084
Yb10 -0.00021 -0.00046 -0.00073
Yb11 -0.00024 0.00027 -0.00014
Yb12 0.00021 0.00016 0.00010
Yb13 -0.00159 -0.00065 -0.00231
Yb14 -0.00016 0.00031 0.00037
Yb15 -0.00543 -0.00289 0.00418
Yb16 -0.00002 -0.00012 -0.00050
Sm1 0.00018 0.00073 0.00001
Sm2 -0.00490 -0.00264 0.00381
Sm3 -0.00022 0.00015 0.00014
Sm4 0.00044 0.00062 0.00037
Sm5 -0.00028 -0.00009 0.00053
Sm6 0.00044 0.00040 -0.00024
Sm7 -0.00145 0.00046 0.00029
Sm8 -0.00101 0.00090 -0.00385

Yb5 moved by 0.00415 0.01441 -0.00001; energy -541683.673669
Eu1 -0.00054 -0.00045 -0.00112
Eu2 -0.00019 0.00043 0.00033
Eu3 -0.00026 -0.00028 0.00061
Eu4 0.00010 -0.00029 -0.00026
Eu5 0.00035 0.00043 0.00008
Eu6 0.00009 -0.00054 -0.00025
Eu7 -0.00010 0.00041 0.00038
Eu8 -0.00011 -0.00020 0.00030
Eu9 0.00021 0.00071 -0.00076
Eu10 -0.00055 -0.00077 0.00018
Eu11 0.00040 0.00053 0.00065
Eu12 0.00011 -0.00055 0.00003
Eu13 -0.00009 -0.00099 -0.00007
Eu14 0.00009 0.00018 -0.00051
Eu15 -0.00019 0.00033 -0.00015
Eu16 0.00030 -0.00041 0.00014
Eu17 -0.00087 -0.00063 0.00002
Eu18 0.00059 0.00046 -0.00047
Eu19 -0.00003 0.00012 0.00002
Eu20 -0.00026 0.00060 -0.00063
Eu21 0.00002 0.00110 0.00114
Eu22 -0.00027 -0.00006 0.00052
Eu23 0.00101 0.00069 0.00025
Eu24 -0.00224 0.00109 -0.00071
Eu25 0.00103 0.01093 0.00228
Eu26 -0.00287 0.00077 -0.00043
Eu27 0.00061 0.00948 0.00258
Eu28 0.00037 0.00009 0.00026
Eu29 0.00099 0.00075 0.00012
Eu30 0.00014 -0.00074 -0.00050
Yb1 0.00056 0.00050 -0.00015
Yb2 -0.00042 -0.00043 -0.00073
Yb3 -0.00012 0.00061 0.00016
Yb4 0.00047 -0.00067 -0.00027
Yb5 -0.00886 -0.03348 -0.00010
Yb6 0.00012 0.00014 0.00003
Yb7 0.00013 0.00004 0.00090
Yb8 -0.00035 -0.00029 -0.00019
Yb9 0.00029 0.00007 0.00079
Yb10 -0.00002 0.00013 -0.00122
Yb11 -0.00047 0.00016 0.00027
Yb12 0.00022 0.00083 0.00012
Yb13 0.00061 0.00075 0.00174
Yb14 -0.00027 0.00054 0.00057
Yb15 0.00472 0.00306 -0.00382
Yb16 -0.00016 -0.00027 -0.00037
Sm1 -0.00005 0.00036 -0.00025
Sm2 0.00373 0.00227 -0.00403
Sm3 0.00094 -0.00077 0.00041
Sm4 0.00059 0.00052 0.00007
Sm5 -0.00028 0.00014 0.00064
Sm6 0.00054 0.00003 0.00013
Sm7 -0.00056 0.00098 -0.00052
Sm8 0.00087 0.00145 0.00168

Yb5 moved by -0.00415 -0.01441 0.00001; energy -541683.673647
Eu1 -0.00043 -0.00010 -0.00090
Eu2 0.00007 0.00052 0.00024
Eu3 -0.00050 -0.00064 0.00088
Eu4 -0.00012 -0.00024 -0.00026
Eu5 0.00014 0.00023 -0.00020
Eu6 0.00026 -0.00043 0.00012
Eu7 -0.00042 0.00016 -0.00042
Eu8 0.00010 0.00008 0.00034
Eu9 0.00026 -0.00183 0.00121
Eu10 0.00037 0.00103 0.00009
Eu11 -0.00086 -0.00098 -0.00010
Eu12 -0.00034 0.00044 0.00012
Eu13 -0.00012 -0.00092 -0.00018
Eu14 -0.00022 -0.00058 -0.00056
Eu15 0.00015 0.00005 -0.00007
Eu16 0.00014 -0.00035 -0.00027
Eu17 -0.00038 0.00038 0.00044
Eu18 -0.00038 -0.00036 -0.00044
Eu19 0.00006 0.00034 0.00014
Eu20 -0.00006 0.00060 -0.00063
Eu21 0.00055 -0.00003 0.00005
Eu22 -0.00019 0.00000 0.00027
Eu23 0.00018 -0.00104 0.00007
Eu24 0.00196 -0.00077 0.00011
Eu25 -0.00166 -0.01164 -0.00118
Eu26 0.00279 -0.00131 0.00062
Eu27 -0.00150 -0.00946 -0.00308
Eu28 0.00000 -0.00009 -0.00042
Eu29 -0.00020 -0.00004 0.00036
Eu30 -0.00015 -0.00081 -0.00048
Yb1 0.00037 0.00030 -0.00028
Yb2 0.00017 0.00086 -0.00098
Yb3 -0.00018 0.00044 0.00002
Yb4 0.00009 -0.00001 -0.00036
Yb5 0.00921 0.03324 -0.00014
Yb6 -0.00004 0.00031 0.00072
Yb7 0.00012 -0.00001 0.00067
Yb8 -0.00012 -0.00025 0.00010
Yb9 0.00028 -0.00031 0.00068
Yb10 -0.00033 -0.00040 -0.00077
Yb11 -0.00010 0.00014 -0.00009
Yb12 0.00009 -0.00023 0.00020
Yb13 -0.00094 -0.00118 -0.00172
Yb14 -0.00018 0.00005 0.00029
Yb15 -0.00425 -0.00289 0.00336
Yb16 0.00017 -0.00023 -0.00028
Sm1 -0.00009 0.00083 0.00022
Sm2 -0.00371 -0.00284 0.00312
Sm3 -0.00003 -0.00004 0.00064
Sm4 0.00045 0.00059 0.00047
Sm5 -0.00042 -0.00052 0.00031
Sm6 0.00061 0.00045 0.00016
Sm7 -0.00015 -0.00099 0.00019
Sm8 -0.00047 0.00038 -0.00252

Yb5 moved by 0.00110 0.00364 0.01451; energy -541683.673666
Eu1 -0.00049 -0.00042 -0.00096
Eu2 0.00006 0.00045 0.00017
Eu3 -0.00036 -0.00048 0.00068
Eu4 0.00002 -0.00031 -0.00028
Eu5 -0.00002 0.00049 -0.00030
Eu6 0.00017 -0.00056 -0.00005
Eu7 -0.00028 0.00057 0.00066
Eu8 0.00020 -0.00021 0.00014
Eu9 0.00042 -0.00113 0.00095
Eu10 -0.00005 -0.00023 0.00019
Eu11 0.00041 0.00015 0.00090
Eu12 -0.00002 -0.00016 0.00004
Eu13 -0.00027 -0.00091 -0.00038
Eu14 -0.00046 -0.00021 -0.00047
Eu15 -0.00010 0.00021 -0.00012
Eu16 0.00052 -0.00032 -0.00008
Eu17 -0.00084 -0.00048 -0.00011
Eu18 0.00060 -0.00029 -0.00003
Eu19 -0.00007 0.00024 0.00017
Eu20 -0.00035 0.00059 -0.00050
Eu21 -0.00024 0.00095 0.00147
Eu22 -0.00004 0.00000 -0.00011
Eu23 0.00073 0.00020 0.00013
Eu24 0.00096 -0.00033 -0.00038
Eu25 0.00032 0.00475 0.00133
Eu26 0.00058 -0.00062 0.00010
Eu27 -0.00005 0.00470 0.00114
Eu28 0.00061 0.00009 0.00023
Eu29 0.00030 0.00036 0.00025
Eu30 0.00002 -0.00073 -0.00045
Yb1 0.00035 0.00049 -0.00021
Yb2 -0.00025 -0.00010 -0.00085
Yb3 -0.00020 0.00056 0.00004
Yb4 0.00037 -0.00044 -0.00042
Yb5 -0.00279 -0.00842 -0.03391
Yb6 -0.00014 0.00020 0.00041
Yb7 0.00008 0.00006 0.00097
Yb8 -0.00033 -0.00031 -0.00007
Yb9 0.00022 0.00000 0.00064
Yb10 -0.00017 -0.00015 -0.00090
Yb11 -0.00008 0.00020 0.00016
Yb12 0.00019 0.00052 0.00012
Yb13 0.00215 0.00147 0.00937
Yb14 -0.00021 0.00052 0.00044
Yb15 -0.00298 -0.00169 0.00338
Yb16 0.00011 -0.00033 -0.00029
Sm1 0.00003 0.00039 -0.00032
Sm2 -0.00309 -0.00167 0.00304
Sm3 0.00077 -0.00060 0.00046
Sm4 0.00027 0.00037 0.00065
Sm5 -0.00033 0.00010 0.00044
Sm6 0.00057 -0.00031 0.00086
Sm7 -0.00026 0.00036 0.00032
Sm8 0.00351 0.00227 0.01121

Yb5 moved by -0.00110 -0.00364 -0.01451; energy -541683.673643
Eu1 -0.00048 -0.00012 -0.00107
Eu2 -0.00018 0.00048 0.00040
Eu3 -0.00040 -0.00044 0.00080
Eu4 -0.00004 -0.00023 -0.00023
Eu5 0.00050 0.00018 0.00017
Eu6 0.00019 -0.00042 -0.00008
Eu7 -0.00024 0.00003 -0.00071
Eu8 -0.00021 0.00010 0.00049
Eu9 0.00006 -0.00003 -0.00045
Eu10 -0.00011 0.00052 0.00008
Eu11 -0.00090 -0.00062 -0.00037
Eu12 -0.00020 0.00002 0.00011
Eu13 0.00008 -0.00100 0.00014
Eu14 0.00032 -0.00017 -0.00059
Eu15 0.00006 0.00016 -0.00010
Eu16 -0.00009 -0.00043 -0.00005
Eu17 -0.00040 0.00024 0.00058
Eu18 -0.00043 0.00041 -0.00084
Eu19 0.00010 0.00022 -0.00001
Eu20 0.00003 0.00060 -0.00077
Eu21 0.00085 0.00007 -0.00033
Eu22 -0.00041 -0.00005 0.00088
Eu23 0.00046 -0.00054 0.00019
Eu24 -0.00124 0.00064 -0.00022
Eu25 -0.00093 -0.00515 -0.00015
Eu26 -0.00065 0.00008 0.00010
Eu27 -0.00085 -0.00490 -0.00174
Eu28 -0.00023 -0.00007 -0.00039
Eu29 0.00050 0.00035 0.00022
Eu30 -0.00004 -0.00082 -0.00053
Yb1 0.00058 0.00031 -0.00023
Yb2 -0.00002 0.00051 -0.00085
Yb3 -0.00010 0.00051 0.00013
Yb4 0.00018 -0.00023 -0.00020
Yb5 0.00312 0.00811 0.03369
Yb6 0.00022 0.00025 0.00034
Yb7 0.00017 -0.00004 0.00059
Yb8 -0.00015 -0.00022 -0.00003
Yb9 0.00036 -0.00024 0.00085
Yb10 -0.00018 -0.00012 -0.00108
Yb11 -0.00050 0.00010 0.00002
Yb12 0.00013 0.00008 0.00019
Yb13 -0.00238 -0.00185 -0.00899
Yb14 -0.00024 0.00006 0.00042
Yb15 0.00349 0.00183 -0.00388
Yb16 -0.00009 -0.00017 -0.00036
Sm1 -0.00018 0.00079 0.00027
Sm2 0.00309 0.00114 -0.00388
Sm3 0.00015 -0.00022 0.00059
Sm4 0.00076 0.00072 -0.00011
Sm5 -0.00037 -0.00048 0.00050
Sm6 0.00057 0.00079 -0.00058
Sm7 -0.00040 -0.00036 -0.00061
Sm8 -0.00326 -0.00047 -0.01246

Yb6 moved by 0.01500 -0.00004 -0.00004; energy -541683.673646
Eu1 0.00003 -0.00073 -0.00047
Eu2 -0.00015 0.00039 0.00034
Eu3 -0.00008 -0.00079 0.00109
Eu4 -0.00008 -0.00011 -0.00035
Eu5 0.00011 0.00027 -0.00021
Eu6 0.00017 -0.00026 -0.00008
Eu7 -0.00021 0.00029 -0.00011
Eu8 0.00017 -0.00003 0.00008
Eu9 0.00076 -0.00088 0.00024
Eu10 -0.00004 0.00006 0.00009
Eu11 -0.00031 -0.00019 0.00010
Eu12 -0.00019 0.00013 0.00002
Eu13 0.00130 -0.00069 -0.00010
Eu14 -0.00020 -0.00028 -0.00065
Eu15 0.00060 0.00029 -0.00036
Eu16 0.00155 -0.00002 0.00284
Eu17 -0.00063 0.00026 0.00009
Eu18 0.00020 0.00003 -0.00075
Eu19 0.00071 0.00005 -0.00013
Eu20 0.00048 0.00070 -0.00043
Eu21 0.00591 0.00413 -0.00440
Eu22 0.00003 -0.00022 0.00021
Eu23 0.00079 -0.00031 0.00042
Eu24 -0.00018 0.00012 -0.00013
Eu25 -0.00040 -0.00049 0.00078
Eu26 -0.00001 -0.00015 0.00053
Eu27 -0.00033 -0.00016 -0.00039
Eu28 0.00752 -0.00381 0.00105
Eu29 0.00044 0.00041 0.00029
Eu30 0.00060 0.00022 -0.00022
Yb1 0.00009 -0.00005 -0.00017
Yb2 -0.00016 0.00037 -0.00102
Yb3 -0.00015 0.00045 0.00026
Yb4 0.00023 -0.00036 -0.00030
Yb5 0.00025 -0.00008 -0.00031
Yb6 -0.03494 -0.00045 -0.00047
Yb7 0.00532 0.00260 -0.00322
Yb8 -0.00031 -0.00046 -0.00006
Yb9 0.00022 -0.00012 0.00107
Yb10 -0.00057 -0.00020 -0.00090
Yb11 0.00025 0.00129 0.00015
Yb12 0.00017 0.00026 0.00021
Yb13 -0.00027 -0.00022 0.00022
Yb14 -0.00046 0.00012 0.00063
Yb15 0.00041 0.00012 -0.00031
Yb16 0.00001 -0.00005 -0.00030
Sm1 -0.00030 0.00044 -0.00006
Sm2 0.00050 -0.00042 -0.00114
Sm3 0.00205 0.00009 0.00474
Sm4 0.00887 -0.00322 0.00156
Sm5 -0.00056 -0.00043 0.00051
Sm6 0.00074 0.00084 -0.00001
Sm7 -0.00056 -0.00004 -0.00026
Sm8 0.00066 0.00117 -0.00035

Yb6 moved by -0.01500 0.00004 0.00004; energy -541683.673663
Eu1 -0.00098 0.00016 -0.00153
Eu2 0.00003 0.00055 0.00023
Eu3 -0.00068 -0.00013 0.00039
Eu4 0.00006 -0.00042 -0.00016
Eu5 0.00039 0.00038 0.00010
Eu6 0.00019 -0.00072 -0.00005
Eu7 -0.00032 0.00030 0.00006
Eu8 -0.00018 -0.00009 0.00054
Eu9 -0.00028 -0.00029 0.00026
Eu10 -0.00013 0.00022 0.00018
Eu11 -0.00019 -0.00028 0.00042
Eu12 -0.00004 -0.00025 0.00013
Eu13 -0.00140 -0.00117 -0.00010
Eu14 0.00006 -0.00011 -0.00042
Eu15 -0.00065 0.00009 0.00014
Eu16 -0.00109 -0.00073 -0.00297
Eu17 -0.00063 -0.00052 0.00036
Eu18 -0.00001 0.00008 -0.00014
Eu19 -0.00066 0.00041 0.00030
Eu20 -0.00088 0.00045 -0.00087
Eu21 -0.00541 -0.00314 0.00571
Eu22 -0.00049 0.00016 0.00058
Eu23 0.00040 -0.00004 -0.00010
Eu24 -0.00006 0.00016 -0.00048
Eu25 -0.00020 0.00011 0.00038
Eu26 -0.00011 -0.00038 -0.00036
Eu27 -0.00057 -0.00009 -0.00021
Eu28 -0.00695 0.00370 -0.00119
Eu29 0.00035 0.00030 0.00018
Eu30 -0.00059 -0.00173 -0.00076
Yb1 0.00085 0.00084 -0.00027
Yb2 -0.00011 0.00005 -0.00068
Yb3 -0.00014 0.00061 -0.00009
Yb4 0.00032 -0.00031 -0.00033
Yb5 0.00007 -0.00019 0.00010
Yb6 0.03506 0.00090 0.00122
Yb7 -0.00496 -0.00252 0.00468
Yb8 -0.00017 -0.00008 -0.00005
Yb9 0.00032 -0.00012 0.00041
Yb10 0.00022 -0.00008 -0.00108
Yb11 -0.00083 -0.00104 0.00001
Yb12 0.00014 0.00034 0.00010
Yb13 -0.00006 -0.00021 -0.00018
Yb14 0.00000 0.00047 0.00023
Yb15 0.00014 0.00006 -0.00021
Yb16 0.00000 -0.00045 -0.00035
Sm1 0.00016 0.00075 0.00005
Sm2 -0.00057 -0.00014 0.00033
Sm3 -0.00116 -0.00089 -0.00369
Sm4 -0.00811 0.00449 -0.00109
Sm5 -0.00014 0.00007 0.00044
Sm6 0.00042 -0.00037 0.00029
Sm7 -0.00010 0.00005 -0.00006
Sm8 -0.00027 0.00065 -0.00053

Yb6 moved by 0.00415 0.01441 -0.00001; energy -541683.673639
Eu1 -0.00064 0.00205 -0.00232
Eu2 -0.00017 0.00069 0.00047
Eu3 -0.00037 -0.00051 0.00065
Eu4 -0.00005 -0.00007 -0.00036
Eu5 0.00013 -0.00009 -0.00009
Eu6 0.00034 0.00020 -0.00024
Eu7 -0.00033 0.00030 -0.00012
Eu8 0.00008 0.00017 0.00018
Eu9 0.00002 -0.00048 0.00035
Eu10 -0.00011 0.00060 0.00033
Eu11 -0.00016 -0.00007 0.00051
Eu12 -0.00001 0.00005 -0.00001
Eu13 0.00043 0.00003 -0.00003
Eu14 -0.00030 -0.00079 -0.00099
Eu15 0.00016 0.00029 0.00005
Eu16 0.00116 -0.00009 0.00171
Eu17 -0.00036 0.00005 0.00018
Eu18 0.00004 -0.00004 -0.00044
Eu19 0.00002 0.00111 0.00040
Eu20 0.00030 0.00113 -0.00055
Eu21 0.00510 0.00338 -0.00377
Eu22 -0.00037 0.00001 0.00033
Eu23 0.00065 -0.00023 0.00010
Eu24 -0.00009 0.00018 -0.00004
Eu25 -0.00054 -0.00023 0.00082
Eu26 0.00011 -0.00024 0.00021
Eu27 -0.00033 -0.00002 -0.00020
Eu28 -0.00119 0.00108 -0.00042
Eu29 0.00033 0.00015 0.00012
Eu30 0.00056 0.00731 0.00076
Yb1 -0.00008 -0.00071 -0.00021
Yb2 -0.00008 0.00021 -0.00079
Yb3 -0.00009 0.00040 0.00014
Yb4 0.00023 -0.00024 -0.00039
Yb5 0.00010 -0.00018 -0.00016
Yb6 -0.01039 -0.03391 0.00109
Yb7 0.00379 0.00308 -0.00218
Yb8 -0.00029 -0.00041 0.00003
Yb9 0.00013 -0.00034 0.00073
Yb10 -0.00005 -0.00068 -0.00106
Yb11 0.00158 0.01267 0.00297
Yb12 0.00014 0.00030 0.00005
Yb13 -0.00019 -0.00019 0.00010
Yb14 -0.00038 0.00017 0.00060
Yb15 0.00027 0.00013 -0.00027
Yb16 0.00030 0.00039 -0.00030
Sm1 -0.00035 0.00045 -0.00009
Sm2 0.00045 0.00008 -0.00083
Sm3 0.00138 0.00064 0.00280
Sm4 -0.00136 0.00193 -0.00008
Sm5 -0.00061 -0.00119 0.00064
Sm6 0.00142 0.00058 0.00017
Sm7 -0.00035 -0.00005 -0.00021
Sm8 0.00008 0.00083 -0.00047

Yb6 moved by -0.00415 -0.01441 0.00001; energy -541683.673659
Eu1 -0.00035 -0.00254 0.00024
Eu2 0.00005 0.00025 0.00009
Eu3 -0.00039 -0.00042 0.00084
Eu4 0.00002 -0.00046 -0.00016
Eu5 0.00038 0.00075 -0.00002
Eu6 0.00002 -0.00118 0.00011
Eu7 -0.00019 0.00030 0.00007
Eu8 -0.00010 -0.00028 0.00045
Eu9 0.00046 -0.00068 0.00015
Eu10 -0.00006 -0.00032 -0.00007
Eu11 -0.00033 -0.00040 0.00002
Eu12 -0.00021 -0.00017 0.00016
Eu13 -0.00058 -0.00192 -0.00018
Eu14 0.00016 0.00039 -0.00009
Eu15 -0.00020 0.00004 -0.00026
Eu16 -0.00071 -0.00067 -0.00182
Eu17 -0.00090 -0.00031 0.00027
Eu18 0.00016 0.00014 -0.00047
Eu19 0.00001 -0.00066 -0.00024
Eu20 -0.00066 0.00005 -0.00073
Eu21 -0.00463 -0.00232 0.00505
Eu22 -0.00008 -0.00007 0.00047
Eu23 0.00054 -0.00011 0.00022
Eu24 -0.00015 0.00011 -0.00056
Eu25 -0.00006 -0.00015 0.00034
Eu26 -0.00022 -0.00028 -0.00004
Eu27 -0.00058 -0.00022 -0.00039
Eu28 0.00155 -0.00107 0.00025
Eu29 0.00046 0.00055 0.00036
Eu30 -0.00057 -0.00912 -0.00181
Yb1 0.00100 0.00150 -0.00021
Yb2 -0.00019 0.00021 -0.00090
Yb3 -0.00020 0.00066 0.00003
Yb4 0.00032 -0.00043 -0.00023
Yb5 0.00022 -0.00009 -0.00004
Yb6 0.01046 0.03425 -0.00036
Yb7 -0.00348 -0.00303 0.00370
Yb8 -0.00020 -0.00012 -0.00013
Yb9 0.00044 0.00011 0.00074
Yb10 -0.00030 0.00040 -0.00092
Yb11 -0.00212 -0.01197 -0.00268
Yb12 0.00018 0.00030 0.00026
Yb13 -0.00014 -0.00024 -0.00006
Yb14 -0.00007 0.00040 0.00026
Yb15 0.00027 0.00005 -0.00025
Yb16 -0.00029 -0.00088 -0.00035
Sm1 0.00020 0.00074 0.00007
Sm2 -0.00049 -0.00068 -0.00003
Sm3 -0.00049 -0.00145 -0.00179
Sm4 0.00243 -0.00084 0.00062
Sm5 -0.00008 0.00082 0.00030
Sm6 -0.00027 -0.00011 0.00011
Sm7 -0.00029 0.00005 -0.00010
Sm8 0.00029 0.00100 -0.00041

Yb6 moved by 0.00110 0.00364 0.01451; energy -541683.673647
Eu1 -0.00019 -0.00122 0.00053
Eu2 -0.00004 0.00059 0.00037
Eu3 -0.00022 -0.00055 0.00077
Eu4 -0.00013 -0.00051 -0.00015
Eu5 0.00003 0.00014 -0.00046
Eu6 0.00016 -0.00015 -0.00008
Eu7 -0.00032 0.00028 -0.00002
Eu8 -0.00036 0.00008 0.00008
Eu9 0.00014 -0.00052 0.00023
Eu10 -0.00008 0.00047 0.00032
Eu11 -0.00014 -0.00011 0.00059
Eu12 -0.00024 -0.00006 0.00025
Eu13 0.00042 -0.00054 0.00044
Eu14 -0.00016 -0.00066 -0.00102
Eu15 -0.00008 0.00055 0.00022
Eu16 0.00321 0.00039 0.00971
Eu17 -0.00075 -0.00011 0.00025
Eu18 -0.00027 -0.00008 -0.00022
Eu19 -0.00015 0.00061 0.00110
Eu20 0.00016 0.00094 0.00002
Eu21 -0.00334 -0.00173 0.00385
Eu22 -0.00037 0.00000 0.00033
Eu23 0.00073 -0.00035 0.00015
Eu24 0.00003 0.00015 -0.00044
Eu25 -0.00016 -0.00007 0.00063
Eu26 0.00039 0.00000 0.00037
Eu27 -0.00039 0.00003 -0.00008
Eu28 0.00074 -0.00032 0.00027
Eu29 0.00053 0.00020 0.00041
Eu30 0.00036 0.00267 0.00036
Yb1 0.00037 0.00014 -0.00032
Yb2 -0.00016 0.00031 -0.00091
Yb3 0.00011 0.00078 -0.00078
Yb4 0.00033 -0.00048 -0.00021
Yb5 -0.00018 -0.00040 0.00000
Yb6 -0.00362 -0.00744 -0.03618
Yb7 -0.00264 -0.00113 0.00395
Yb8 -0.00025 -0.00029 -0.00012
Yb9 0.00044 -0.00018 0.00071
Yb10 -0.00004 -0.00027 -0.00113
Yb11 0.00039 0.00586 0.00186
Yb12 0.00027 0.00008 0.00035
Yb13 0.00016 -0.00008 0.00012
Yb14 -0.00013 0.00038 0.00033
Yb15 0.00028 0.00005 -0.00021
Yb16 0.00017 -0.00005 -0.00041
Sm1 -0.00036 0.00070 -0.00034
Sm2 -0.00065 0.00017 0.00007
Sm3 0.00495 0.00088 0.01365
Sm4 0.00134 0.00033 0.00026
Sm5 -0.00055 -0.00061 0.00048
Sm6 0.00046 0.00013 0.00042
Sm7 -0.00027 0.00011 -0.00001
Sm8 0.00012 0.00077 -0.00050

Yb6 moved by -0.00110 -0.00364 -0.01451; energy -541683.673624
Eu1 -0.00078 0.00068 -0.00255
Eu2 -0.00007 0.00036 0.00020
Eu3 -0.00055 -0.00036 0.00071
Eu4 0.00011 -0.00002 -0.00037
Eu5 0.00047 0.00053 0.00035
Eu6 0.00020 -0.00082 -0.00004
Eu7 -0.00022 0.00032 -0.00004
Eu8 0.00034 -0.00021 0.00053
Eu9 0.00035 -0.00064 0.00027
Eu10 -0.00008 -0.00019 -0.00005
Eu11 -0.00035 -0.00035 -0.00006
Eu12 0.00002 -0.00006 -0.00010
Eu13 -0.00060 -0.00137 -0.00068
Eu14 0.00001 0.00025 -0.00005
Eu15 0.00004 -0.00019 -0.00042
Eu16 -0.00289 -0.00117 -0.01012
Eu17 -0.00051 -0.00016 0.00020
Eu18 0.00046 0.00018 -0.00068
Eu19 0.00023 -0.00021 -0.00100
Eu20 -0.00049 0.00025 -0.00129
Eu21 0.00386 0.00278 -0.00267
Eu22 -0.00009 -0.00006 0.00046
Eu23 0.00045 -0.00001 0.00016
Eu24 -0.00025 0.00014 -0.00018
Eu25 -0.00045 -0.00030 0.00054
Eu26 -0.00050 -0.00051 -0.00019
Eu27 -0.00052 -0.00029 -0.00052
Eu28 -0.00039 0.00036 -0.00046
Eu29 0.00026 0.00052 0.00006
Eu30 -0.00038 -0.00423 -0.00134
Yb1 0.00057 0.00067 -0.00012
Yb2 -0.00011 0.00011 -0.00078
Yb3 -0.00041 0.00027 0.00098
Yb4 0.00022 -0.00020 -0.00041
Yb5 0.00050 0.00013 -0.00020
Yb6 0.00368 0.00784 0.03685
Yb7 0.00293 0.00117 -0.00240
Yb8 -0.00022 -0.00025 0.00001
Yb9 0.00013 -0.00006 0.00077
Yb10 -0.00032 0.00000 -0.00085
Yb11 -0.00095 -0.00550 -0.00170
Yb12 0.00003 0.00052 -0.00004
Yb13 -0.00048 -0.00035 -0.00009
Yb14 -0.00032 0.00020 0.00053
Yb15 0.00027 0.00012 -0.00031
Yb16 -0.00015 -0.00044 -0.00024
Sm1 0.00023 0.00050 0.00033
Sm2 0.00052 -0.00069 -0.00083
Sm3 -0.00389 -0.00167 -0.01224
Sm4 -0.00026 0.00076 0.00026
Sm5 -0.00015 0.00024 0.00047
Sm6 0.00068 0.00034 -0.00013
Sm7 -0.00038 -0.00009 -0.00029
Sm8 0.00024 0.00106 -0.00038

Yb7 moved by 0.01500 -0.00004 -0.00004; energy -541683.673652
Eu1 0.00866 -0.00480 -0.00002
Eu2 -0.00048 0.00016 0.00048
Eu3 -0.00021 0.00004 0.00052
Eu4 0.00081 -0.00056 0.00019
Eu5 0.00020 0.00062 -0.00020
Eu6 -0.00015 -0.00026 -0.00005
Eu7 -0.00010 0.00010 0.00024
Eu8 -0.00022 -0.00033 0.00028
Eu9 0.00029 -0.00039 0.00068
Eu10 -0.00009 0.00019 0.00004
Eu11 -0.00019 -0.00024 0.00055
Eu12 -0.00007 -0.00004 0.00007
Eu13 0.00092 -0.00063 0.00359
Eu14 -0.00021 -0.00019 -0.00068
Eu15 -0.00001 0.00029 -0.00023
Eu16 0.00027 -0.00108 -0.00027
Eu17 -0.00057 -0.00037 0.00036
Eu18 0.00115 0.00015 -0.00052
Eu19 0.00026 0.00143 0.00060
Eu20 -0.00016 0.00108 -0.00078
Eu21 0.00015 0.00048 0.00048
Eu22 -0.00036 0.00023 0.00051
Eu23 0.00066 -0.00025 0.00015
Eu24 -0.00011 0.00005 -0.00043
Eu25 -0.00032 -0.00016 0.00044
Eu26 0.00002 -0.00023 -0.00004
Eu27 -0.00036 -0.00027 -0.00061
Eu28 0.00085 0.00011 -0.00019
Eu29 0.00039 0.00049 0.00015
Eu30 -0.00011 -0.00099 -0.00046
Yb1 0.00131 0.00159 -0.00027
Yb2 -0.00037 0.00009 -0.00068
Yb3 0.00171 0.00106 0.00328
Yb4 0.00020 -0.00037 -0.00016
Yb5 0.00021 -0.00015 -0.00015
Yb6 0.00513 0.00249 -0.00342
Yb7 -0.03626 0.00007 0.00050
Yb8 -0.00021 0.00017 0.00006
Yb9 0.00983 -0.00483 0.00191
Yb10 0.00028 -0.00012 -0.00100
Yb11 -0.00015 0.00091 0.00110
Yb12 -0.00021 0.00038 -0.00016
Yb13 0.00025 -0.00018 -0.00009
Yb14 0.00704 0.00413 -0.00511
Yb15 0.00025 -0.00001 -0.00031
Yb16 -0.00014 -0.00036 -0.00035
Sm1 -0.00105 0.00059 0.00001
Sm2 0.00010 -0.00029 -0.00098
Sm3 0.00060 -0.00041 0.00083
Sm4 0.00105 0.00030 0.00053
Sm5 -0.00047 -0.00029 0.00053
Sm6 0.00084 -0.00051 -0.00045
Sm7 -0.00033 -0.00003 0.00002
Sm8 -0.00043 0.00102 -0.00064

Yb7 moved by -0.01500 0.00004 0.00004; energy -541683.673635
Eu1 -0.00985 0.00439 -0.00203
Eu2 0.00036 0.00079 0.00009
Eu3 -0.00055 -0.00097 0.00098
Eu4 -0.00083 0.00000 -0.00067
Eu5 0.00030 0.00003 0.00009
Eu6 0.00051 -0.00071 -0.00008
Eu7 -0.00041 0.00050 -0.00029
Eu8 0.00022 0.00022 0.00033
Eu9 0.00019 -0.00077 -0.00019
Eu10 -0.00008 0.00010 0.00023
Eu11 -0.00031 -0.00023 -0.00003
Eu12 -0.00016 -0.00009 0.00008
Eu13 -0.00115 -0.00128 -0.00385
Eu14 0.00007 -0.00020 -0.00039
Eu15 -0.00004 0.00008 0.00001
Eu16 0.00009 0.00031 0.00012
Eu17 -0.00069 0.00011 0.00009
Eu18 -0.00095 -0.00006 -0.00039
Eu19 -0.00019 -0.00095 -0.00041
Eu20 -0.00016 0.00011 -0.00048
Eu21 0.00041 0.00059 0.00071
Eu22 -0.00010 -0.00028 0.00028
Eu23 0.00054 -0.00009 0.00016
Eu24 -0.00013 0.00024 -0.00018
Eu25 -0.00028 -0.00022 0.00070
Eu26 -0.00014 -0.00030 0.00022
Eu27 -0.00053 0.00003 0.00002
Eu28 -0.00047 -0.00009 0.00001
Eu29 0.00040 0.00022 0.00034
Eu30 0.00011 -0.00054 -0.00053
Yb1 -0.00039 -0.00082 -0.00018
Yb2 0.00011 0.00033 -0.00101
Yb3 -0.00199 0.00000 -0.00312
Yb4 0.00034 -0.00030 -0.00046
Yb5 0.00011 -0.00012 -0.00005
Yb6 -0.00515 -0.00211 0.00428
Yb7 0.03647 -0.00005 0.00107
Yb8 -0.00027 -0.00071 -0.00016
Yb9 -0.00900 0.00443 -0.00039
Yb10 -0.00063 -0.00015 -0.00099
Yb11 -0.00045 -0.00060 -0.00090
Yb12 0.00055 0.00021 0.00048
Yb13 -0.00058 -0.00025 0.00013
Yb14 -0.00739 -0.00346 0.00584
Yb15 0.00029 0.00020 -0.00021
Yb16 0.00016 -0.00014 -0.00030
Sm1 0.00086 0.00060 -0.00002
Sm2 -0.00015 -0.00028 0.00014
Sm3 0.00031 -0.00040 0.00022
Sm4 0.00001 0.00080 -0.00002
Sm5 -0.00023 -0.00009 0.00042
Sm6 0.00044 0.00104 0.00076
Sm7 -0.00031 0.00003 -0.00032
Sm8 0.00079 0.00080 -0.00026

Yb7 moved by 0.00415 0.01441 -0.00001; energy -541683.673627
Eu1 -0.00254 0.00101 -0.00095
Eu2 -0.00049 -0.00040 0.00045
Eu3 0.00011 -0.00029 0.00063
Eu4 -0.00029 0.00129 -0.00101
Eu5 0.00032 0.00094 -0.00010
Eu6 0.00035 -0.00118 -0.00010
Eu7 -0.00012 0.00032 0.00001
Eu8 0.00007 -0.00049 0.00000
Eu9 0.00041 -0.00049 0.00053
Eu10 -0.00006 0.00025 0.00004
Eu11 -0.00010 -0.00022 0.00051
Eu12 -0.00017 -0.00004 0.00014
Eu13 0.00023 -0.00075 0.00212
Eu14 -0.00013 -0.00024 -0.00043
Eu15 0.00005 0.00036 -0.00034
Eu16 0.00014 -0.00007 -0.00020
Eu17 -0.00072 -0.00014 0.00033
Eu18 0.00011 0.00099 -0.00016
Eu19 0.00137 0.01057 0.00251
Eu20 0.00006 0.00078 -0.00079
Eu21 0.00018 0.00045 0.00067
Eu22 -0.00006 -0.00067 0.00028
Eu23 0.00062 -0.00015 0.00011
Eu24 -0.00023 0.00016 -0.00038
Eu25 -0.00027 -0.00024 0.00055
Eu26 -0.00006 -0.00016 0.00005
Eu27 -0.00038 -0.00012 -0.00028
Eu28 0.00033 0.00058 -0.00004
Eu29 0.00049 0.00056 0.00013
Eu30 -0.00018 -0.00154 -0.00045
Yb1 0.00186 0.01221 0.00246
Yb2 -0.00020 0.00004 -0.00075
Yb3 0.00092 0.00155 0.00219
Yb4 0.00022 -0.00047 -0.00013
Yb5 0.00016 -0.00011 -0.00007
Yb6 0.00388 0.00319 -0.00257
Yb7 -0.00999 -0.03538 0.00031
Yb8 -0.00005 0.00055 0.00004
Yb9 -0.00183 0.00155 0.00055
Yb10 -0.00014 0.00004 -0.00094
Yb11 0.00051 0.00066 -0.00068
Yb12 0.00012 0.00021 0.00016
Yb13 -0.00014 -0.00013 0.00009
Yb14 0.00531 0.00389 -0.00406
Yb15 0.00028 0.00029 -0.00022
Yb16 -0.00011 -0.00057 -0.00046
Sm1 -0.00043 0.00040 -0.00022
Sm2 -0.00003 -0.00044 -0.00063
Sm3 0.00046 -0.00064 0.00086
Sm4 0.00072 0.00028 0.00019
Sm5 -0.00050 0.00010 0.00091
Sm6 0.00020 0.00080 -0.00025
Sm7 -0.00034 -0.00010 -0.00024
Sm8 0.00015 0.00089 -0.00052

Yb7 moved by -0.00415 -0.01441 0.00001; energy -541683.673655
Eu1 0.00161 -0.00158 -0.00107
Eu2 0.00036 0.00132 0.00011
Eu3 -0.00088 -0.00063 0.00086
Eu4 0.00025 -0.00178 0.00044
Eu5 0.00018 -0.00029 -0.00002
Eu6 0.00001 0.00019 -0.00003
Eu7 -0.00040 0.00028 -0.00007
Eu8 -0.00007 0.00039 0.00064
Eu9 0.00008 -0.00068 -0.00003
Eu10 -0.00011 0.00004 0.00021
Eu11 -0.00038 -0.00025 0.00003
Eu12 -0.00005 -0.00008 0.00002
Eu13 -0.00046 -0.00116 -0.00240
Eu14 0.00000 -0.00015 -0.00064
Eu15 -0.00008 0.00001 0.00012
Eu16 0.00026 -0.00071 0.00006
Eu17 -0.00054 -0.00013 0.00012
Eu18 0.00006 -0.00088 -0.00074
Eu19 -0.00137 -0.01041 -0.00243
Eu20 -0.00037 0.00042 -0.00047
Eu21 0.00038 0.00061 0.00054
Eu22 -0.00040 0.00062 0.00051
Eu23 0.00057 -0.00019 0.00020
Eu24 -0.00002 0.00013 -0.00022
Eu25 -0.00033 -0.00014 0.00061
Eu26 -0.00005 -0.00035 0.00014
Eu27 -0.00053 -0.00013 -0.00031
Eu28 0.00005 -0.00061 -0.00010
Eu29 0.00030 0.00015 0.00035
Eu30 0.00018 0.00001 -0.00054
Yb1 -0.00090 -0.01104 -0.00278
Yb2 -0.00006 0.00038 -0.00094
Yb3 -0.00120 -0.00049 -0.00200
Yb4 0.00033 -0.00020 -0.00050
Yb5 0.00016 -0.00016 -0.00013
Yb6 -0.00388 -0.00277 0.00339
Yb7 0.01022 0.03534 0.00127
Yb8 -0.00043 -0.00109 -0.00013
Yb9 0.00238 -0.00177 0.00091
Yb10 -0.00022 -0.00031 -0.00104
Yb11 -0.00108 -0.00035 0.00086
Yb12 0.00019 0.00039 0.00015
Yb13 -0.00019 -0.00030 -0.00005
Yb14 -0.00568 -0.00329 0.00484
Yb15 0.00027 -0.00012 -0.00031
Yb16 0.00012 0.00007 -0.00020
Sm1 0.00029 0.00080 0.00018
Sm2 -0.00002 -0.00014 -0.00022
Sm3 0.00046 -0.00017 0.00018
Sm4 0.00033 0.00083 0.00033
Sm5 -0.00020 -0.00048 0.00003
Sm6 0.00101 -0.00029 0.00056
Sm7 -0.00030 0.00010 -0.00006
Sm8 0.00022 0.00093 -0.00035

Yb7 moved by 0.00110 0.00364 0.01451; energy -541683.673635
Eu1 0.00034 -0.00045 -0.00052
Eu2 0.00006 0.00033 0.00017
Eu3 -0.00041 -0.00033 0.00073
Eu4 -0.00003 -0.00060 0.00095
Eu5 0.00031 0.00058 -0.00009
Eu6 0.00027 -0.00067 -0.00001
Eu7 -0.00010 0.00030 -0.00009
Eu8 0.00000 -0.00038 -0.00005
Eu9 0.00056 -0.00046 0.00066
Eu10 -0.00009 0.00015 0.00016
Eu11 0.00017 -0.00019 0.00030
Eu12 -0.00010 -0.00035 0.00034
Eu13 0.00363 0.00096 0.01232
Eu14 -0.00036 -0.00010 -0.00042
Eu15 -0.00015 0.00009 -0.00008
Eu16 -0.00004 -0.00038 0.00044
Eu17 -0.00061 -0.00024 0.00023
Eu18 -0.00012 0.00040 0.00053
Eu19 0.00066 0.00506 0.00117
Eu20 -0.00023 0.00060 -0.00061
Eu21 0.00034 0.00055 0.00056
Eu22 -0.00015 -0.00027 0.00031
Eu23 0.00067 -0.00031 0.00005
Eu24 -0.00010 -0.00004 -0.00033
Eu25 -0.00036 -0.00013 0.00053
Eu26 -0.00016 -0.00019 0.00012
Eu27 -0.00074 -0.00015 -0.00013
Eu28 0.00016 0.00016 0.00048
Eu29 0.00046 0.00050 0.00024
Eu30 0.00006 -0.00089 -0.00051
Yb1 0.00074 0.00603 0.00180
Yb2 -0.00010 0.00019 -0.00092
Yb3 0.00277 0.00183 0.00980
Yb4 0.00045 -0.00019 -0.00107
Yb5 0.00008 0.00001 0.00007
Yb6 -0.00280 -0.00089 0.00355
Yb7 -0.00290 -0.00935 -0.03475
Yb8 -0.00022 0.00008 -0.00004
Yb9 0.00118 -0.00041 0.00140
Yb10 -0.00023 0.00003 -0.00097
Yb11 0.00087 -0.00057 -0.00067
Yb12 -0.00001 0.00037 -0.00008
Yb13 -0.00018 -0.00009 0.00011
Yb14 -0.00432 -0.00196 0.00456
Yb15 0.00030 0.00035 -0.00020
Yb16 -0.00006 -0.00054 -0.00071
Sm1 0.00021 0.00051 -0.00028
Sm2 -0.00066 -0.00038 -0.00033
Sm3 0.00067 -0.00028 -0.00018
Sm4 0.00081 0.00040 0.00028
Sm5 -0.00048 0.00020 0.00071
Sm6 0.00056 0.00021 0.00107
Sm7 -0.00015 -0.00026 0.00009
Sm8 -0.00041 0.00104 -0.00085

Yb7 moved by -0.00110 -0.00364 -0.01451; energy -541683.673645
Eu1 -0.00126 -0.00012 -0.00153
Eu2 -0.00017 0.00061 0.00040
Eu3 -0.00036 -0.00058 0.00075
Eu4 0.00002 0.00007 -0.00149
Eu5 0.00019 0.00007 -0.00003
Eu6 0.00009 -0.00030 -0.00013
Eu7 -0.00043 0.00030 0.00004
Eu8 -0.00001 0.00029 0.00069
Eu9 -0.00008 -0.00070 -0.00016
Eu10 -0.00008 0.00013 0.00012
Eu11 -0.00065 -0.00027 0.00022
Eu12 -0.00012 0.00022 -0.00018
Eu13 -0.00372 -0.00284 -0.01224
Eu14 0.00023 -0.00028 -0.00062
Eu15 0.00012 0.00027 -0.00015
Eu16 0.00048 -0.00037 -0.00058
Eu17 -0.00064 -0.00002 0.00022
Eu18 0.00034 -0.00034 -0.00150
Eu19 -0.00064 -0.00463 -0.00101
Eu20 -0.00009 0.00060 -0.00065
Eu21 0.00022 0.00052 0.00064
Eu22 -0.00029 0.00021 0.00047
Eu23 0.00052 -0.00005 0.00027
Eu24 -0.00015 0.00033 -0.00027
Eu25 -0.00026 -0.00025 0.00063
Eu26 0.00003 -0.00032 0.00006
Eu27 -0.00016 -0.00010 -0.00048
Eu28 0.00021 -0.00015 -0.00064
Eu29 0.00033 0.00020 0.00023
Eu30 -0.00007 -0.00065 -0.00047
Yb1 0.00020 -0.00516 -0.00224
Yb2 -0.00017 0.00023 -0.00078
Yb3 -0.00318 -0.00080 -0.00996
Yb4 0.00008 -0.00049 0.00048
Yb5 0.00024 -0.00028 -0.00027
Yb6 0.00284 0.00131 -0.00278
Yb7 0.00316 0.00933 0.03634
Yb8 -0.00026 -0.00062 -0.00006
Yb9 -0.00064 0.00018 0.00007
Yb10 -0.00013 -0.00030 -0.00100
Yb11 -0.00147 0.00090 0.00090
Yb12 0.00034 0.00022 0.00039
Yb13 -0.00015 -0.00034 -0.00007
Yb14 0.00390 0.00257 -0.00373
Yb15 0.00026 -0.00018 -0.00033
Yb16 0.00007 0.00003 0.00005
Sm1 -0.00036 0.00069 0.00025
Sm2 0.00060 -0.00020 -0.00052
Sm3 0.00026 -0.00053 0.00121
Sm4 0.00023 0.00069 0.00023
Sm5 -0.00023 -0.00058 0.00022
Sm6 0.00060 0.00027 -0.00076
Sm7 -0.00048 0.00027 -0.00039
Sm8 0.00076 0.00080 -0.00001

Yb8 moved by 0.01500 -0.00004 -0.00004; energy -541683.673653
Eu1 -0.00015 -0.00052 -0.00102
Eu2 0.00101 0.00091 0.00350
Eu3 0.00069 -0.00086 0.00047
Eu4 0.00003 -0.00022 0.00001
Eu5 0.00009 0.00048 -0.00013
Eu6 -0.00027 -0.00046 0.00024
Eu7 -0.00020 0.00022 -0.00038
Eu8 -0.00008 -0.00009 0.00035
Eu9 0.00123 -0.00081 0.00043
Eu10 -0.00062 0.00032 -0.00040
Eu11 -0.00024 -0.00016 0.00017
Eu12 0.00005 -0.00013 -0.00031
Eu13 -0.00033 -0.00143 0.00006
Eu14 -0.00018 -0.00033 -0.00034
Eu15 0.00059 0.00052 0.00019
Eu16 0.00019 -0.00051 0.00008
Eu17 0.00058 -0.00026 0.00014
Eu18 0.00006 0.00029 -0.00054
Eu19 0.00053 0.00032 -0.00002
Eu20 -0.00020 0.00107 -0.00093
Eu21 0.00047 0.00043 0.00065
Eu22 0.00425 0.00278 -0.00342
Eu23 0.00142 0.00051 0.00294
Eu24 -0.00009 0.00020 -0.00032
Eu25 -0.00023 -0.00010 0.00095
Eu26 -0.00001 -0.00001 -0.00006
Eu27 -0.00058 -0.00021 -0.00019
Eu28 0.00079 0.00041 -0.00006
Eu29 0.00044 0.00029 0.00000
Eu30 0.00769 -0.00478 0.00066
Yb1 0.00129 0.00059 -0.00038
Yb2 -0.00015 0.00024 -0.00100
Yb3 -0.00014 0.00049 0.00013
Yb4 0.00023 -0.00044 -0.00005
Yb5 0.00015 -0.00025 -0.00016
Yb6 -0.00003 0.00019 0.00037
Yb7 0.00016 0.00020 0.00076
Yb8 -0.03345 -0.00018 0.00040
Yb9 0.00041 -0.00012 0.00071
Yb10 0.00807 -0.00430 0.00031
Yb11 -0.00015 0.00045 0.00000
Yb12 0.00019 0.00034 0.00008
Yb13 -0.00032 -0.00033 0.00017
Yb14 -0.00033 0.00009 0.00038
Yb15 0.00026 0.00011 -0.00022
Yb16 0.00624 0.00283 -0.00514
Sm1 -0.00013 0.00065 -0.00004
Sm2 0.00036 -0.00061 -0.00038
Sm3 0.00031 -0.00053 0.00045
Sm4 -0.00009 0.00101 0.00021
Sm5 -0.00089 -0.00037 0.00080
Sm6 0.00152 0.00093 0.00024
Sm7 -0.00036 -0.00007 -0.00010
Sm8 0.00001 0.00109 -0.00041

Yb8 moved by -0.01500 0.00004 0.00004; energy -541683.673681
Eu1 -0.00081 -0.00004 -0.00101
Eu2 -0.00110 0.00004 -0.00292
Eu3 -0.00143 -0.00007 0.00099
Eu4 -0.00005 -0.00031 -0.00053
Eu5 0.00041 0.00018 0.00002
Eu6 0.00061 -0.00052 -0.00036
Eu7 -0.00034 0.00038 0.00032
Eu8 0.00007 -0.00002 0.00027
Eu9 -0.00075 -0.00034 0.00005
Eu10 0.00045 -0.00003 0.00066
Eu11 -0.00026 -0.00030 0.00035
Eu12 -0.00027 0.00000 0.00045
Eu13 0.00013 -0.00047 -0.00030
Eu14 0.00005 -0.00006 -0.00072
Eu15 -0.00065 -0.00014 -0.00040
Eu16 0.00024 -0.00024 -0.00021
Eu17 -0.00177 0.00004 0.00033
Eu18 0.00013 -0.00018 -0.00036
Eu19 -0.00049 0.00013 0.00020
Eu20 -0.00011 0.00013 -0.00033
Eu21 0.00009 0.00063 0.00054
Eu22 -0.00466 -0.00279 0.00414
Eu23 -0.00025 -0.00087 -0.00264
Eu24 -0.00015 0.00009 -0.00029
Eu25 -0.00038 -0.00028 0.00021
Eu26 -0.00011 -0.00050 0.00024
Eu27 -0.00032 -0.00004 -0.00041
Eu28 -0.00043 -0.00042 -0.00012
Eu29 0.00035 0.00042 0.00047
Eu30 -0.00788 0.00338 -0.00167
Yb1 -0.00048 0.00015 -0.00009
Yb2 -0.00012 0.00018 -0.00069
Yb3 -0.00015 0.00057 0.00005
Yb4 0.00031 -0.00024 -0.00057
Yb5 0.00017 -0.00001 -0.00004
Yb6 0.00011 0.00025 0.00038
Yb7 0.00010 -0.00018 0.00081
Yb8 0.03301 -0.00033 -0.00053
Yb9 0.00017 -0.00012 0.00076
Yb10 -0.00817 0.00388 -0.00224
Yb11 -0.00042 -0.00015 0.00017
Yb12 0.00013 0.00026 0.00023
Yb13 -0.00001 -0.00010 -0.00013
Yb14 -0.00013 0.00048 0.00048
Yb15 0.00030 0.00006 -0.00031
Yb16 -0.00633 -0.00341 0.00463
Sm1 -0.00002 0.00055 0.00001
Sm2 -0.00041 0.00003 -0.00047
Sm3 0.00061 -0.00028 0.00060
Sm4 0.00112 0.00011 0.00031
Sm5 0.00022 0.00000 0.00014
Sm6 -0.00034 -0.00041 0.00007
Sm7 -0.00027 0.00008 -0.00021
Sm8 0.00035 0.00074 -0.00046

Yb8 moved by 0.00415 0.01441 -0.00001; energy -541683.673662
Eu1 -0.00033 -0.00015 -0.00091
Eu2 0.00067 0.00057 0.00207
Eu3 -0.00048 0.00031 0.00094
Eu4 0.00017 -0.00021 -0.00020
Eu5 0.00024 0.00048 -0.00014
Eu6 0.00016 -0.00077 0.00014
Eu7 -0.00035 0.00027 -0.00020
Eu8 -0.00017 -0.00040 0.00001
Eu9 0.00010 0.00121 -0.00099
Eu10 -0.00008 0.00014 0.00012
Eu11 -0.00026 -0.00025 0.00035
Eu12 -0.00013 -0.00024 -0.00006
Eu13 -0.00069 -0.00213 0.00001
Eu14 -0.00018 -0.00029 -0.00031
Eu15 0.00015 0.00098 -0.00019
Eu16 0.00016 -0.00057 -0.00009
Eu17 -0.00022 0.00068 0.00025
Eu18 0.00027 0.00033 -0.00057
Eu19 0.00029 0.00017 0.00054
Eu20 0.00023 0.00081 -0.00083
Eu21 0.00025 0.00041 0.00069
Eu22 0.00365 0.00266 -0.00317
Eu23 0.00138 0.00028 0.00275
Eu24 -0.00001 0.00024 -0.00025
Eu25 -0.00019 -0.00026 0.00084
Eu26 0.00001 -0.00005 -0.00002
Eu27 -0.00057 -0.00019 -0.00043
Eu28 0.00135 0.00663 0.00152
Eu29 0.00043 0.00042 0.00025
Eu30 -0.00236 0.00045 -0.00071
Yb1 0.00071 0.00109 -0.00031
Yb2 -0.00018 0.00027 -0.00080
Yb3 -0.00010 0.00060 0.00010
Yb4 0.00016 -0.00045 -0.00014
Yb5 0.00011 -0.00017 -0.00016
Yb6 -0.00016 0.00012 0.00039
Yb7 0.00057 0.00076 0.00091
Yb8 -0.00945 -0.03040 0.00001
Yb9 0.00030 -0.00081 0.00057
Yb10 -0.00140 0.00115 -0.00123
Yb11 0.00002 0.00026 0.00004
Yb12 0.00010 0.00039 0.00015
Yb13 -0.00026 -0.00038 0.00014
Yb14 -0.00033 -0.00018 0.00032
Yb15 0.00030 0.00002 -0.00017
Yb16 0.00454 0.00262 -0.00397
Sm1 -0.00042 0.00132 0.00055
Sm2 0.00007 -0.00018 -0.00060
Sm3 0.00030 -0.00027 0.00064
Sm4 0.00054 0.00005 0.00017
Sm5 -0.00051 -0.00024 0.00044
Sm6 0.00200 0.01092 0.00221
Sm7 -0.00043 -0.00023 -0.00012
Sm8 0.00014 0.00209 -0.00070

Yb8 moved by -0.00415 -0.01441 0.00001; energy -541683.673698
Eu1 -0.00063 -0.00040 -0.00111
Eu2 -0.00077 0.00039 -0.00146
Eu3 -0.00027 -0.00123 0.00054
Eu4 -0.00018 -0.00032 -0.00031
Eu5 0.00026 0.00018 0.00003
Eu6 0.00020 -0.00021 -0.00027
Eu7 -0.00018 0.00032 0.00014
Eu8 0.00016 0.00029 0.00061
Eu9 0.00041 -0.00242 0.00156
Eu10 -0.00009 0.00014 0.00015
Eu11 -0.00024 -0.00021 0.00017
Eu12 -0.00009 0.00011 0.00021
Eu13 0.00050 0.00024 -0.00026
Eu14 0.00005 -0.00010 -0.00075
Eu15 -0.00019 -0.00060 -0.00003
Eu16 0.00027 -0.00018 -0.00004
Eu17 -0.00099 -0.00091 0.00022
Eu18 -0.00008 -0.00021 -0.00034
Eu19 -0.00027 0.00031 -0.00038
Eu20 -0.00054 0.00039 -0.00043
Eu21 0.00030 0.00065 0.00050
Eu22 -0.00404 -0.00270 0.00389
Eu23 -0.00019 -0.00064 -0.00244
Eu24 -0.00023 0.00006 -0.00036
Eu25 -0.00042 -0.00012 0.00031
Eu26 -0.00013 -0.00046 0.00020
Eu27 -0.00034 -0.00006 -0.00017
Eu28 -0.00095 -0.00638 -0.00164
Eu29 0.00036 0.00029 0.00022
Eu30 0.00238 -0.00200 -0.00027
Yb1 0.00015 -0.00033 -0.00014
Yb2 -0.00008 0.00015 -0.00089
Yb3 -0.00019 0.00046 0.00007
Yb4 0.00038 -0.00023 -0.00048
Yb5 0.00021 -0.00009 -0.00005
Yb6 0.00024 0.00033 0.00036
Yb7 -0.00031 -0.00074 0.00065
Yb8 0.00898 0.02994 -0.00011
Yb9 0.00027 0.00057 0.00091
Yb10 0.00103 -0.00140 -0.00075
Yb11 -0.00059 0.00004 0.00014
Yb12 0.00022 0.00020 0.00017
Yb13 -0.00007 -0.00005 -0.00011
Yb14 -0.00012 0.00077 0.00056
Yb15 0.00026 0.00015 -0.00036
Yb16 -0.00458 -0.00312 0.00337
Sm1 0.00027 -0.00013 -0.00058
Sm2 -0.00013 -0.00039 -0.00025
Sm3 0.00062 -0.00053 0.00041
Sm4 0.00049 0.00106 0.00035
Sm5 -0.00019 -0.00014 0.00050
Sm6 -0.00087 -0.01081 -0.00202
Sm7 -0.00021 0.00024 -0.00021
Sm8 0.00023 -0.00026 -0.00017

Yb8 moved by 0.00110 0.00364 0.01451; energy -541683.673664
Eu1 -0.00064 -0.00031 -0.00102
Eu2 0.00304 0.00147 0.01102
Eu3 -0.00065 0.00017 0.00195
Eu4 0.00051 -0.00011 -0.00012
Eu5 -0.00001 0.00026 -0.00028
Eu6 0.00034 -0.00047 -0.00016
Eu7 -0.00063 0.00015 0.00004
Eu8 0.00006 -0.00047 0.00029
Eu9 0.00048 -0.00145 0.00149
Eu10 -0.00043 0.00025 -0.00051
Eu11 -0.00046 -0.00007 0.00026
Eu12 -0.00038 -0.00011 0.00026
Eu13 -0.00002 -0.00100 -0.00002
Eu14 -0.00009 -0.00011 -0.00064
Eu15 0.00035 -0.00003 0.00015
Eu16 0.00040 -0.00050 -0.00012
Eu17 -0.00041 0.00000 0.00106
Eu18 0.00012 -0.00001 -0.00041
Eu19 -0.00004 0.00089 0.00016
Eu20 -0.00032 0.00065 -0.00071
Eu21 0.00022 0.00054 0.00058
Eu22 -0.00295 -0.00188 0.00336
Eu23 0.00365 0.00180 0.01081
Eu24 -0.00014 0.00024 -0.00013
Eu25 0.00001 -0.00009 0.00085
Eu26 -0.00009 -0.00046 0.00021
Eu27 -0.00035 -0.00036 0.00005
Eu28 0.00055 0.00282 0.00091
Eu29 0.00023 0.00033 0.00042
Eu30 0.00070 -0.00106 -0.00038
Yb1 0.00071 0.00070 0.00067
Yb2 -0.00019 0.00021 -0.00093
Yb3 -0.00013 0.00061 0.00006
Yb4 0.00043 -0.00017 -0.00096
Yb5 0.00006 -0.00026 -0.00009
Yb6 -0.00002 0.00028 0.00030
Yb7 0.00034 0.00026 0.00081
Yb8 -0.00230 -0.00795 -0.03553
Yb9 0.00026 -0.00035 0.00077
Yb10 0.00036 -0.00027 -0.00024
Yb11 -0.00034 0.00016 0.00006
Yb12 0.00013 0.00038 0.00014
Yb13 -0.00003 -0.00015 -0.00008
Yb14 -0.00039 -0.00008 0.00002
Yb15 0.00038 0.00019 -0.00045
Yb16 -0.00381 -0.00193 0.00377
Sm1 -0.00016 0.00100 0.00041
Sm2 0.00029 -0.00052 -0.00037
Sm3 0.00043 -0.00026 0.00060
Sm4 0.00043 0.00045 0.00043
Sm5 -0.00014 -0.00030 0.00044
Sm6 0.00107 0.00561 0.00168
Sm7 -0.00051 -0.00019 -0.00013
Sm8 0.00016 0.00137 -0.00086

Yb8 moved by -0.00110 -0.00364 -0.01451; energy -541683.673624
Eu1 -0.00033 -0.00024 -0.00100
Eu2 -0.00326 -0.00052 -0.01075
Eu3 -0.00006 -0.00114 -0.00052
Eu4 -0.00054 -0.00043 -0.00040
Eu5 0.00052 0.00040 0.00017
Eu6 0.00002 -0.00050 0.00003
Eu7 0.00012 0.00045 -0.00009
Eu8 -0.00007 0.00035 0.00033
Eu9 0.00002 0.00027 -0.00098
Eu10 0.00025 0.00004 0.00076
Eu11 -0.00003 -0.00041 0.00027
Eu12 0.00016 -0.00002 -0.00011
Eu13 -0.00018 -0.00091 -0.00022
Eu14 -0.00005 -0.00029 -0.00042
Eu15 -0.00042 0.00043 -0.00033
Eu16 0.00004 -0.00026 0.00000
Eu17 -0.00085 -0.00026 -0.00060
Eu18 0.00007 0.00012 -0.00049
Eu19 0.00007 -0.00044 0.00001
Eu20 0.00000 0.00056 -0.00056
Eu21 0.00034 0.00052 0.00061
Eu22 0.00250 0.00184 -0.00256
Eu23 -0.00235 -0.00210 -0.01020
Eu24 -0.00010 0.00006 -0.00047
Eu25 -0.00062 -0.00029 0.00031
Eu26 -0.00002 -0.00005 -0.00003
Eu27 -0.00056 0.00011 -0.00064
Eu28 -0.00017 -0.00279 -0.00108
Eu29 0.00057 0.00038 0.00007
Eu30 -0.00065 -0.00050 -0.00061
Yb1 0.00021 0.00009 -0.00110
Yb2 -0.00007 0.00021 -0.00077
Yb3 -0.00016 0.00044 0.00011
Yb4 0.00012 -0.00051 0.00031
Yb5 0.00026 0.00000 -0.00011
Yb6 0.00010 0.00017 0.00045
Yb7 -0.00009 -0.00023 0.00077
Yb8 0.00184 0.00743 0.03543
Yb9 0.00031 0.00011 0.00070
Yb10 -0.00075 0.00003 -0.00175
Yb11 -0.00023 0.00014 0.00012
Yb12 0.00019 0.00022 0.00018
Yb13 -0.00030 -0.00028 0.00011
Yb14 -0.00006 0.00068 0.00085
Yb15 0.00016 -0.00002 -0.00007
Yb16 0.00377 0.00140 -0.00440
Sm1 0.00002 0.00019 -0.00043
Sm2 -0.00034 -0.00005 -0.00048
Sm3 0.00049 -0.00055 0.00044
Sm4 0.00062 0.00066 0.00009
Sm5 -0.00056 -0.00008 0.00051
Sm6 0.00007 -0.00520 -0.00138
Sm7 -0.00014 0.00019 -0.00018
Sm8 0.00021 0.00046 -0.00002

Yb9 moved by 0.01500 -0.00004 -0.00004; energy -541683.673634
Eu1 -0.00030 0.00007 -0.00130
Eu2 -0.00003 0.00064 0.00036
Eu3 -0.00020 -0.00074 0.00074
Eu4 0.00015 -0.00040 0.00004
Eu5 0.00037 0.00015 -0.00030
Eu6 0.00009 -0.00057 0.00002
Eu7 -0.00040 0.00029 -0.00006
Eu8 0.00007 0.00001 0.00062
Eu9 0.00026 -0.00056 0.00007
Eu10 -0.00006 0.00004 -0.00001
Eu11 -0.00010 -0.00021 -0.00006
Eu12 -0.00008 -0.00010 -0.00007
Eu13 0.00058 -0.00112 -0.00058
Eu14 -0.00005 -0.00017 -0.00060
Eu15 -0.00015 -0.00009 0.00012
Eu16 0.00003 -0.00018 0.00019
Eu17 0.00014 0.00003 -0.00001
Eu18 0.00139 0.00056 0.00311
Eu19 0.00054 -0.00021 0.00007
Eu20 0.00997 -0.00531 0.00081
Eu21 -0.00008 0.00060 0.00007
Eu22 0.00013 0.00093 0.00043
Eu23 0.00037 0.00004 0.00016
Eu24 -0.00002 0.00022 -0.00023
Eu25 -0.00024 -0.00032 0.00072
Eu26 -0.00009 -0.00013 0.00004
Eu27 -0.00045 -0.00002 -0.00006
Eu28 0.00517 0.00273 -0.00451
Eu29 0.00057 0.00029 0.00016
Eu30 -0.00003 -0.00035 -0.00059
Yb1 0.00030 0.00065 -0.00018
Yb2 -0.00021 0.00040 -0.00106
Yb3 -0.00035 0.00067 -0.00013
Yb4 0.00030 -0.00043 -0.00012
Yb5 0.00021 -0.00015 -0.00018
Yb6 0.00000 0.00008 0.00057
Yb7 0.00940 -0.00481 0.00222
Yb8 -0.00011 -0.00029 -0.00008
Yb9 -0.03715 -0.00020 0.00174
Yb10 -0.00013 0.00027 -0.00091
Yb11 0.00024 0.00010 -0.00001
Yb12 -0.00017 0.00015 0.00054
Yb13 0.00007 0.00017 0.00086
Yb14 0.00021 0.00031 0.00030
Yb15 0.00017 -0.00008 -0.00046
Yb16 -0.00003 -0.00023 -0.00018
Sm1 0.00745 0.00512 -0.00754
Sm2 0.00008 -0.00008 0.00013
Sm3 0.00050 -0.00049 0.00008
Sm4 0.00053 0.00022 0.00081
Sm5 -0.00032 -0.00045 0.00078
Sm6 0.00090 0.00179 0.00069
Sm7 -0.00016 0.00029 0.00013
Sm8 0.00077 0.00075 0.00252

Yb9 moved by -0.01500 0.00004 0.00004; energy -541683.673637
Eu1 -0.00067 -0.00062 -0.00072
Eu2 -0.00009 0.00030 0.00021
Eu3 -0.00055 -0.00020 0.00075
Eu4 -0.00017 -0.00014 -0.00054
Eu5 0.00013 0.00051 0.00019
Eu6 0.00027 -0.00040 -0.00014
Eu7 -0.00014 0.00031 0.00000
Eu8 -0.00008 -0.00012 -0.00001
Eu9 0.00022 -0.00061 0.00044
Eu10 -0.00009 0.00024 0.00027
Eu11 -0.00040 -0.00026 0.00058
Eu12 -0.00014 -0.00003 0.00021
Eu13 -0.00079 -0.00077 0.00035
Eu14 -0.00008 -0.00022 -0.00047
Eu15 0.00010 0.00046 -0.00033
Eu16 0.00038 -0.00057 -0.00031
Eu17 -0.00139 -0.00029 0.00044
Eu18 -0.00119 -0.00044 -0.00401
Eu19 -0.00058 0.00065 0.00008
Eu20 -0.01008 0.00634 -0.00203
Eu21 0.00063 0.00047 0.00112
Eu22 -0.00059 -0.00096 0.00037
Eu23 0.00083 -0.00037 0.00017
Eu24 -0.00023 0.00008 -0.00037
Eu25 -0.00037 -0.00007 0.00043
Eu26 -0.00003 -0.00038 0.00014
Eu27 -0.00045 -0.00022 -0.00053
Eu28 -0.00487 -0.00278 0.00445
Eu29 0.00022 0.00042 0.00032
Eu30 0.00001 -0.00119 -0.00040
Yb1 0.00064 0.00014 -0.00026
Yb2 -0.00006 0.00001 -0.00064
Yb3 0.00007 0.00039 0.00031
Yb4 0.00025 -0.00024 -0.00050
Yb5 0.00011 -0.00012 -0.00002
Yb6 0.00010 0.00036 0.00018
Yb7 -0.00942 0.00501 -0.00070
Yb8 -0.00036 -0.00025 -0.00003
Yb9 0.03776 -0.00006 -0.00022
Yb10 -0.00022 -0.00053 -0.00107
Yb11 -0.00081 0.00021 0.00019
Yb12 0.00049 0.00044 -0.00022
Yb13 -0.00038 -0.00061 -0.00084
Yb14 -0.00068 0.00027 0.00056
Yb15 0.00038 0.00025 -0.00007
Yb16 0.00004 -0.00027 -0.00047
Sm1 -0.00752 -0.00385 0.00738
Sm2 -0.00012 -0.00049 -0.00098
Sm3 0.00042 -0.00032 0.00097
Sm4 0.00061 0.00096 -0.00022
Sm5 -0.00039 0.00007 0.00017
Sm6 0.00022 -0.00138 -0.00042
Sm7 -0.00048 -0.00029 -0.00045
Sm8 -0.00043 0.00106 -0.00343

Yb9 moved by 0.00415 0.01441 -0.00001; energy -541683.673628
Eu1 -0.00009 -0.00020 -0.00116
Eu2 0.00026 0.00124 0.00029
Eu3 -0.00044 -0.00086 0.00070
Eu4 -0.00007 -0.00017 -0.00042
Eu5 0.00015 0.00042 -0.00014
Eu6 0.00012 -0.00075 -0.00009
Eu7 -0.00030 0.00063 0.00011
Eu8 0.00022 -0.00011 0.00055
Eu9 0.00016 -0.00065 0.00009
Eu10 -0.00012 -0.00004 -0.00001
Eu11 -0.00026 -0.00030 0.00006
Eu12 0.00001 -0.00012 0.00022
Eu13 -0.00018 -0.00055 -0.00015
Eu14 -0.00006 -0.00008 -0.00049
Eu15 -0.00015 0.00002 0.00011
Eu16 0.00005 -0.00022 0.00001
Eu17 -0.00035 0.00012 0.00021
Eu18 0.00072 0.00038 0.00167
Eu19 0.00023 0.00068 0.00001
Eu20 -0.00296 0.00163 -0.00085
Eu21 0.00031 0.00046 0.00078
Eu22 0.00081 0.00835 0.00202
Eu23 0.00064 0.00009 0.00005
Eu24 -0.00007 0.00009 -0.00035
Eu25 -0.00032 -0.00021 0.00043
Eu26 -0.00009 -0.00004 0.00027
Eu27 -0.00054 -0.00004 -0.00004
Eu28 0.00431 0.00254 -0.00402
Eu29 0.00030 0.00035 0.00014
Eu30 0.00041 -0.00058 -0.00065
Yb1 0.00031 0.00017 -0.00016
Yb2 0.00005 0.00051 -0.00108
Yb3 -0.00017 0.00057 0.00002
Yb4 0.00015 -0.00050 -0.00059
Yb5 0.00028 0.00002 -0.00005
Yb6 0.00002 -0.00004 0.00042
Yb7 -0.00170 0.00158 0.00049
Yb8 -0.00020 -0.00096 -0.00012
Yb9 -0.01026 -0.03733 0.00160
Yb10 0.00014 0.00054 -0.00089
Yb11 -0.00021 0.00029 0.00022
Yb12 -0.00013 0.00037 0.00039
Yb13 -0.00001 0.00013 -0.00018
Yb14 -0.00012 0.00037 0.00059
Yb15 0.00030 -0.00021 -0.00042
Yb16 -0.00012 0.00020 0.00007
Sm1 0.00625 0.00477 -0.00642
Sm2 0.00006 -0.00009 -0.00013
Sm3 0.00030 -0.00047 0.00036
Sm4 0.00077 0.00039 0.00062
Sm5 -0.00041 -0.00009 0.00050
Sm6 0.00194 0.01600 0.00362
Sm7 -0.00021 0.00027 0.00025
Sm8 0.00032 0.00132 0.00138

Yb9 moved by -0.00415 -0.01441 0.00001; energy -541683.673626
Eu1 -0.00088 -0.00035 -0.00087
Eu2 -0.00038 -0.00031 0.00026
Eu3 -0.00034 -0.00006 0.00079
Eu4 0.00007 -0.00036 -0.00011
Eu5 0.00036 0.00025 0.00001
Eu6 0.00023 -0.00022 -0.00003
Eu7 -0.00024 -0.00001 -0.00018
Eu8 -0.00022 0.00001 0.00010
Eu9 0.00033 -0.00052 0.00040
Eu10 -0.00005 0.00032 0.00027
Eu11 -0.00023 -0.00016 0.00047
Eu12 -0.00023 -0.00001 -0.00007
Eu13 -0.00002 -0.00137 -0.00010
Eu14 -0.00008 -0.00031 -0.00057
Eu15 0.00011 0.00034 -0.00035
Eu16 0.00037 -0.00052 -0.00014
Eu17 -0.00089 -0.00042 0.00026
Eu18 -0.00054 -0.00029 -0.00256
Eu19 -0.00023 -0.00024 0.00010
Eu20 0.00262 -0.00040 -0.00042
Eu21 0.00025 0.00060 0.00043
Eu22 -0.00128 -0.00867 -0.00130
Eu23 0.00054 -0.00043 0.00027
Eu24 -0.00018 0.00020 -0.00025
Eu25 -0.00029 -0.00017 0.00074
Eu26 -0.00002 -0.00047 -0.00008
Eu27 -0.00038 -0.00021 -0.00055
Eu28 -0.00400 -0.00255 0.00392
Eu29 0.00049 0.00036 0.00035
Eu30 -0.00043 -0.00097 -0.00033
Yb1 0.00064 0.00062 -0.00028
Yb2 -0.00032 -0.00009 -0.00062
Yb3 -0.00012 0.00049 0.00015
Yb4 0.00040 -0.00018 -0.00003
Yb5 0.00004 -0.00029 -0.00015
Yb6 0.00005 0.00049 0.00034
Yb7 0.00198 -0.00159 0.00108
Yb8 -0.00026 0.00042 0.00001
Yb9 0.01081 0.03697 -0.00011
Yb10 -0.00048 -0.00081 -0.00108
Yb11 -0.00036 0.00001 -0.00004
Yb12 0.00044 0.00023 -0.00007
Yb13 -0.00032 -0.00057 0.00021
Yb14 -0.00034 0.00027 0.00021
Yb15 0.00026 0.00038 -0.00010
Yb16 0.00013 -0.00069 -0.00072
Sm1 -0.00631 -0.00356 0.00630
Sm2 -0.00012 -0.00048 -0.00072
Sm3 0.00062 -0.00034 0.00069
Sm4 0.00033 0.00073 -0.00006
Sm5 -0.00029 -0.00029 0.00045
Sm6 -0.00077 -0.01508 -0.00320
Sm7 -0.00041 -0.00025 -0.00055
Sm8 0.00005 0.00049 -0.00229

Yb9 moved by 0.00110 0.00364 0.01451; energy -541683.673650
Eu1 -0.00052 -0.00025 -0.00128
Eu2 0.00018 0.00064 0.00039
Eu3 -0.00047 -0.00067 0.00080
Eu4 0.00023 -0.00033 -0.00017
Eu5 0.00006 0.00038 0.00001
Eu6 0.00023 -0.00053 -0.00016
Eu7 -0.00032 0.00044 0.00007
Eu8 0.00034 -0.00003 0.00024
Eu9 0.00001 -0.00056 0.00026
Eu10 -0.00018 -0.00003 0.00024
Eu11 -0.00050 -0.00032 0.00036
Eu12 -0.00016 0.00004 0.00003
Eu13 -0.00071 -0.00055 0.00067
Eu14 -0.00005 -0.00016 -0.00048
Eu15 0.00017 0.00028 -0.00017
Eu16 0.00051 -0.00036 0.00000
Eu17 -0.00059 0.00031 0.00040
Eu18 0.00354 0.00153 0.01039
Eu19 0.00000 0.00012 0.00066
Eu20 0.00040 0.00017 -0.00032
Eu21 -0.00002 0.00053 0.00043
Eu22 0.00013 0.00375 0.00128
Eu23 0.00054 -0.00013 0.00043
Eu24 -0.00008 0.00012 -0.00035
Eu25 -0.00023 -0.00031 0.00094
Eu26 -0.00041 -0.00015 0.00003
Eu27 -0.00031 0.00007 -0.00056
Eu28 -0.00311 -0.00211 0.00303
Eu29 0.00028 0.00026 0.00021
Eu30 -0.00002 -0.00077 -0.00051
Yb1 0.00049 0.00025 -0.00023
Yb2 -0.00024 0.00001 -0.00065
Yb3 -0.00042 0.00072 -0.00025
Yb4 0.00034 -0.00053 -0.00010
Yb5 0.00008 -0.00001 -0.00022
Yb6 0.00036 0.00006 0.00036
Yb7 0.00082 -0.00012 0.00142
Yb8 -0.00025 -0.00062 0.00001
Yb9 -0.00164 -0.00894 -0.03531
Yb10 -0.00016 0.00008 -0.00099
Yb11 -0.00025 0.00030 0.00015
Yb12 0.00025 0.00049 -0.00001
Yb13 0.00055 -0.00094 -0.00032
Yb14 -0.00028 0.00059 0.00077
Yb15 0.00030 -0.00018 -0.00036
Yb16 -0.00004 0.00003 -0.00015
Sm1 -0.00448 -0.00238 0.00473
Sm2 0.00063 -0.00024 -0.00007
Sm3 0.00010 -0.00038 0.00074
Sm4 0.00108 0.00065 -0.00002
Sm5 -0.00026 -0.00029 0.00059
Sm6 0.00136 0.00785 0.00214
Sm7 -0.00040 -0.00004 -0.00009
Sm8 0.00320 0.00212 0.01083

Yb9 moved by -0.00110 -0.00364 -0.01451; energy -541683.673626
Eu1 -0.00045 -0.00029 -0.00074
Eu2 -0.00030 0.00030 0.00018
Eu3 -0.00029 -0.00026 0.00069
Eu4 -0.00025 -0.00021 -0.00034
Eu5 0.00044 0.00028 -0.00013
Eu6 0.00012 -0.00045 0.00003
Eu7 -0.00021 0.00015 -0.00013
Eu8 -0.00035 -0.00007 0.00037
Eu9 0.00047 -0.00063 0.00023
Eu10 0.00002 0.00031 0.00002
Eu11 0.00001 -0.00015 0.00016
Eu12 -0.00006 -0.00017 0.00012
Eu13 0.00046 -0.00131 -0.00084
Eu14 -0.00009 -0.00024 -0.00058
Eu15 -0.00020 0.00009 -0.00005
Eu16 -0.00006 -0.00040 -0.00013
Eu17 -0.00066 -0.00058 0.00005
Eu18 -0.00347 -0.00145 -0.01161
Eu19 0.00002 0.00034 -0.00050
Eu20 -0.00077 0.00105 -0.00094
Eu21 0.00056 0.00054 0.00077
Eu22 -0.00060 -0.00385 -0.00047
Eu23 0.00066 -0.00021 -0.00011
Eu24 -0.00016 0.00017 -0.00025
Eu25 -0.00038 -0.00007 0.00022
Eu26 0.00030 -0.00036 0.00015
Eu27 -0.00061 -0.00032 -0.00001
Eu28 0.00346 0.00209 -0.00319
Eu29 0.00051 0.00044 0.00027
Eu30 0.00001 -0.00078 -0.00047
Yb1 0.00045 0.00055 -0.00021
Yb2 -0.00003 0.00041 -0.00104
Yb3 0.00014 0.00034 0.00042
Yb4 0.00020 -0.00015 -0.00052
Yb5 0.00023 -0.00026 -0.00001
Yb6 -0.00028 0.00039 0.00040
Yb7 -0.00053 0.00012 0.00014
Yb8 -0.00022 0.00008 -0.00011
Yb9 0.00221 0.00865 0.03677
Yb10 -0.00019 -0.00035 -0.00099
Yb11 -0.00032 0.00000 0.00003
Yb12 0.00007 0.00011 0.00032
Yb13 -0.00084 0.00048 0.00028
Yb14 -0.00018 0.00001 0.00005
Yb15 0.00025 0.00036 -0.00016
Yb16 0.00005 -0.00052 -0.00050
Sm1 0.00439 0.00360 -0.00475
Sm2 -0.00068 -0.00033 -0.00078
Sm3 0.00082 -0.00043 0.00031
Sm4 -0.00002 0.00047 0.00053
Sm5 -0.00044 -0.00009 0.00035
Sm6 -0.00020 -0.00732 -0.00188
Sm7 -0.00023 0.00005 -0.00023
Sm8 -0.00270 -0.00027 -0.01133

Yb10 moved by 0.01500 -0.00004 -0.00004; energy -541683.673645
Eu1 0.00081 -0.00092 -0.00176
Eu2 -0.00058 0.00045 0.00012
Eu3 0.00059 -0.00019 0.00440
Eu4 0.00001 -0.00028 -0.00060
Eu5 0.00011 0.00020 0.00005
Eu6 0.00575 0.00265 -0.00461
Eu7 -0.00019 0.00032 -0.00001
Eu8 -0.00007 0.00000 0.00028
Eu9 0.00683 0.00288 -0.00556
Eu10 0.00085 0.00054 0.00362
Eu11 -0.00031 -0.00027 0.00042
Eu12 -0.00003 0.00003 0.00073
Eu13 -0.00003 -0.00038 -0.00050
Eu14 -0.00050 0.00001 -0.00084
Eu15 0.00025 0.00015 -0.00029
Eu16 0.00026 -0.00030 0.00008
Eu17 -0.00067 0.00089 0.00035
Eu18 0.00012 0.00004 -0.00049
Eu19 0.00000 0.00014 0.00023
Eu20 -0.00012 0.00051 -0.00075
Eu21 0.00007 0.00092 0.00073
Eu22 0.00030 0.00028 0.00034
Eu23 0.00111 -0.00004 0.00051
Eu24 -0.00002 0.00011 -0.00030
Eu25 -0.00047 -0.00022 0.00065
Eu26 -0.00020 -0.00038 0.00022
Eu27 -0.00060 -0.00011 -0.00014
Eu28 -0.00010 0.00014 -0.00009
Eu29 0.00040 0.00036 0.00023
Eu30 0.00015 -0.00035 -0.00097
Yb1 0.00047 0.00024 -0.00007
Yb2 -0.00022 0.00024 -0.00100
Yb3 -0.00009 0.00050 -0.00001
Yb4 0.00033 -0.00043 -0.00055
Yb5 0.00019 0.00001 -0.00014
Yb6 -0.00036 0.00047 0.00049
Yb7 0.00058 -0.00008 0.00072
Yb8 0.00776 -0.00380 0.00079
Yb9 0.00033 0.00019 0.00066
Yb10 -0.03588 0.00011 0.00085
Yb11 0.01046 -0.00501 0.00175
Yb12 0.00017 0.00028 0.00009
Yb13 -0.00011 -0.00011 0.00001
Yb14 -0.00021 0.00041 0.00088
Yb15 0.00029 -0.00001 -0.00018
Yb16 0.00020 -0.00034 -0.00025
Sm1 -0.00037 0.00056 0.00005
Sm2 0.00132 -0.00045 -0.00057
Sm3 0.00083 -0.00076 0.00093
Sm4 0.00135 0.00227 0.00090
Sm5 -0.00024 -0.00145 -0.00015
Sm6 -0.00021 -0.00062 -0.00071
Sm7 -0.00029 -0.00002 -0.00007
Sm8 0.00002 0.00050 -0.00057

Yb10 moved by -0.01500 0.00004 0.00004; energy -541683.673654
Eu1 -0.00177 0.00037 -0.00028
Eu2 0.00048 0.00050 0.00045
Eu3 -0.00133 -0.00071 -0.00290
Eu4 -0.00003 -0.00025 0.00008
Eu5 0.00039 0.00046 -0.00016
Eu6 -0.00534 -0.00356 0.00437
Eu7 -0.00034 0.00027 -0.00004
Eu8 0.00006 -0.00011 0.00036
Eu9 -0.00643 -0.00411 0.00619
Eu10 -0.00105 -0.00027 -0.00337
Eu11 -0.00018 -0.00019 0.00011
Eu12 -0.00018 -0.00015 -0.00057
Eu13 -0.00019 -0.00153 0.00026
Eu14 0.00035 -0.00040 -0.00023
Eu15 -0.00029 0.00021 0.00007
Eu16 0.00018 -0.00046 -0.00021
Eu17 -0.00062 -0.00118 0.00009
Eu18 0.00007 0.00007 -0.00042
Eu19 0.00003 0.00030 -0.00007
Eu20 -0.00020 0.00069 -0.00052
Eu21 0.00049 0.00015 0.00047
Eu22 -0.00075 -0.00036 0.00046
Eu23 0.00007 -0.00030 -0.00018
Eu24 -0.00022 0.00018 -0.00030
Eu25 -0.00015 -0.00015 0.00052
Eu26 0.00009 -0.00013 -0.00004
Eu27 -0.00032 -0.00014 -0.00046
Eu28 0.00048 -0.00014 -0.00007
Eu29 0.00039 0.00035 0.00025
Eu30 -0.00015 -0.00120 -0.00002
Yb1 0.00044 0.00057 -0.00035
Yb2 -0.00004 0.00018 -0.00069
Yb3 -0.00020 0.00055 0.00018
Yb4 0.00022 -0.00024 -0.00007
Yb5 0.00012 -0.00028 -0.00006
Yb6 0.00043 -0.00001 0.00027
Yb7 -0.00033 0.00011 0.00085
Yb8 -0.00848 0.00341 -0.00094
Yb9 0.00025 -0.00043 0.00081
Yb10 0.03549 -0.00036 -0.00285
Yb11 -0.01073 0.00513 -0.00151
Yb12 0.00015 0.00032 0.00023
Yb13 -0.00021 -0.00032 0.00003
Yb14 -0.00025 0.00017 -0.00002
Yb15 0.00026 0.00018 -0.00034
Yb16 -0.00017 -0.00016 -0.00040
Sm1 0.00022 0.00064 -0.00007
Sm2 -0.00138 -0.00011 -0.00030
Sm3 0.00009 -0.00006 0.00012
Sm4 -0.00028 -0.00113 -0.00036
Sm5 -0.00035 0.00112 0.00112
Sm6 0.00127 0.00105 0.00096
Sm7 -0.00035 0.00003 -0.00024
Sm8 0.00035 0.00134 -0.00030

Yb10 moved by 0.00415 0.01441 -0.00001; energy -541683.673658
Eu1 -0.00093 0.00043 -0.00022
Eu2 -0.00004 0.00041 0.00036
Eu3 0.00026 -0.00053 0.00308
Eu4 0.00015 -0.00040 -0.00037
Eu5 0.00013 0.00034 0.00001
Eu6 0.00527 0.00217 -0.00431
Eu7 -0.00044 0.00031 0.00000
Eu8 -0.00002 -0.00022 0.00048
Eu9 0.00567 0.00193 -0.00465
Eu10 0.00083 0.00019 0.00280
Eu11 -0.00038 -0.00053 -0.00012
Eu12 0.00002 -0.00023 0.00040
Eu13 0.00024 -0.00064 -0.00032
Eu14 -0.00007 -0.00018 -0.00054
Eu15 0.00004 0.00017 -0.00006
Eu16 0.00017 -0.00001 0.00037
Eu17 0.00054 0.00968 0.00218
Eu18 0.00011 0.00001 -0.00055
Eu19 -0.00005 0.00016 0.00013
Eu20 -0.00049 0.00003 -0.00057
Eu21 0.00031 0.00154 0.00052
Eu22 -0.00016 0.00032 0.00049
Eu23 0.00072 0.00045 0.00008
Eu24 -0.00016 0.00030 -0.00050
Eu25 -0.00046 -0.00046 0.00047
Eu26 -0.00020 -0.00015 0.00024
Eu27 -0.00053 -0.00016 -0.00028
Eu28 0.00025 -0.00070 -0.00019
Eu29 0.00051 0.00045 0.00022
Eu30 0.00044 -0.00058 -0.00086
Yb1 0.00052 0.00017 -0.00024
Yb2 -0.00019 0.00029 -0.00091
Yb3 -0.00022 0.00063 0.00012
Yb4 0.00030 -0.00039 -0.00043
Yb5 0.00049 0.00008 -0.00019
Yb6 -0.00014 -0.00023 0.00041
Yb7 0.00027 0.00016 0.00089
Yb8 -0.00191 0.00113 -0.00026
Yb9 0.00068 0.00053 0.00076
Yb10 -0.00992 -0.03269 -0.00058
Yb11 -0.00238 0.00196 -0.00015
Yb12 0.00019 0.00042 0.00009
Yb13 -0.00010 -0.00010 0.00004
Yb14 -0.00024 0.00035 0.00069
Yb15 0.00031 -0.00008 -0.00041
Yb16 0.00001 -0.00048 -0.00036
Sm1 -0.00033 0.00022 0.00004
Sm2 -0.00010 0.00058 -0.00069
Sm3 0.00029 -0.00028 0.00045
Sm4 0.00154 0.01303 0.00312
Sm5 -0.00069 0.00036 0.00035
Sm6 0.00016 0.00020 -0.00053
Sm7 -0.00044 0.00018 0.00005
Sm8 0.00027 -0.00028 -0.00071

Yb10 moved by -0.00415 -0.01441 0.00001; energy -541683.673665
Eu1 -0.00004 -0.00095 -0.00179
Eu2 -0.00008 0.00054 0.00019
Eu3 -0.00099 -0.00038 -0.00154
Eu4 -0.00017 -0.00014 -0.00015
Eu5 0.00037 0.00031 -0.00012
Eu6 -0.00485 -0.00314 0.00410
Eu7 -0.00008 0.00028 -0.00006
Eu8 0.00001 0.00011 0.00014
Eu9 -0.00523 -0.00309 0.00521
Eu10 -0.00102 0.00009 -0.00258
Eu11 -0.00011 0.00006 0.00065
Eu12 -0.00024 0.00011 -0.00025
Eu13 -0.00045 -0.00127 0.00008
Eu14 -0.00006 -0.00021 -0.00053
Eu15 -0.00009 0.00020 -0.00017
Eu16 0.00027 -0.00075 -0.00050
Eu17 -0.00179 -0.00966 -0.00165
Eu18 0.00009 0.00010 -0.00035
Eu19 0.00008 0.00030 0.00003
Eu20 0.00017 0.00117 -0.00067
Eu21 0.00025 -0.00048 0.00067
Eu22 -0.00030 -0.00035 0.00029
Eu23 0.00048 -0.00079 0.00022
Eu24 -0.00008 0.00000 -0.00010
Eu25 -0.00015 0.00007 0.00067
Eu26 0.00009 -0.00038 -0.00006
Eu27 -0.00037 -0.00009 -0.00032
Eu28 0.00013 0.00069 0.00003
Eu29 0.00029 0.00026 0.00026
Eu30 -0.00045 -0.00096 -0.00012
Yb1 0.00042 0.00064 -0.00019
Yb2 -0.00007 0.00013 -0.00078
Yb3 -0.00007 0.00043 0.00006
Yb4 0.00025 -0.00028 -0.00019
Yb5 -0.00017 -0.00035 -0.00001
Yb6 0.00020 0.00069 0.00034
Yb7 -0.00001 -0.00013 0.00068
Yb8 0.00145 -0.00168 0.00017
Yb9 -0.00012 -0.00077 0.00071
Yb10 0.00955 0.03247 -0.00140
Yb11 0.00177 -0.00164 0.00032
Yb12 0.00013 0.00018 0.00023
Yb13 -0.00024 -0.00033 -0.00002
Yb14 -0.00022 0.00023 0.00017
Yb15 0.00024 0.00025 -0.00013
Yb16 0.00001 -0.00002 -0.00030
Sm1 0.00019 0.00097 -0.00003
Sm2 0.00007 -0.00122 -0.00010
Sm3 0.00063 -0.00054 0.00060
Sm4 -0.00052 -0.01231 -0.00271
Sm5 0.00006 -0.00070 0.00062
Sm6 0.00093 0.00025 0.00080
Sm7 -0.00020 -0.00016 -0.00035
Sm8 0.00012 0.00211 -0.00019

Yb10 moved by 0.00110 0.00364 0.01451; energy -541683.673633
Eu1 -0.00141 0.00074 0.00074
Eu2 -0.00050 0.00060 -0.00006
Eu3 0.00323 0.00072 0.01238
Eu4 0.00000 -0.00034 -0.00009
Eu5 0.00040 0.00038 -0.00009
Eu6 -0.00344 -0.00256 0.00279
Eu7 -0.00029 0.00040 -0.00036
Eu8 -0.00013 0.00007 0.00030
Eu9 -0.00407 -0.00310 0.00357
Eu10 0.00385 0.00166 0.01237
Eu11 -0.00018 -0.00056 0.00058
Eu12 0.00027 -0.00018 0.00029
Eu13 -0.00024 -0.00089 -0.00020
Eu14 -0.00051 0.00004 -0.00095
Eu15 -0.00002 0.00019 -0.00001
Eu16 0.00025 -0.00017 0.00014
Eu17 -0.00011 0.00434 0.00103
Eu18 0.00005 -0.00001 -0.00047
Eu19 0.00015 0.00009 0.00007
Eu20 -0.00017 0.00043 -0.00051
Eu21 0.00035 0.00092 0.00050
Eu22 -0.00018 0.00020 0.00070
Eu23 0.00079 0.00004 0.00045
Eu24 -0.00021 0.00025 -0.00019
Eu25 -0.00042 -0.00041 0.00038
Eu26 0.00002 -0.00016 0.00003
Eu27 -0.00035 0.00001 -0.00058
Eu28 0.00021 -0.00019 -0.00012
Eu29 0.00047 0.00035 0.00031
Eu30 0.00000 -0.00076 -0.00074
Yb1 0.00081 0.00015 -0.00038
Yb2 -0.00031 0.00023 -0.00111
Yb3 -0.00025 0.00066 0.00019
Yb4 0.00004 -0.00039 -0.00021
Yb5 -0.00001 -0.00023 0.00002
Yb6 0.00008 0.00002 0.00026
Yb7 0.00016 0.00010 0.00081
Yb8 0.00062 -0.00053 0.00071
Yb9 0.00047 0.00012 0.00072
Yb10 -0.00105 -0.00845 -0.03823
Yb11 0.00070 -0.00011 0.00078
Yb12 0.00005 0.00034 -0.00001
Yb13 -0.00020 -0.00017 0.00003
Yb14 0.00001 0.00030 0.00069
Yb15 0.00037 -0.00015 -0.00013
Yb16 0.00027 -0.00040 -0.00043
Sm1 -0.00043 0.00025 -0.00031
Sm2 0.00021 -0.00013 0.00035
Sm3 0.00086 -0.00078 0.00057
Sm4 0.00106 0.00673 0.00154
Sm5 -0.00092 -0.00052 0.00165
Sm6 0.00003 -0.00008 0.00080
Sm7 -0.00060 0.00012 -0.00007
Sm8 0.00026 0.00072 -0.00060

Yb10 moved by -0.00110 -0.00364 -0.01451; energy -541683.673630
Eu1 0.00050 -0.00133 -0.00281
Eu2 0.00039 0.00033 0.00063
Eu3 -0.00410 -0.00165 -0.01120
Eu4 -0.00001 -0.00019 -0.00043
Eu5 0.00009 0.00028 -0.00002
Eu6 0.00381 0.00160 -0.00292
Eu7 -0.00025 0.00019 0.00032
Eu8 0.00011 -0.00017 0.00032
Eu9 0.00453 0.00191 -0.00307
Eu10 -0.00391 -0.00133 -0.01178
Eu11 -0.00032 0.00009 -0.00006
Eu12 -0.00049 0.00006 -0.00014
Eu13 0.00003 -0.00101 -0.00004
Eu14 0.00036 -0.00043 -0.00012
Eu15 -0.00003 0.00018 -0.00020
Eu16 0.00019 -0.00059 -0.00027
Eu17 -0.00115 -0.00458 -0.00059
Eu18 0.00013 0.00013 -0.00043
Eu19 -0.00012 0.00038 0.00010
Eu20 -0.00015 0.00077 -0.00075
Eu21 0.00021 0.00015 0.00070
Eu22 -0.00028 -0.00026 0.00008
Eu23 0.00039 -0.00035 -0.00009
Eu24 -0.00003 0.00004 -0.00042
Eu25 -0.00019 0.00001 0.00077
Eu26 -0.00014 -0.00036 0.00015
Eu27 -0.00055 -0.00026 -0.00003
Eu28 0.00016 0.00020 -0.00003
Eu29 0.00031 0.00036 0.00017
Eu30 -0.00002 -0.00078 -0.00025
Yb1 0.00012 0.00065 -0.00006
Yb2 0.00005 0.00019 -0.00057
Yb3 -0.00004 0.00040 -0.00001
Yb4 0.00050 -0.00028 -0.00041
Yb5 0.00033 -0.00003 -0.00023
Yb6 0.00000 0.00043 0.00049
Yb7 0.00010 -0.00008 0.00076
Yb8 -0.00105 -0.00003 -0.00081
Yb9 0.00010 -0.00036 0.00076
Yb10 0.00069 0.00820 0.03624
Yb11 -0.00131 0.00044 -0.00061
Yb12 0.00027 0.00026 0.00031
Yb13 -0.00013 -0.00026 0.00000
Yb14 -0.00046 0.00028 0.00017
Yb15 0.00019 0.00032 -0.00040
Yb16 -0.00025 -0.00010 -0.00022
Sm1 0.00029 0.00097 0.00031
Sm2 -0.00026 -0.00046 -0.00120
Sm3 0.00006 -0.00003 0.00048
Sm4 -0.00003 -0.00569 -0.00100
Sm5 0.00024 0.00015 -0.00070
Sm6 0.00110 0.00053 -0.00053
Sm7 -0.00005 -0.00011 -0.00023
Sm8 0.00010 0.00111 -0.00027

Yb11 moved by 0.01500 -0.00004 -0.00004; energy -541683.673638
Eu1 0.00075 0.00015 0.00288
Eu2 -0.00014 0.00029 0.00044
Eu3 -0.00078 -0.00023 0.00027
Eu4 0.00007 -0.00026 -0.00003
Eu5 0.00024 0.00048 -0.00008
Eu6 0.00098 -0.00049 -0.00012
Eu7 -0.00045 0.00024 -0.00001
Eu8 -0.00006 -0.00011 0.00051
Eu9 0.00018 -0.00064 0.00051
Eu10 0.00073 -0.00035 -0.00022
Eu11 -0.00024 -0.00028 0.00027
Eu12 -0.00013 -0.00016 -0.00007
Eu13 0.00947 -0.00604 0.00111
Eu14 0.00094 0.00040 0.00311
Eu15 0.00004 0.00036 -0.00008
Eu16 0.00008 -0.00068 -0.00012
Eu17 -0.00091 0.00018 0.00031
Eu18 0.00017 0.00001 -0.00045
Eu19 0.00005 0.00013 -0.00001
Eu20 -0.00007 0.00092 -0.00061
Eu21 0.00024 0.00039 0.00065
Eu22 -0.00014 -0.00019 0.00047
Eu23 0.00076 -0.00029 -0.00002
Eu24 -0.00009 0.00034 -0.00042
Eu25 -0.00040 -0.00016 0.00068
Eu26 -0.00023 -0.00021 -0.00013
Eu27 -0.00046 -0.00017 -0.00060
Eu28 0.00006 0.00021 -0.00001
Eu29 0.00051 0.00040 0.00014
Eu30 -0.00010 -0.00099 -0.00049
Yb1 0.00613 0.00337 -0.00453
Yb2 -0.00003 0.00020 -0.00096
Yb3 -0.00016 0.00054 -0.00008
Yb4 0.00034 -0.00024 0.00004
Yb5 0.00011 -0.00031 0.00016
Yb6 0.00059 0.00197 0.00057
Yb7 0.00029 0.00079 0.00179
Yb8 -0.00010 0.00001 -0.00019
Yb9 0.00081 -0.00019 0.00075
Yb10 0.01027 -0.00526 0.00053
Yb11 -0.03706 0.00127 -0.00083
Yb12 0.00015 0.00031 -0.00014
Yb13 -0.00016 -0.00028 0.00001
Yb14 -0.00009 0.00024 0.00021
Yb15 0.00027 0.00018 -0.00033
Yb16 -0.00058 -0.00081 -0.00080
Sm1 -0.00011 0.00081 0.00070
Sm2 0.00693 0.00358 -0.00593
Sm3 0.00106 -0.00055 0.00087
Sm4 -0.00118 -0.00138 -0.00059
Sm5 0.00064 0.00089 0.00096
Sm6 0.00086 -0.00007 0.00050
Sm7 -0.00015 -0.00033 0.00007
Sm8 0.00013 0.00189 -0.00082

Yb11 moved by -0.01500 0.00004 0.00004; energy -541683.673643
Eu1 -0.00169 -0.00069 -0.00489
Eu2 0.00002 0.00065 0.00013
Eu3 0.00002 -0.00069 0.00123
Eu4 -0.00009 -0.00027 -0.00048
Eu5 0.00026 0.00018 -0.00003
Eu6 -0.00062 -0.00051 0.00001
Eu7 -0.00008 0.00036 -0.00005
Eu8 0.00004 0.00001 0.00012
Eu9 0.00033 -0.00052 -0.00001
Eu10 -0.00090 0.00064 0.00050
Eu11 -0.00025 -0.00019 0.00024
Eu12 -0.00009 0.00003 0.00022
Eu13 -0.00945 0.00398 -0.00131
Eu14 -0.00111 -0.00079 -0.00418
Eu15 -0.00008 0.00002 -0.00014
Eu16 0.00036 -0.00007 -0.00002
Eu17 -0.00035 -0.00045 0.00014
Eu18 0.00001 0.00009 -0.00046
Eu19 -0.00002 0.00033 0.00017
Eu20 -0.00024 0.00028 -0.00065
Eu21 0.00032 0.00068 0.00055
Eu22 -0.00032 0.00013 0.00033
Eu23 0.00043 -0.00005 0.00034
Eu24 -0.00015 -0.00006 -0.00019
Eu25 -0.00021 -0.00023 0.00047
Eu26 0.00011 -0.00030 0.00030
Eu27 -0.00045 -0.00008 0.00001
Eu28 0.00032 -0.00019 -0.00015
Eu29 0.00027 0.00032 0.00033
Eu30 0.00008 -0.00057 -0.00049
Yb1 -0.00509 -0.00249 0.00397
Yb2 -0.00024 0.00022 -0.00074
Yb3 -0.00013 0.00052 0.00026
Yb4 0.00021 -0.00043 -0.00066
Yb5 0.00021 0.00004 -0.00037
Yb6 -0.00049 -0.00148 0.00019
Yb7 0.00000 -0.00078 -0.00023
Yb8 -0.00037 -0.00055 0.00009
Yb9 -0.00024 -0.00004 0.00073
Yb10 -0.01092 0.00516 -0.00256
Yb11 0.03653 -0.00102 0.00101
Yb12 0.00017 0.00029 0.00045
Yb13 -0.00017 -0.00015 0.00003
Yb14 -0.00036 0.00034 0.00065
Yb15 0.00028 0.00000 -0.00020
Yb16 0.00068 0.00036 0.00017
Sm1 -0.00003 0.00038 -0.00073
Sm2 -0.00710 -0.00424 0.00521
Sm3 -0.00014 -0.00024 0.00016
Sm4 0.00215 0.00246 0.00110
Sm5 -0.00137 -0.00131 -0.00003
Sm6 0.00026 0.00054 -0.00021
Sm7 -0.00049 0.00034 -0.00038
Sm8 0.00023 -0.00007 -0.00005

Yb11 moved by 0.00415 0.01441 -0.00001; energy -541683.673615
Eu1 0.00019 -0.00009 0.00165
Eu2 -0.00016 0.00044 0.00043
Eu3 -0.00041 -0.00040 0.00076
Eu4 0.00005 -0.00024 0.00008
Eu5 0.00031 0.00048 -0.00015
Eu6 0.00037 0.00016 -0.00027
Eu7 -0.00040 0.00025 -0.00027
Eu8 -0.00003 -0.00028 -0.00004
Eu9 0.00047 -0.00072 0.00023
Eu10 -0.00018 0.00042 0.00035
Eu11 -0.00030 -0.00011 0.00019
Eu12 -0.00029 -0.00035 -0.00027
Eu13 -0.00228 0.00008 -0.00016
Eu14 0.00070 -0.00009 0.00179
Eu15 0.00022 0.00114 -0.00009
Eu16 0.00013 -0.00077 -0.00028
Eu17 -0.00050 -0.00057 0.00027
Eu18 0.00012 -0.00001 -0.00041
Eu19 -0.00005 0.00050 0.00005
Eu20 0.00005 0.00143 -0.00067
Eu21 0.00003 0.00002 0.00071
Eu22 -0.00028 0.00004 0.00029
Eu23 0.00050 -0.00010 0.00020
Eu24 0.00013 0.00040 -0.00042
Eu25 -0.00034 0.00011 0.00083
Eu26 0.00001 -0.00037 0.00008
Eu27 -0.00045 -0.00029 -0.00059
Eu28 0.00028 -0.00029 0.00004
Eu29 0.00039 0.00054 0.00009
Eu30 -0.00037 -0.00145 -0.00045
Yb1 0.00491 0.00356 -0.00384
Yb2 -0.00021 0.00031 -0.00083
Yb3 -0.00016 0.00062 0.00011
Yb4 0.00043 -0.00031 -0.00012
Yb5 0.00004 -0.00015 0.00002
Yb6 0.00134 0.01250 0.00293
Yb7 0.00089 0.00052 0.00020
Yb8 0.00009 -0.00016 -0.00010
Yb9 0.00038 0.00001 0.00085
Yb10 -0.00210 0.00161 -0.00127
Yb11 -0.00947 -0.03758 -0.00019
Yb12 0.00020 0.00033 0.00008
Yb13 -0.00024 -0.00019 -0.00010
Yb14 -0.00018 0.00025 0.00038
Yb15 0.00038 0.00006 -0.00019
Yb16 -0.00078 -0.00032 -0.00077
Sm1 0.00002 0.00073 0.00047
Sm2 0.00539 0.00354 -0.00510
Sm3 0.00077 0.00060 0.00101
Sm4 -0.00144 0.00041 -0.00005
Sm5 0.00103 0.01265 0.00312
Sm6 0.00067 -0.00012 -0.00005
Sm7 -0.00079 -0.00020 -0.00004
Sm8 0.00102 0.00135 -0.00062

Yb11 moved by -0.00415 -0.01441 0.00001; energy -541683.673637
Eu1 -0.00113 -0.00045 -0.00363
Eu2 0.00004 0.00050 0.00013
Eu3 -0.00036 -0.00052 0.00072
Eu4 -0.00006 -0.00029 -0.00059
Eu5 0.00017 0.00017 0.00004
Eu6 -0.00002 -0.00108 0.00010
Eu7 -0.00012 0.00035 0.00022
Eu8 0.00002 0.00017 0.00066
Eu9 0.00002 -0.00045 0.00027
Eu10 0.00003 -0.00015 -0.00009
Eu11 -0.00020 -0.00036 0.00033
Eu12 0.00006 0.00022 0.00040
Eu13 0.00205 -0.00196 -0.00009
Eu14 -0.00086 -0.00031 -0.00288
Eu15 -0.00027 -0.00078 -0.00013
Eu16 0.00031 0.00002 0.00016
Eu17 -0.00074 0.00030 0.00018
Eu18 0.00007 0.00011 -0.00049
Eu19 0.00009 -0.00002 0.00011
Eu20 -0.00037 -0.00023 -0.00059
Eu21 0.00054 0.00105 0.00048
Eu22 -0.00018 -0.00009 0.00050
Eu23 0.00069 -0.00024 0.00012
Eu24 -0.00037 -0.00011 -0.00019
Eu25 -0.00026 -0.00050 0.00032
Eu26 -0.00013 -0.00015 0.00010
Eu27 -0.00044 0.00005 0.00000
Eu28 0.00010 0.00031 -0.00021
Eu29 0.00039 0.00017 0.00038
Eu30 0.00034 -0.00012 -0.00052
Yb1 -0.00389 -0.00273 0.00332
Yb2 -0.00005 0.00011 -0.00087
Yb3 -0.00014 0.00045 0.00007
Yb4 0.00012 -0.00035 -0.00051
Yb5 0.00029 -0.00012 -0.00023
Yb6 -0.00128 -0.01245 -0.00228
Yb7 -0.00063 -0.00051 0.00137
Yb8 -0.00057 -0.00038 0.00001
Yb9 0.00019 -0.00026 0.00062
Yb10 0.00177 -0.00190 -0.00071
Yb11 0.00890 0.03793 0.00036
Yb12 0.00012 0.00027 0.00023
Yb13 -0.00009 -0.00024 0.00014
Yb14 -0.00027 0.00033 0.00048
Yb15 0.00016 0.00012 -0.00034
Yb16 0.00085 -0.00015 0.00013
Sm1 -0.00017 0.00047 -0.00050
Sm2 -0.00554 -0.00414 0.00434
Sm3 0.00017 -0.00148 0.00009
Sm4 0.00245 0.00066 0.00056
Sm5 -0.00170 -0.01263 -0.00208
Sm6 0.00048 0.00060 0.00034
Sm7 0.00014 0.00020 -0.00027
Sm8 -0.00065 0.00048 -0.00026

Yb11 moved by 0.00110 0.00364 0.01451; energy -541683.673611
Eu1 0.00301 0.00137 0.01136
Eu2 -0.00007 0.00054 0.00024
Eu3 -0.00068 -0.00036 0.00031
Eu4 0.00021 -0.00017 -0.00065
Eu5 0.00041 0.00025 -0.00012
Eu6 0.00030 -0.00073 0.00062
Eu7 -0.00015 0.00012 0.00010
Eu8 0.00003 -0.00013 0.00072
Eu9 0.00046 -0.00060 0.00019
Eu10 -0.00047 0.00071 0.00130
Eu11 0.00010 0.00001 -0.00032
Eu12 -0.00040 -0.00056 -0.00040
Eu13 0.00095 -0.00125 -0.00003
Eu14 0.00402 0.00135 0.01246
Eu15 0.00001 0.00054 -0.00015
Eu16 0.00006 -0.00075 -0.00035
Eu17 -0.00060 -0.00030 0.00021
Eu18 0.00012 0.00010 -0.00040
Eu19 -0.00004 0.00051 0.00010
Eu20 -0.00010 0.00111 -0.00065
Eu21 0.00030 0.00047 0.00090
Eu22 -0.00015 -0.00008 0.00046
Eu23 0.00039 -0.00010 0.00020
Eu24 -0.00024 -0.00002 -0.00023
Eu25 -0.00027 -0.00002 0.00068
Eu26 -0.00037 -0.00018 -0.00015
Eu27 -0.00068 -0.00010 -0.00019
Eu28 0.00024 -0.00011 -0.00013
Eu29 0.00040 0.00028 0.00038
Eu30 0.00004 -0.00087 -0.00046
Yb1 -0.00241 -0.00102 0.00313
Yb2 -0.00027 0.00028 -0.00069
Yb3 -0.00030 0.00060 0.00003
Yb4 0.00063 -0.00025 -0.00012
Yb5 0.00035 -0.00002 -0.00005
Yb6 0.00045 0.00617 0.00211
Yb7 0.00130 -0.00092 0.00002
Yb8 -0.00024 -0.00026 -0.00008
Yb9 0.00022 0.00008 0.00079
Yb10 0.00096 -0.00041 -0.00031
Yb11 -0.00371 -0.00940 -0.03809
Yb12 -0.00001 0.00032 -0.00008
Yb13 -0.00029 -0.00027 0.00010
Yb14 -0.00049 0.00029 0.00050
Yb15 0.00021 0.00015 -0.00031
Yb16 -0.00064 -0.00042 0.00017
Sm1 0.00032 0.00070 0.00047
Sm2 -0.00403 -0.00267 0.00319
Sm3 0.00029 -0.00019 0.00128
Sm4 -0.00088 -0.00014 0.00050
Sm5 0.00034 0.00563 0.00200
Sm6 0.00105 -0.00004 0.00007
Sm7 0.00015 -0.00022 -0.00025
Sm8 0.00018 0.00087 -0.00049

Yb11 moved by -0.00110 -0.00364 -0.01451; energy -541683.673629
Eu1 -0.00410 -0.00194 -0.01371
Eu2 -0.00005 0.00040 0.00032
Eu3 -0.00007 -0.00057 0.00117
Eu4 -0.00024 -0.00036 0.00015
Eu5 0.00010 0.00040 0.00001
Eu6 0.00005 -0.00025 -0.00076
Eu7 -0.00037 0.00047 -0.00015
Eu8 -0.00005 0.00002 -0.00010
Eu9 0.00003 -0.00057 0.00031
Eu10 0.00026 -0.00039 -0.00097
Eu11 -0.00058 -0.00047 0.00082
Eu12 0.00016 0.00042 0.00054
Eu13 -0.00121 -0.00063 -0.00022
Eu14 -0.00402 -0.00171 -0.01318
Eu15 -0.00005 -0.00017 -0.00007
Eu16 0.00038 0.00001 0.00024
Eu17 -0.00066 0.00004 0.00024
Eu18 0.00007 0.00002 -0.00051
Eu19 0.00006 -0.00004 0.00007
Eu20 -0.00021 0.00009 -0.00060
Eu21 0.00026 0.00060 0.00029
Eu22 -0.00031 0.00002 0.00033
Eu23 0.00081 -0.00024 0.00013
Eu24 -0.00001 0.00030 -0.00038
Eu25 -0.00034 -0.00037 0.00047
Eu26 0.00024 -0.00033 0.00032
Eu27 -0.00024 -0.00013 -0.00041
Eu28 0.00013 0.00012 -0.00002
Eu29 0.00039 0.00043 0.00010
Eu30 -0.00005 -0.00067 -0.00053
Yb1 0.00339 0.00185 -0.00358
Yb2 0.00000 0.00014 -0.00101
Yb3 0.00000 0.00046 0.00013
Yb4 -0.00009 -0.00042 -0.00050
Yb5 -0.00003 -0.00025 -0.00016
Yb6 -0.00038 -0.00578 -0.00134
Yb7 -0.00101 0.00092 0.00149
Yb8 -0.00024 -0.00027 -0.00002
Yb9 0.00036 -0.00031 0.00069
Yb10 -0.00127 0.00012 -0.00167
Yb11 0.00313 0.00971 0.03828
Yb12 0.00034 0.00028 0.00041
Yb13 -0.00005 -0.00016 -0.00006
Yb14 0.00004 0.00029 0.00036
Yb15 0.00034 0.00002 -0.00022
Yb16 0.00067 -0.00007 -0.00080
Sm1 -0.00046 0.00049 -0.00049
Sm2 0.00396 0.00207 -0.00404
Sm3 0.00063 -0.00063 -0.00023
Sm4 0.00191 0.00123 0.00002
Sm5 -0.00105 -0.00597 -0.00107
Sm6 0.00010 0.00052 0.00021
Sm7 -0.00081 0.00021 -0.00005
Sm8 0.00019 0.00096 -0.00039

Yb12 moved by 0.01500 -0.00004 -0.00004; energy -541683.673666
Eu1 0.00050 0.00008 0.00225
Eu2 0.00004 0.00034 -0.00001
Eu3 0.00076 -0.00087 0.00020
Eu4 0.00089 -0.00044 -0.00028
Eu5 0.00025 0.00050 -0.00016
Eu6 -0.00001 -0.00065 -0.00026
Eu7 -0.00010 0.00146 0.00027
Eu8 -0.00048 0.00019 0.00022
Eu9 0.00020 -0.00052 0.00059
Eu10 0.00082 0.00043 0.00253
Eu11 0.00000 0.00058 0.00032
Eu12 0.00466 0.00249 -0.00429
Eu13 -0.00010 -0.00098 -0.00018
Eu14 0.00028 -0.00014 -0.00015
Eu15 -0.00023 0.00010 0.00000
Eu16 0.00060 -0.00082 0.00031
Eu17 -0.00075 -0.00017 0.00029
Eu18 0.00031 0.00061 -0.00058
Eu19 0.00017 0.00025 0.00027
Eu20 -0.00007 0.00088 -0.00087
Eu21 0.00037 0.00044 0.00064
Eu22 -0.00010 -0.00008 0.00044
Eu23 0.00026 -0.00001 -0.00018
Eu24 -0.00026 0.00002 -0.00018
Eu25 0.00044 -0.00014 0.00040
Eu26 0.00016 -0.00044 0.00006
Eu27 0.00195 0.00061 0.00045
Eu28 0.00014 0.00012 -0.00010
Eu29 0.00042 0.00065 0.00010
Eu30 0.00000 -0.00076 -0.00056
Yb1 0.00041 0.00046 0.00004
Yb2 0.00888 -0.00437 0.00040
Yb3 0.00805 -0.00342 0.00125
Yb4 0.00020 -0.00036 -0.00014
Yb5 0.00010 -0.00005 -0.00008
Yb6 0.00006 0.00019 0.00051
Yb7 -0.00026 0.00009 0.00061
Yb8 -0.00021 -0.00034 -0.00007
Yb9 -0.00005 -0.00032 0.00090
Yb10 -0.00017 -0.00011 -0.00111
Yb11 -0.00030 0.00019 -0.00010
Yb12 -0.03340 0.00091 -0.00031
Yb13 -0.00057 -0.00052 0.00017
Yb14 -0.00032 0.00032 0.00083
Yb15 0.00007 0.00031 -0.00023
Yb16 0.00006 -0.00028 -0.00051
Sm1 0.00509 0.00301 -0.00416
Sm2 -0.00009 -0.00028 -0.00044
Sm3 0.00037 -0.00050 0.00074
Sm4 0.00040 0.00063 0.00021
Sm5 -0.00038 0.00009 0.00070
Sm6 0.00101 -0.00009 -0.00052
Sm7 -0.00026 -0.00023 0.00003
Sm8 0.00024 0.00083 -0.00041

Yb12 moved by -0.01500 0.00004 0.00004; energy -541683.673665
Eu1 -0.00148 -0.00063 -0.00428
Eu2 -0.00016 0.00060 0.00058
Eu3 -0.00153 -0.00003 0.00130
Eu4 -0.00083 -0.00007 -0.00021
Eu5 0.00024 0.00016 0.00005
Eu6 0.00036 -0.00032 0.00013
Eu7 -0.00044 -0.00090 -0.00035
Eu8 0.00046 -0.00029 0.00041
Eu9 0.00028 -0.00066 -0.00007
Eu10 -0.00096 -0.00014 -0.00224
Eu11 -0.00048 -0.00100 0.00022
Eu12 -0.00482 -0.00257 0.00435
Eu13 -0.00011 -0.00093 -0.00006
Eu14 -0.00040 -0.00026 -0.00092
Eu15 0.00019 0.00028 -0.00020
Eu16 -0.00018 0.00009 -0.00047
Eu17 -0.00050 -0.00008 0.00016
Eu18 -0.00012 -0.00050 -0.00032
Eu19 -0.00013 0.00021 -0.00010
Eu20 -0.00025 0.00031 -0.00040
Eu21 0.00019 0.00063 0.00056
Eu22 -0.00036 0.00003 0.00036
Eu23 0.00094 -0.00033 0.00052
Eu24 0.00002 0.00026 -0.00043
Eu25 -0.00105 -0.00026 0.00077
Eu26 -0.00028 -0.00007 0.00011
Eu27 -0.00296 -0.00092 -0.00110
Eu28 0.00024 -0.00010 -0.00007
Eu29 0.00038 0.00006 0.00037
Eu30 -0.00001 -0.00079 -0.00043
Yb1 0.00052 0.00034 -0.00047
Yb2 -0.00940 0.00495 -0.00215
Yb3 -0.00808 0.00433 -0.00104
Yb4 0.00032 -0.00030 -0.00048
Yb5 0.00021 -0.00022 -0.00012
Yb6 0.00002 0.00025 0.00025
Yb7 0.00051 -0.00007 0.00094
Yb8 -0.00026 -0.00020 -0.00004
Yb9 0.00062 0.00008 0.00057
Yb10 -0.00018 -0.00016 -0.00087
Yb11 -0.00027 0.00011 0.00027
Yb12 0.03376 -0.00034 0.00060
Yb13 0.00024 0.00011 -0.00014
Yb14 -0.00010 0.00026 0.00001
Yb15 0.00048 -0.00014 -0.00030
Yb16 -0.00004 -0.00021 -0.00014
Sm1 -0.00532 -0.00188 0.00426
Sm2 0.00003 -0.00029 -0.00041
Sm3 0.00055 -0.00030 0.00031
Sm4 0.00064 0.00046 0.00031
Sm5 -0.00032 -0.00045 0.00024
Sm6 0.00013 0.00057 0.00081
Sm7 -0.00038 0.00024 -0.00033
Sm8 0.00012 0.00100 -0.00046

Yb12 moved by 0.00415 0.01441 -0.00001; energy -541683.673654
Eu1 0.00032 -0.00005 0.00125
Eu2 -0.00015 0.00053 0.00022
Eu3 -0.00057 0.00014 0.00121
Eu4 0.00043 0.00022 -0.00014
Eu5 0.00039 0.00091 -0.00019
Eu6 -0.00002 -0.00085 -0.00033
Eu7 0.00085 0.01029 0.00169
Eu8 -0.00010 -0.00084 0.00034
Eu9 0.00033 -0.00066 0.00036
Eu10 0.00035 0.00047 0.00178
Eu11 0.00075 0.00981 0.00281
Eu12 0.00383 0.00232 -0.00345
Eu13 -0.00004 -0.00091 -0.00016
Eu14 -0.00015 0.00039 -0.00072
Eu15 -0.00014 0.00014 0.00001
Eu16 -0.00030 0.00210 -0.00183
Eu17 -0.00078 -0.00027 -0.00008
Eu18 0.00051 0.00033 -0.00050
Eu19 -0.00004 0.00029 0.00007
Eu20 -0.00006 0.00091 -0.00088
Eu21 0.00038 0.00059 0.00048
Eu22 -0.00028 0.00015 0.00076
Eu23 0.00062 -0.00007 0.00010
Eu24 -0.00019 -0.00055 -0.00017
Eu25 -0.00030 0.00029 0.00071
Eu26 -0.00003 -0.00020 0.00024
Eu27 0.00108 0.00122 0.00038
Eu28 0.00026 -0.00005 0.00005
Eu29 0.00055 0.00040 0.00010
Eu30 0.00005 -0.00077 -0.00058
Yb1 0.00041 0.00043 -0.00011
Yb2 -0.00217 0.00201 -0.00124
Yb3 -0.00159 0.00205 -0.00008
Yb4 0.00023 -0.00046 -0.00029
Yb5 0.00028 0.00038 -0.00001
Yb6 0.00001 0.00023 0.00019
Yb7 0.00010 -0.00008 0.00083
Yb8 -0.00019 -0.00020 0.00000
Yb9 0.00006 -0.00007 0.00096
Yb10 -0.00019 0.00000 -0.00101
Yb11 -0.00028 0.00019 0.00005
Yb12 -0.00862 -0.03310 0.00013
Yb13 -0.00091 -0.00132 0.00019
Yb14 -0.00039 0.00023 0.00058
Yb15 0.00067 -0.00045 -0.00022
Yb16 -0.00003 -0.00023 -0.00032
Sm1 0.00422 0.00307 -0.00369
Sm2 -0.00002 -0.00041 -0.00044
Sm3 0.00045 -0.00014 0.00061
Sm4 0.00027 0.00066 0.00032
Sm5 -0.00025 -0.00023 0.00072
Sm6 0.00089 0.00000 -0.00022
Sm7 -0.00052 0.00004 -0.00010
Sm8 0.00007 0.00098 -0.00052

Yb12 moved by -0.00415 -0.01441 0.00001; energy -541683.673661
Eu1 -0.00132 -0.00050 -0.00330
Eu2 0.00003 0.00043 0.00034
Eu3 -0.00018 -0.00107 0.00028
Eu4 -0.00044 -0.00074 -0.00037
Eu5 0.00012 -0.00026 0.00008
Eu6 0.00036 -0.00014 0.00019
Eu7 -0.00134 -0.00940 -0.00168
Eu8 0.00008 0.00073 0.00029
Eu9 0.00016 -0.00050 0.00013
Eu10 -0.00051 -0.00018 -0.00149
Eu11 -0.00124 -0.01055 -0.00237
Eu12 -0.00401 -0.00244 0.00357
Eu13 -0.00016 -0.00100 -0.00007
Eu14 0.00001 -0.00078 -0.00034
Eu15 0.00010 0.00023 -0.00025
Eu16 0.00076 -0.00290 0.00176
Eu17 -0.00049 0.00000 0.00053
Eu18 -0.00033 -0.00023 -0.00040
Eu19 0.00008 0.00016 0.00008
Eu20 -0.00026 0.00029 -0.00037
Eu21 0.00017 0.00047 0.00072
Eu22 -0.00018 -0.00020 0.00005
Eu23 0.00057 -0.00027 0.00020
Eu24 -0.00006 0.00083 -0.00043
Eu25 -0.00031 -0.00065 0.00042
Eu26 -0.00008 -0.00032 -0.00006
Eu27 -0.00205 -0.00149 -0.00100
Eu28 0.00012 0.00005 -0.00021
Eu29 0.00024 0.00031 0.00038
Eu30 -0.00004 -0.00077 -0.00041
Yb1 0.00053 0.00038 -0.00032
Yb2 0.00192 -0.00161 -0.00045
Yb3 0.00128 -0.00098 0.00025
Yb4 0.00032 -0.00022 -0.00033
Yb5 0.00004 -0.00065 -0.00019
Yb6 0.00008 0.00023 0.00056
Yb7 0.00015 0.00011 0.00073
Yb8 -0.00029 -0.00033 -0.00011
Yb9 0.00052 -0.00017 0.00052
Yb10 -0.00016 -0.00027 -0.00097
Yb11 -0.00030 0.00011 0.00013
Yb12 0.00895 0.03371 0.00018
Yb13 0.00059 0.00091 -0.00017
Yb14 -0.00007 0.00035 0.00028
Yb15 -0.00011 0.00062 -0.00031
Yb16 0.00004 -0.00027 -0.00033
Sm1 -0.00443 -0.00189 0.00375
Sm2 -0.00003 -0.00017 -0.00040
Sm3 0.00046 -0.00067 0.00044
Sm4 0.00077 0.00045 0.00020
Sm5 -0.00045 -0.00014 0.00023
Sm6 0.00026 0.00048 0.00050
Sm7 -0.00013 -0.00003 -0.00021
Sm8 0.00030 0.00084 -0.00036

Yb12 moved by 0.00110 0.00364 0.01451; energy -541683.673641
Eu1 0.00304 0.00092 0.00922
Eu2 -0.00021 0.00066 0.00023
Eu3 -0.00098 0.00020 0.00232
Eu4 0.00006 -0.00034 0.00026
Eu5 0.00033 0.00052 -0.00022
Eu6 -0.00003 -0.00074 -0.00038
Eu7 0.00032 0.00471 0.00084
Eu8 -0.00001 -0.00030 0.00042
Eu9 0.00068 -0.00053 0.00028
Eu10 0.00243 0.00134 0.00925
Eu11 0.00016 0.00485 0.00141
Eu12 -0.00322 -0.00193 0.00312
Eu13 -0.00004 -0.00087 -0.00008
Eu14 0.00002 -0.00019 -0.00028
Eu15 0.00007 0.00021 -0.00022
Eu16 0.00065 -0.00135 0.00129
Eu17 -0.00058 -0.00037 0.00032
Eu18 -0.00010 0.00009 -0.00058
Eu19 0.00023 0.00013 0.00017
Eu20 -0.00018 0.00051 -0.00042
Eu21 0.00012 0.00063 0.00064
Eu22 -0.00035 0.00022 0.00044
Eu23 0.00019 -0.00010 -0.00029
Eu24 -0.00017 -0.00005 -0.00019
Eu25 -0.00027 0.00019 0.00118
Eu26 -0.00026 -0.00012 0.00015
Eu27 0.00056 0.00064 0.00049
Eu28 0.00008 0.00012 -0.00020
Eu29 0.00047 0.00038 -0.00003
Eu30 0.00010 -0.00086 -0.00048
Yb1 0.00079 0.00047 -0.00013
Yb2 0.00091 -0.00024 -0.00019
Yb3 0.00023 0.00056 0.00091
Yb4 0.00046 -0.00046 -0.00028
Yb5 0.00024 -0.00006 -0.00010
Yb6 0.00008 0.00011 0.00055
Yb7 -0.00020 0.00009 0.00056
Yb8 -0.00030 -0.00024 -0.00005
Yb9 0.00060 0.00002 0.00057
Yb10 -0.00025 -0.00015 -0.00114
Yb11 -0.00057 0.00017 -0.00015
Yb12 -0.00269 -0.00802 -0.03289
Yb13 -0.00027 -0.00059 -0.00007
Yb14 -0.00011 0.00028 0.00038
Yb15 0.00047 -0.00016 -0.00027
Yb16 -0.00014 -0.00028 -0.00018
Sm1 -0.00351 -0.00123 0.00311
Sm2 0.00006 -0.00023 -0.00030
Sm3 0.00047 -0.00035 0.00055
Sm4 0.00058 0.00072 -0.00008
Sm5 -0.00017 -0.00014 0.00035
Sm6 0.00025 0.00023 0.00052
Sm7 -0.00008 0.00012 -0.00020
Sm8 0.00008 0.00069 -0.00021

Yb12 moved by -0.00110 -0.00364 -0.01451; energy -541683.673680
Eu1 -0.00389 -0.00144 -0.01097
Eu2 0.00008 0.00029 0.00033
Eu3 0.00017 -0.00107 -0.00077
Eu4 -0.00008 -0.00020 -0.00078
Eu5 0.00017 0.00013 0.00010
Eu6 0.00039 -0.00025 0.00024
Eu7 -0.00084 -0.00409 -0.00090
Eu8 0.00001 0.00019 0.00021
Eu9 -0.00019 -0.00064 0.00022
Eu10 -0.00268 -0.00109 -0.00926
Eu11 -0.00065 -0.00536 -0.00087
Eu12 0.00303 0.00182 -0.00297
Eu13 -0.00016 -0.00104 -0.00016
Eu14 -0.00013 -0.00022 -0.00082
Eu15 -0.00010 0.00016 -0.00001
Eu16 -0.00022 0.00059 -0.00143
Eu17 -0.00068 0.00011 0.00012
Eu18 0.00027 0.00001 -0.00032
Eu19 -0.00019 0.00032 -0.00001
Eu20 -0.00014 0.00069 -0.00084
Eu21 0.00043 0.00044 0.00057
Eu22 -0.00010 -0.00028 0.00035
Eu23 0.00100 -0.00025 0.00061
Eu24 -0.00007 0.00034 -0.00041
Eu25 -0.00034 -0.00058 -0.00003
Eu26 0.00014 -0.00039 0.00004
Eu27 -0.00147 -0.00089 -0.00108
Eu28 0.00030 -0.00012 0.00004
Eu29 0.00032 0.00033 0.00050
Eu30 -0.00010 -0.00068 -0.00051
Yb1 0.00014 0.00032 -0.00030
Yb2 -0.00114 0.00064 -0.00150
Yb3 -0.00055 0.00052 -0.00074
Yb4 0.00008 -0.00022 -0.00034
Yb5 0.00007 -0.00021 -0.00010
Yb6 0.00000 0.00035 0.00020
Yb7 0.00044 -0.00006 0.00100
Yb8 -0.00017 -0.00029 -0.00006
Yb9 -0.00002 -0.00026 0.00091
Yb10 -0.00010 -0.00012 -0.00083
Yb11 -0.00001 0.00013 0.00032
Yb12 0.00300 0.00865 0.03319
Yb13 -0.00006 0.00017 0.00011
Yb14 -0.00034 0.00030 0.00048
Yb15 0.00008 0.00034 -0.00025
Yb16 0.00016 -0.00022 -0.00047
Sm1 0.00332 0.00238 -0.00312
Sm2 -0.00011 -0.00034 -0.00053
Sm3 0.00044 -0.00046 0.00050
Sm4 0.00047 0.00040 0.00058
Sm5 -0.00055 -0.00024 0.00061
Sm6 0.00089 0.00024 -0.00023
Sm7 -0.00056 -0.00010 -0.00010
Sm8 0.00028 0.00113 -0.00065

Yb13 moved by 0.01500 -0.00004 -0.00004; energy -541683.673654
Eu1 -0.00049 -0.00016 -0.00102
Eu2 0.00025 0.00064 0.00025
Eu3 -0.00051 -0.00049 0.00077
Eu4 -0.00011 -0.00021 -0.00031
Eu5 0.00689 -0.00348 0.00123
Eu6 0.00078 -0.00029 0.00004
Eu7 -0.00012 0.00091 -0.00008
Eu8 0.00017 0.00006 0.00045
Eu9 0.00028 -0.00068 0.00030
Eu10 -0.00017 0.00036 0.00002
Eu11 0.00593 0.00292 -0.00541
Eu12 -0.00008 -0.00010 0.00014
Eu13 -0.00004 -0.00085 -0.00009
Eu14 -0.00014 -0.00041 -0.00045
Eu15 0.00008 0.00018 -0.00006
Eu16 0.00193 0.00039 0.00055
Eu17 -0.00065 -0.00007 0.00033
Eu18 0.01134 -0.00586 0.00084
Eu19 -0.00018 0.00005 0.00038
Eu20 0.00141 0.00097 0.00279
Eu21 0.00008 0.00053 0.00045
Eu22 0.00425 0.00299 -0.00380
Eu23 0.00064 -0.00024 0.00003
Eu24 0.00060 0.00029 -0.00048
Eu25 -0.00041 -0.00030 0.00049
Eu26 -0.00058 -0.00007 -0.00051
Eu27 0.00014 -0.00061 -0.00004
Eu28 0.00025 -0.00015 -0.00044
Eu29 0.00055 0.00018 0.00010
Eu30 -0.00011 -0.00061 -0.00058
Yb1 0.00043 0.00043 -0.00019
Yb2 -0.00013 0.00038 -0.00076
Yb3 -0.00040 0.00088 -0.00014
Yb4 0.00037 -0.00056 -0.00014
Yb5 0.00159 0.00026 0.00201
Yb6 -0.00006 0.00023 0.00071
Yb7 0.00055 -0.00008 0.00076
Yb8 -0.00039 -0.00032 0.00012
Yb9 0.00050 -0.00001 0.00143
Yb10 -0.00013 -0.00007 -0.00104
Yb11 -0.00028 0.00007 -0.00002
Yb12 -0.00025 -0.00037 0.00025
Yb13 -0.03616 0.00050 0.00087
Yb14 -0.00033 0.00063 0.00048
Yb15 0.00045 -0.00055 -0.00037
Yb16 -0.00001 -0.00022 -0.00040
Sm1 0.00082 0.00203 0.00015
Sm2 -0.00003 -0.00006 -0.00035
Sm3 0.00067 -0.00039 0.00034
Sm4 0.00066 0.00019 0.00010
Sm5 -0.00034 -0.00029 0.00057
Sm6 0.00060 0.00016 0.00000
Sm7 -0.00017 0.00016 0.00041
Sm8 0.00013 0.00095 -0.00081

Yb13 moved by -0.01500 0.00004 0.00004; energy -541683.673638
Eu1 -0.00047 -0.00039 -0.00098
Eu2 -0.00037 0.00031 0.00031
Eu3 -0.00025 -0.00044 0.00073
Eu4 0.00007 -0.00031 -0.00020
Eu5 -0.00623 0.00403 -0.00130
Eu6 -0.00043 -0.00068 -0.00018
Eu7 -0.00039 -0.00028 0.00003
Eu8 -0.00020 -0.00016 0.00017
Eu9 0.00021 -0.00049 0.00019
Eu10 0.00000 -0.00007 0.00024
Eu11 -0.00635 -0.00333 0.00582
Eu12 -0.00016 -0.00003 0.00000
Eu13 -0.00016 -0.00106 -0.00016
Eu14 0.00000 0.00001 -0.00062
Eu15 -0.00012 0.00019 -0.00016
Eu16 -0.00141 -0.00109 -0.00064
Eu17 -0.00061 -0.00020 0.00012
Eu18 -0.01140 0.00614 -0.00177
Eu19 0.00025 0.00041 -0.00022
Eu20 -0.00175 0.00022 -0.00408
Eu21 0.00047 0.00053 0.00075
Eu22 -0.00475 -0.00310 0.00468
Eu23 0.00056 -0.00010 0.00028
Eu24 -0.00084 0.00000 -0.00014
Eu25 -0.00020 -0.00009 0.00066
Eu26 0.00048 -0.00047 0.00070
Eu27 -0.00103 0.00033 -0.00052
Eu28 0.00013 0.00016 0.00027
Eu29 0.00025 0.00053 0.00038
Eu30 0.00009 -0.00094 -0.00041
Yb1 0.00051 0.00038 -0.00025
Yb2 -0.00012 0.00003 -0.00094
Yb3 0.00011 0.00018 0.00031
Yb4 0.00018 -0.00012 -0.00048
Yb5 -0.00125 -0.00052 -0.00221
Yb6 0.00014 0.00022 0.00004
Yb7 -0.00029 0.00010 0.00081
Yb8 -0.00008 -0.00022 -0.00021
Yb9 0.00005 -0.00021 0.00007
Yb10 -0.00023 -0.00019 -0.00094
Yb11 -0.00029 0.00023 0.00019
Yb12 0.00056 0.00095 0.00007
Yb13 0.03586 -0.00097 -0.00082
Yb14 -0.00012 -0.00006 0.00039
Yb15 0.00001 0.00068 -0.00019
Yb16 0.00003 -0.00027 -0.00026
Sm1 -0.00098 -0.00087 -0.00018
Sm2 -0.00002 -0.00052 -0.00050
Sm3 0.00024 -0.00042 0.00070
Sm4 0.00039 0.00092 0.00042
Sm5 -0.00036 -0.00008 0.00038
Sm6 0.00057 0.00032 0.00028
Sm7 -0.00047 -0.00016 -0.00070
Sm8 0.00024 0.00088 -0.00008

Yb13 moved by 0.00415 0.01441 -0.00001; energy -541683.673671
Eu1 -0.00019 0.00032 -0.00090
Eu2 0.00006 0.00075 0.00026
Eu3 -0.00072 -0.00119 0.00065
Eu4 -0.00007 -0.00053 -0.00025
Eu5 -0.00152 0.00115 -0.00015
Eu6 0.00059 -0.00055 0.00038
Eu7 0.00063 0.01043 0.00162
Eu8 -0.00018 -0.00033 0.00041
Eu9 0.00022 -0.00070 -0.00003
Eu10 0.00008 0.00019 0.00008
Eu11 0.00459 0.00216 -0.00417
Eu12 -0.00022 0.00011 0.00025
Eu13 -0.00008 -0.00087 -0.00013
Eu14 -0.00029 -0.00027 -0.00036
Eu15 0.00008 0.00028 -0.00004
Eu16 0.00119 0.00068 0.00023
Eu17 -0.00064 -0.00028 0.00042
Eu18 -0.00246 0.00114 -0.00065
Eu19 0.00002 0.00006 0.00015
Eu20 0.00047 0.00085 0.00123
Eu21 0.00022 0.00055 0.00058
Eu22 0.00431 0.00268 -0.00341
Eu23 0.00054 -0.00014 0.00008
Eu24 0.00025 0.00071 -0.00030
Eu25 -0.00049 -0.00066 0.00034
Eu26 0.00000 -0.00020 0.00017
Eu27 -0.00061 0.00202 -0.00187
Eu28 0.00007 -0.00016 -0.00023
Eu29 0.00031 0.00038 0.00007
Eu30 0.00008 -0.00068 -0.00055
Yb1 0.00037 0.00040 -0.00013
Yb2 -0.00017 0.00111 -0.00095
Yb3 0.00021 0.00069 0.00004
Yb4 0.00021 -0.00033 -0.00042
Yb5 0.00098 0.00082 0.00190
Yb6 0.00000 0.00026 0.00059
Yb7 0.00028 0.00006 0.00088
Yb8 -0.00039 -0.00041 0.00010
Yb9 0.00072 0.00015 0.00014
Yb10 -0.00007 -0.00003 -0.00099
Yb11 -0.00035 0.00017 0.00000
Yb12 -0.00026 -0.00092 0.00009
Yb13 -0.00950 -0.03225 0.00151
Yb14 -0.00027 -0.00023 0.00018
Yb15 -0.00011 0.00061 -0.00035
Yb16 0.00010 -0.00024 -0.00034
Sm1 0.00122 0.01106 0.00289
Sm2 -0.00013 -0.00041 -0.00041
Sm3 0.00055 -0.00037 0.00033
Sm4 0.00048 0.00023 0.00034
Sm5 -0.00047 -0.00030 0.00036
Sm6 0.00038 0.00090 0.00066
Sm7 -0.00021 0.00011 0.00014
Sm8 0.00026 0.00089 -0.00054

Yb13 moved by -0.00415 -0.01441 0.00001; energy -541683.673661
Eu1 -0.00078 -0.00087 -0.00112
Eu2 -0.00018 0.00020 0.00031
Eu3 -0.00004 0.00028 0.00083
Eu4 0.00004 0.00000 -0.00027
Eu5 0.00202 -0.00048 0.00002
Eu6 -0.00024 -0.00045 -0.00050
Eu7 -0.00117 -0.01012 -0.00173
Eu8 0.00016 0.00022 0.00022
Eu9 0.00027 -0.00047 0.00054
Eu10 -0.00024 0.00009 0.00018
Eu11 -0.00502 -0.00263 0.00465
Eu12 0.00000 -0.00024 -0.00010
Eu13 -0.00012 -0.00104 -0.00011
Eu14 0.00015 -0.00012 -0.00069
Eu15 -0.00012 0.00010 -0.00019
Eu16 -0.00070 -0.00142 -0.00035
Eu17 -0.00062 0.00001 0.00004
Eu18 0.00268 -0.00107 -0.00026
Eu19 0.00001 0.00040 0.00000
Eu20 -0.00080 0.00034 -0.00254
Eu21 0.00034 0.00052 0.00062
Eu22 -0.00482 -0.00276 0.00426
Eu23 0.00065 -0.00020 0.00024
Eu24 -0.00050 -0.00042 -0.00030
Eu25 -0.00012 0.00028 0.00084
Eu26 -0.00011 -0.00030 0.00001
Eu27 -0.00033 -0.00222 0.00121
Eu28 0.00030 0.00017 0.00007
Eu29 0.00048 0.00032 0.00041
Eu30 -0.00008 -0.00086 -0.00043
Yb1 0.00057 0.00040 -0.00031
Yb2 -0.00009 -0.00069 -0.00074
Yb3 -0.00050 0.00038 0.00013
Yb4 0.00033 -0.00035 -0.00020
Yb5 -0.00065 -0.00108 -0.00209
Yb6 0.00008 0.00019 0.00016
Yb7 -0.00002 -0.00004 0.00069
Yb8 -0.00008 -0.00012 -0.00020
Yb9 -0.00015 -0.00039 0.00135
Yb10 -0.00029 -0.00024 -0.00098
Yb11 -0.00022 0.00013 0.00018
Yb12 0.00057 0.00149 0.00023
Yb13 0.00918 0.03181 -0.00147
Yb14 -0.00017 0.00080 0.00067
Yb15 0.00060 -0.00049 -0.00020
Yb16 -0.00008 -0.00026 -0.00030
Sm1 -0.00135 -0.00952 -0.00280
Sm2 0.00008 -0.00016 -0.00044
Sm3 0.00037 -0.00044 0.00072
Sm4 0.00056 0.00087 0.00017
Sm5 -0.00024 -0.00007 0.00059
Sm6 0.00078 -0.00043 -0.00036
Sm7 -0.00044 -0.00011 -0.00044
Sm8 0.00011 0.00094 -0.00034

Yb13 moved by 0.00110 0.00364 0.01451; energy -541683.673661
Eu1 -0.00035 -0.00007 -0.00109
Eu2 -0.00015 0.00050 0.00030
Eu3 -0.00048 -0.00056 0.00083
Eu4 -0.00012 -0.00031 -0.00018
Eu5 0.00101 -0.00010 0.00014
Eu6 0.00017 0.00009 0.00020
Eu7 0.00016 0.00488 0.00076
Eu8 0.00021 -0.00009 0.00034
Eu9 0.00032 -0.00087 0.00045
Eu10 -0.00012 0.00003 0.00032
Eu11 -0.00430 -0.00232 0.00358
Eu12 -0.00016 0.00013 0.00018
Eu13 -0.00001 -0.00092 -0.00018
Eu14 0.00012 -0.00009 -0.00064
Eu15 -0.00001 0.00024 -0.00006
Eu16 0.00066 -0.00014 0.00073
Eu17 -0.00033 0.00004 -0.00016
Eu18 0.00118 -0.00044 -0.00055
Eu19 0.00006 0.00013 -0.00010
Eu20 0.00348 0.00200 0.01066
Eu21 0.00009 0.00069 0.00031
Eu22 -0.00348 -0.00212 0.00335
Eu23 0.00055 -0.00012 0.00036
Eu24 0.00015 0.00016 0.00040
Eu25 -0.00047 -0.00062 0.00014
Eu26 -0.00075 -0.00005 -0.00038
Eu27 -0.00025 -0.00123 0.00097
Eu28 -0.00014 -0.00001 0.00008
Eu29 0.00028 0.00037 0.00015
Eu30 -0.00034 -0.00062 -0.00059
Yb1 0.00055 0.00032 -0.00022
Yb2 -0.00017 0.00050 -0.00094
Yb3 -0.00021 0.00052 0.00010
Yb4 0.00047 -0.00040 -0.00031
Yb5 0.00260 0.00117 0.00897
Yb6 0.00022 0.00026 0.00052
Yb7 0.00006 0.00012 0.00088
Yb8 -0.00013 -0.00023 -0.00014
Yb9 0.00121 -0.00046 0.00037
Yb10 -0.00016 -0.00008 -0.00098
Yb11 -0.00031 0.00004 0.00017
Yb12 0.00021 0.00013 0.00000
Yb13 -0.00192 -0.00705 -0.03208
Yb14 -0.00032 0.00027 0.00031
Yb15 -0.00010 -0.00011 0.00058
Yb16 -0.00011 -0.00011 -0.00037
Sm1 0.00000 0.00555 0.00194
Sm2 0.00007 -0.00027 -0.00093
Sm3 0.00021 -0.00040 0.00053
Sm4 0.00056 0.00013 0.00034
Sm5 -0.00035 -0.00037 0.00067
Sm6 0.00053 0.00073 0.00039
Sm7 0.00016 0.00015 0.00008
Sm8 0.00003 0.00090 -0.00034

Yb13 moved by -0.00110 -0.00364 -0.01451; energy -541683.673681
Eu1 -0.00061 -0.00048 -0.00093
Eu2 0.00003 0.00043 0.00027
Eu3 -0.00029 -0.00037 0.00066
Eu4 0.00011 -0.00022 -0.00033
Eu5 -0.00055 0.00078 -0.00025
Eu6 0.00019 -0.00107 -0.00032
Eu7 -0.00070 -0.00431 -0.00081
Eu8 -0.00021 -0.00002 0.00028
Eu9 0.00016 -0.00031 0.00005
Eu10 -0.00004 0.00025 -0.00005
Eu11 0.00383 0.00189 -0.00306
Eu12 -0.00007 -0.00026 -0.00003
Eu13 -0.00020 -0.00099 -0.00006
Eu14 -0.00026 -0.00030 -0.00042
Eu15 -0.00003 0.00014 -0.00016
Eu16 -0.00022 -0.00061 -0.00085
Eu17 -0.00092 -0.00030 0.00059
Eu18 -0.00094 0.00051 -0.00035
Eu19 -0.00001 0.00033 0.00026
Eu20 -0.00369 -0.00080 -0.01162
Eu21 0.00047 0.00038 0.00088
Eu22 0.00300 0.00204 -0.00257
Eu23 0.00064 -0.00022 -0.00004
Eu24 -0.00036 0.00011 -0.00105
Eu25 -0.00014 0.00025 0.00103
Eu26 0.00064 -0.00047 0.00056
Eu27 -0.00065 0.00099 -0.00156
Eu28 0.00051 0.00003 -0.00025
Eu29 0.00050 0.00034 0.00032
Eu30 0.00032 -0.00092 -0.00040
Yb1 0.00038 0.00048 -0.00021
Yb2 -0.00010 -0.00009 -0.00075
Yb3 -0.00009 0.00054 0.00007
Yb4 0.00008 -0.00026 -0.00031
Yb5 -0.00238 -0.00149 -0.00952
Yb6 -0.00015 0.00019 0.00024
Yb7 0.00019 -0.00011 0.00069
Yb8 -0.00034 -0.00032 0.00004
Yb9 -0.00066 0.00026 0.00117
Yb10 -0.00020 -0.00019 -0.00099
Yb11 -0.00025 0.00027 0.00000
Yb12 0.00011 0.00047 0.00031
Yb13 0.00155 0.00659 0.03209
Yb14 -0.00013 0.00032 0.00055
Yb15 0.00063 0.00027 -0.00111
Yb16 0.00013 -0.00039 -0.00029
Sm1 -0.00014 -0.00428 -0.00199
Sm2 -0.00012 -0.00031 0.00012
Sm3 0.00071 -0.00041 0.00052
Sm4 0.00048 0.00095 0.00016
Sm5 -0.00036 -0.00001 0.00028
Sm6 0.00062 -0.00024 -0.00010
Sm7 -0.00080 -0.00015 -0.00038
Sm8 0.00035 0.00093 -0.00052

Yb14 moved by 0.01500 -0.00004 -0.00004; energy -541683.673621
Eu1 -0.00064 -0.00026 -0.00073
Eu2 0.00005 0.00175 0.00048
Eu3 0.00135 0.00026 0.00109
Eu4 0.00963 -0.00513 0.00133
Eu5 0.00011 0.00053 0.00002
Eu6 0.00057 -0.00079 -0.00027
Eu7 -0.00029 0.00068 -0.00019
Eu8 0.00005 0.00028 0.00031
Eu9 0.00035 -0.00057 0.00001
Eu10 -0.00007 0.00016 -0.00003
Eu11 0.00013 -0.00043 0.00008
Eu12 -0.00046 -0.00018 -0.00014
Eu13 -0.00018 -0.00097 0.00021
Eu14 -0.00004 -0.00014 -0.00021
Eu15 -0.00007 0.00014 -0.00011
Eu16 0.00009 0.00012 -0.00031
Eu17 -0.00064 -0.00015 0.00022
Eu18 0.00040 0.00148 0.00010
Eu19 -0.00015 -0.00015 0.00016
Eu20 0.00001 0.00041 -0.00037
Eu21 0.00023 0.00071 0.00048
Eu22 -0.00018 0.00024 0.00039
Eu23 0.00066 -0.00018 0.00022
Eu24 0.00011 0.00000 -0.00011
Eu25 -0.00044 -0.00044 0.00078
Eu26 -0.00023 -0.00039 0.00001
Eu27 0.00029 -0.00013 -0.00070
Eu28 0.00023 0.00019 -0.00011
Eu29 0.00114 0.00050 0.00017
Eu30 -0.00006 -0.00095 -0.00054
Yb1 0.00048 0.00113 0.00055
Yb2 0.00561 0.00340 -0.00547
Yb3 -0.00113 -0.00039 -0.00073
Yb4 0.00212 0.00028 0.00284
Yb5 0.00009 -0.00016 -0.00008
Yb6 -0.00019 0.00013 0.00052
Yb7 0.00728 0.00360 -0.00486
Yb8 -0.00033 -0.00035 -0.00019
Yb9 0.00073 -0.00013 0.00065
Yb10 -0.00016 -0.00015 -0.00075
Yb11 -0.00015 0.00016 -0.00020
Yb12 0.00004 0.00017 0.00032
Yb13 -0.00027 -0.00023 -0.00007
Yb14 -0.04251 0.00081 -0.00109
Yb15 0.00011 -0.00017 -0.00025
Yb16 -0.00015 -0.00018 -0.00036
Sm1 0.01253 -0.00552 0.00218
Sm2 0.00015 -0.00035 -0.00053
Sm3 0.00051 -0.00042 0.00047
Sm4 0.00103 0.00033 0.00060
Sm5 -0.00026 -0.00020 0.00048
Sm6 0.00267 0.00042 0.00422
Sm7 -0.00044 0.00023 -0.00026
Sm8 0.00036 0.00089 -0.00035

Yb14 moved by -0.01500 0.00004 0.00004; energy -541683.673579
Eu1 -0.00030 -0.00029 -0.00129
Eu2 -0.00019 -0.00083 0.00008
Eu3 -0.00200 -0.00112 0.00044
Eu4 -0.00986 0.00474 -0.00189
Eu5 0.00040 0.00013 -0.00013
Eu6 -0.00021 -0.00018 0.00013
Eu7 -0.00024 -0.00007 0.00014
Eu8 -0.00005 -0.00038 0.00033
Eu9 0.00013 -0.00059 0.00050
Eu10 -0.00010 0.00013 0.00030
Eu11 -0.00062 -0.00004 0.00045
Eu12 0.00024 0.00005 0.00029
Eu13 -0.00003 -0.00093 -0.00045
Eu14 -0.00009 -0.00025 -0.00084
Eu15 0.00003 0.00023 -0.00011
Eu16 0.00034 -0.00088 0.00018
Eu17 -0.00061 -0.00011 0.00022
Eu18 -0.00020 -0.00133 -0.00100
Eu19 0.00020 0.00060 0.00000
Eu20 -0.00033 0.00079 -0.00091
Eu21 0.00033 0.00035 0.00072
Eu22 -0.00028 -0.00030 0.00040
Eu23 0.00053 -0.00016 0.00010
Eu24 -0.00035 0.00029 -0.00049
Eu25 -0.00018 0.00006 0.00038
Eu26 0.00012 -0.00012 0.00017
Eu27 -0.00119 -0.00013 0.00009
Eu28 0.00015 -0.00018 -0.00007
Eu29 -0.00035 0.00019 0.00033
Eu30 0.00005 -0.00060 -0.00045
Yb1 0.00044 -0.00032 -0.00098
Yb2 -0.00578 -0.00290 0.00365
Yb3 0.00076 0.00142 0.00088
Yb4 -0.00157 -0.00095 -0.00348
Yb5 0.00023 -0.00011 -0.00012
Yb6 0.00027 0.00032 0.00023
Yb7 -0.00715 -0.00367 0.00657
Yb8 -0.00014 -0.00018 0.00009
Yb9 -0.00016 -0.00011 0.00083
Yb10 -0.00020 -0.00011 -0.00123
Yb11 -0.00042 0.00014 0.00038
Yb12 0.00025 0.00043 0.00000
Yb13 -0.00006 -0.00020 0.00011
Yb14 0.04202 -0.00021 0.00189
Yb15 0.00045 0.00033 -0.00027
Yb16 0.00017 -0.00031 -0.00029
Sm1 -0.01238 0.00652 -0.00215
Sm2 -0.00020 -0.00022 -0.00031
Sm3 0.00040 -0.00039 0.00059
Sm4 0.00000 0.00077 -0.00011
Sm5 -0.00046 -0.00017 0.00047
Sm6 -0.00155 0.00007 -0.00393
Sm7 -0.00020 -0.00023 -0.00004
Sm8 0.00001 0.00093 -0.00053

Yb14 moved by 0.00415 0.01441 -0.00001; energy -541683.673647
Eu1 -0.00079 -0.00041 -0.00100
Eu2 0.00108 0.01273 0.00233
Eu3 0.00067 0.00031 0.00096
Eu4 -0.00220 0.00114 -0.00054
Eu5 0.00040 -0.00015 0.00001
Eu6 0.00006 -0.00033 -0.00020
Eu7 -0.00001 0.00053 -0.00006
Eu8 0.00009 0.00062 0.00029
Eu9 0.00021 -0.00039 0.00016
Eu10 -0.00012 0.00011 0.00011
Eu11 -0.00034 -0.00023 0.00037
Eu12 -0.00006 -0.00015 0.00008
Eu13 -0.00011 -0.00095 0.00006
Eu14 -0.00004 -0.00017 -0.00040
Eu15 -0.00008 0.00015 -0.00025
Eu16 0.00074 -0.00005 -0.00020
Eu17 -0.00062 0.00000 0.00027
Eu18 0.00182 0.01294 0.00242
Eu19 -0.00033 -0.00065 0.00020
Eu20 -0.00033 0.00074 -0.00077
Eu21 0.00029 0.00054 0.00063
Eu22 -0.00001 0.00075 0.00035
Eu23 0.00059 -0.00018 0.00042
Eu24 -0.00021 0.00016 -0.00031
Eu25 -0.00055 -0.00032 0.00073
Eu26 -0.00016 -0.00066 -0.00014
Eu27 -0.00015 0.00059 -0.00028
Eu28 0.00042 0.00036 -0.00010
Eu29 0.00094 0.00030 0.00091
Eu30 -0.00021 -0.00051 -0.00027
Yb1 0.00119 0.00090 -0.00057
Yb2 0.00464 0.00372 -0.00484
Yb3 -0.00144 0.00079 -0.00059
Yb4 0.00130 0.00059 0.00155
Yb5 0.00012 0.00011 0.00007
Yb6 -0.00019 0.00013 0.00054
Yb7 0.00573 0.00356 -0.00393
Yb8 -0.00046 -0.00072 -0.00035
Yb9 0.00044 -0.00010 0.00101
Yb10 -0.00005 -0.00011 -0.00093
Yb11 -0.00030 0.00013 0.00002
Yb12 0.00015 0.00020 0.00020
Yb13 0.00013 -0.00082 0.00010
Yb14 -0.01154 -0.03857 0.00063
Yb15 -0.00005 -0.00077 -0.00029
Yb16 -0.00004 -0.00030 -0.00021
Sm1 -0.00278 0.00247 -0.00089
Sm2 0.00009 -0.00036 -0.00035
Sm3 0.00028 -0.00039 0.00045
Sm4 0.00040 0.00057 0.00043
Sm5 -0.00023 -0.00013 0.00043
Sm6 0.00169 0.00123 0.00282
Sm7 -0.00011 0.00019 -0.00045
Sm8 0.00010 0.00075 -0.00075

Yb14 moved by -0.00415 -0.01441 0.00001; energy -541683.673579
Eu1 -0.00016 -0.00014 -0.00102
Eu2 -0.00117 -0.01146 -0.00169
Eu3 -0.00138 -0.00121 0.00054
Eu4 0.00220 -0.00169 0.00003
Eu5 0.00010 0.00080 -0.00013
Eu6 0.00030 -0.00064 0.00007
Eu7 -0.00053 0.00007 0.00000
Eu8 -0.00009 -0.00073 0.00034
Eu9 0.00027 -0.00078 0.00035
Eu10 -0.00004 0.00017 0.00015
Eu11 -0.00015 -0.00023 0.00015
Eu12 -0.00016 0.00001 0.00006
Eu13 -0.00009 -0.00095 -0.00031
Eu14 -0.00010 -0.00021 -0.00065
Eu15 0.00004 0.00022 0.00004
Eu16 -0.00030 -0.00070 0.00008
Eu17 -0.00064 -0.00027 0.00017
Eu18 -0.00167 -0.01318 -0.00343
Eu19 0.00039 0.00113 -0.00004
Eu20 0.00001 0.00046 -0.00050
Eu21 0.00026 0.00053 0.00057
Eu22 -0.00046 -0.00081 0.00043
Eu23 0.00060 -0.00017 -0.00010
Eu24 -0.00003 0.00013 -0.00030
Eu25 -0.00006 -0.00006 0.00043
Eu26 0.00005 0.00015 0.00034
Eu27 -0.00077 -0.00083 -0.00030
Eu28 -0.00004 -0.00034 -0.00008
Eu29 -0.00015 0.00043 -0.00045
Eu30 0.00020 -0.00104 -0.00071
Yb1 -0.00025 -0.00008 0.00015
Yb2 -0.00482 -0.00327 0.00307
Yb3 0.00111 0.00024 0.00075
Yb4 -0.00075 -0.00126 -0.00216
Yb5 0.00019 -0.00038 -0.00027
Yb6 0.00028 0.00031 0.00021
Yb7 -0.00555 -0.00355 0.00557
Yb8 -0.00002 0.00017 0.00023
Yb9 0.00015 -0.00019 0.00051
Yb10 -0.00030 -0.00015 -0.00105
Yb11 -0.00027 0.00017 0.00016
Yb12 0.00015 0.00040 0.00011
Yb13 -0.00047 0.00041 -0.00006
Yb14 0.01108 0.03914 0.00022
Yb15 0.00059 0.00094 -0.00023
Yb16 0.00006 -0.00020 -0.00045
Sm1 0.00262 -0.00125 0.00085
Sm2 -0.00014 -0.00021 -0.00049
Sm3 0.00063 -0.00042 0.00061
Sm4 0.00064 0.00053 0.00009
Sm5 -0.00048 -0.00025 0.00051
Sm6 -0.00056 -0.00076 -0.00256
Sm7 -0.00053 -0.00019 0.00015
Sm8 0.00026 0.00108 -0.00013

Yb14 moved by 0.00110 0.00364 0.01451; energy -541683.673656
Eu1 -0.00055 -0.00037 -0.00107
Eu2 0.00023 0.00578 0.00113
Eu3 0.00041 -0.00002 0.00128
Eu4 0.00134 -0.00073 -0.00002
Eu5 0.00027 0.00030 -0.00021
Eu6 -0.00004 -0.00040 -0.00017
Eu7 -0.00021 0.00035 -0.00003
Eu8 0.00002 0.00025 0.00026
Eu9 -0.00007 -0.00044 -0.00001
Eu10 -0.00034 0.00020 0.00030
Eu11 -0.00024 -0.00024 0.00029
Eu12 -0.00028 0.00003 -0.00013
Eu13 0.00010 -0.00094 -0.00062
Eu14 0.00033 -0.00012 -0.00033
Eu15 0.00000 0.00000 0.00000
Eu16 0.00016 -0.00025 -0.00014
Eu17 -0.00070 -0.00016 0.00019
Eu18 0.00101 0.00643 0.00080
Eu19 -0.00002 0.00004 0.00014
Eu20 -0.00013 0.00062 -0.00065
Eu21 0.00027 0.00060 0.00044
Eu22 -0.00015 0.00004 0.00030
Eu23 0.00068 -0.00004 -0.00044
Eu24 0.00001 0.00014 -0.00023
Eu25 -0.00026 -0.00031 0.00050
Eu26 -0.00012 -0.00062 -0.00004
Eu27 -0.00077 0.00039 0.00051
Eu28 0.00022 -0.00002 0.00015
Eu29 0.00026 0.00117 0.00044
Eu30 -0.00009 -0.00053 -0.00034
Yb1 0.00146 -0.00034 -0.00104
Yb2 -0.00319 -0.00153 0.00298
Yb3 -0.00113 0.00029 0.00069
Yb4 0.00327 0.00081 0.00985
Yb5 0.00021 0.00005 -0.00008
Yb6 0.00017 0.00032 0.00028
Yb7 -0.00374 -0.00205 0.00486
Yb8 -0.00035 -0.00050 -0.00052
Yb9 0.00020 0.00010 0.00112
Yb10 0.00029 0.00001 -0.00078
Yb11 -0.00051 0.00016 0.00015
Yb12 0.00056 0.00031 0.00008
Yb13 -0.00004 -0.00063 -0.00002
Yb14 -0.00476 -0.00888 -0.03575
Yb15 0.00023 -0.00024 -0.00024
Yb16 -0.00017 -0.00017 0.00007
Sm1 0.00071 -0.00014 0.00081
Sm2 -0.00021 -0.00019 -0.00019
Sm3 0.00040 -0.00064 0.00077
Sm4 0.00079 0.00044 0.00074
Sm5 -0.00034 -0.00014 0.00063
Sm6 0.00468 0.00125 0.01303
Sm7 -0.00045 -0.00009 -0.00010
Sm8 0.00062 0.00053 0.00021

Yb14 moved by -0.00110 -0.00364 -0.01451; energy -541683.673614
Eu1 -0.00042 -0.00017 -0.00095
Eu2 -0.00034 -0.00480 -0.00059
Eu3 -0.00116 -0.00090 0.00021
Eu4 -0.00133 0.00018 -0.00049
Eu5 0.00023 0.00035 0.00010
Eu6 0.00040 -0.00058 0.00004
Eu7 -0.00031 0.00025 -0.00003
Eu8 -0.00003 -0.00037 0.00036
Eu9 0.00055 -0.00073 0.00050
Eu10 0.00018 0.00008 -0.00004
Eu11 -0.00026 -0.00023 0.00024
Eu12 0.00007 -0.00017 0.00029
Eu13 -0.00029 -0.00096 0.00036
Eu14 -0.00046 -0.00027 -0.00074
Eu15 -0.00004 0.00037 -0.00022
Eu16 0.00027 -0.00050 0.00002
Eu17 -0.00056 -0.00010 0.00025
Eu18 -0.00083 -0.00636 -0.00170
Eu19 0.00005 0.00041 0.00003
Eu20 -0.00020 0.00058 -0.00062
Eu21 0.00028 0.00046 0.00076
Eu22 -0.00031 -0.00010 0.00050
Eu23 0.00051 -0.00031 0.00077
Eu24 -0.00025 0.00016 -0.00037
Eu25 -0.00035 -0.00006 0.00066
Eu26 0.00001 0.00011 0.00022
Eu27 -0.00010 -0.00069 -0.00116
Eu28 0.00016 0.00003 -0.00032
Eu29 0.00052 -0.00046 0.00003
Eu30 0.00009 -0.00101 -0.00065
Yb1 -0.00056 0.00117 0.00066
Yb2 0.00296 0.00198 -0.00470
Yb3 0.00083 0.00077 -0.00054
Yb4 -0.00286 -0.00152 -0.01082
Yb5 0.00011 -0.00032 -0.00012
Yb6 -0.00009 0.00013 0.00048
Yb7 0.00395 0.00204 -0.00328
Yb8 -0.00013 -0.00005 0.00039
Yb9 0.00038 -0.00037 0.00037
Yb10 -0.00064 -0.00027 -0.00120
Yb11 -0.00007 0.00014 0.00002
Yb12 -0.00024 0.00029 0.00023
Yb13 -0.00029 0.00021 0.00005
Yb14 0.00428 0.00950 0.03661
Yb15 0.00033 0.00042 -0.00029
Yb16 0.00018 -0.00032 -0.00071
Sm1 -0.00090 0.00135 -0.00085
Sm2 0.00016 -0.00038 -0.00066
Sm3 0.00051 -0.00018 0.00029
Sm4 0.00023 0.00068 -0.00023
Sm5 -0.00037 -0.00023 0.00032
Sm6 -0.00339 -0.00075 -0.01235
Sm7 -0.00019 0.00009 -0.00020
Sm8 -0.00025 0.00130 -0.00108

Yb15 moved by 0.01500 -0.00004 -0.00004; energy -541683.673640
Eu1 -0.00039 -0.00034 -0.00083
Eu2 0.00435 0.00311 -0.00372
Eu3 0.00050 -0.00026 0.00056
Eu4 0.00007 -0.00006 -0.00035
Eu5 0.00027 0.00041 -0.00002
Eu6 0.00000 -0.00058 -0.00014
Eu7 0.00911 -0.00461 0.00196
Eu8 0.00881 -0.00460 0.00255
Eu9 0.00023 -0.00038 0.00018
Eu10 -0.00009 0.00007 0.00016
Eu11 -0.00022 0.00001 0.00025
Eu12 0.00016 -0.00039 -0.00003
Eu13 -0.00011 -0.00098 -0.00003
Eu14 0.00002 -0.00022 -0.00039
Eu15 0.00004 0.00020 0.00011
Eu16 0.00026 -0.00054 -0.00026
Eu17 -0.00061 -0.00013 0.00015
Eu18 0.00056 0.00069 -0.00028
Eu19 0.00040 0.00019 -0.00011
Eu20 -0.00015 0.00068 -0.00030
Eu21 0.00037 0.00051 0.00032
Eu22 0.00075 0.00010 0.00280
Eu23 0.00052 -0.00042 -0.00003
Eu24 -0.00065 0.00032 0.00020
Eu25 0.00066 -0.00052 -0.00019
Eu26 0.00063 -0.00043 0.00018
Eu27 -0.00081 -0.00052 -0.00029
Eu28 0.00015 -0.00001 -0.00034
Eu29 0.00211 0.00091 0.00071
Eu30 0.00005 -0.00075 -0.00078
Yb1 0.00024 0.00022 0.00002
Yb2 0.00074 0.00117 -0.00058
Yb3 -0.00030 0.00057 0.00015
Yb4 0.00023 -0.00017 -0.00023
Yb5 0.00587 0.00294 -0.00470
Yb6 0.00018 0.00018 0.00037
Yb7 0.00011 0.00002 0.00080
Yb8 -0.00026 -0.00024 0.00006
Yb9 0.00018 -0.00007 0.00076
Yb10 -0.00016 -0.00011 -0.00091
Yb11 -0.00029 0.00026 -0.00001
Yb12 -0.00005 0.00077 0.00025
Yb13 0.00010 -0.00063 -0.00025
Yb14 -0.00040 0.00001 0.00046
Yb15 -0.03514 0.00182 -0.00195
Yb16 0.00001 -0.00030 -0.00031
Sm1 -0.00016 0.00093 0.00004
Sm2 -0.00017 -0.00057 -0.00039
Sm3 0.00029 -0.00021 0.00029
Sm4 0.00049 0.00055 0.00005
Sm5 -0.00041 -0.00033 0.00058
Sm6 0.00060 0.00029 0.00009
Sm7 0.00118 0.00051 0.00340
Sm8 0.00016 0.00081 -0.00020

Yb15 moved by -0.01500 0.00004 0.00004; energy -541683.673662
Eu1 -0.00057 -0.00020 -0.00120
Eu2 -0.00452 -0.00221 0.00436
Eu3 -0.00126 -0.00065 0.00092
Eu4 -0.00009 -0.00048 -0.00016
Eu5 0.00024 0.00025 -0.00010
Eu6 0.00035 -0.00040 0.00000
Eu7 -0.00943 0.00507 -0.00196
Eu8 -0.00903 0.00464 -0.00195
Eu9 0.00025 -0.00079 0.00033
Eu10 -0.00008 0.00021 0.00011
Eu11 -0.00028 -0.00048 0.00027
Eu12 -0.00037 0.00026 0.00018
Eu13 -0.00010 -0.00093 -0.00021
Eu14 -0.00015 -0.00017 -0.00067
Eu15 -0.00008 0.00017 -0.00032
Eu16 0.00016 -0.00022 0.00013
Eu17 -0.00064 -0.00013 0.00030
Eu18 -0.00040 -0.00061 -0.00064
Eu19 -0.00038 0.00028 0.00028
Eu20 -0.00017 0.00052 -0.00097
Eu21 0.00018 0.00056 0.00088
Eu22 -0.00123 -0.00017 -0.00202
Eu23 0.00067 0.00008 0.00035
Eu24 0.00038 -0.00003 -0.00080
Eu25 -0.00126 0.00013 0.00133
Eu26 -0.00074 -0.00010 0.00001
Eu27 -0.00010 0.00027 -0.00031
Eu28 0.00023 0.00004 0.00018
Eu29 -0.00142 -0.00025 -0.00027
Eu30 -0.00007 -0.00080 -0.00021
Yb1 0.00070 0.00059 -0.00046
Yb2 -0.00100 -0.00072 -0.00111
Yb3 0.00001 0.00048 0.00002
Yb4 0.00031 -0.00050 -0.00039
Yb5 -0.00545 -0.00313 0.00437
Yb6 -0.00010 0.00026 0.00037
Yb7 0.00015 0.00000 0.00076
Yb8 -0.00022 -0.00030 -0.00016
Yb9 0.00039 -0.00017 0.00071
Yb10 -0.00019 -0.00017 -0.00108
Yb11 -0.00028 0.00004 0.00019
Yb12 0.00036 -0.00016 0.00006
Yb13 -0.00034 0.00024 0.00032
Yb14 -0.00005 0.00057 0.00040
Yb15 0.03569 -0.00164 0.00145
Yb16 0.00001 -0.00020 -0.00034
Sm1 0.00001 0.00027 -0.00006
Sm2 0.00011 -0.00001 -0.00046
Sm3 0.00064 -0.00061 0.00077
Sm4 0.00056 0.00055 0.00046
Sm5 -0.00030 -0.00004 0.00037
Sm6 0.00055 0.00019 0.00020
Sm7 -0.00180 -0.00050 -0.00371
Sm8 0.00020 0.00102 -0.00066

Yb15 moved by 0.00415 0.01441 -0.00001; energy -541683.673673
Eu1 -0.00062 -0.00018 -0.00099
Eu2 0.00355 0.00328 -0.00319
Eu3 0.00023 -0.00066 0.00161
Eu4 0.00020 -0.00023 -0.00037
Eu5 0.00028 0.00015 0.00004
Eu6 0.00023 -0.00050 -0.00003
Eu7 -0.00236 0.00156 -0.00035
Eu8 -0.00201 0.00089 -0.00012
Eu9 0.00045 -0.00031 0.00011
Eu10 -0.00014 0.00043 0.00027
Eu11 0.00008 -0.00006 0.00024
Eu12 -0.00028 0.00007 0.00014
Eu13 -0.00019 -0.00109 -0.00025
Eu14 -0.00014 -0.00011 -0.00055
Eu15 0.00000 0.00027 -0.00012
Eu16 0.00020 -0.00037 -0.00010
Eu17 -0.00054 -0.00004 0.00031
Eu18 0.00132 0.01001 0.00215
Eu19 0.00006 0.00070 0.00010
Eu20 -0.00010 0.00061 -0.00045
Eu21 0.00038 0.00053 0.00041
Eu22 0.00033 0.00031 0.00166
Eu23 0.00039 -0.00098 -0.00039
Eu24 -0.00034 0.00003 -0.00024
Eu25 -0.00041 0.00072 0.00113
Eu26 -0.00015 0.00074 -0.00052
Eu27 -0.00079 -0.00119 -0.00023
Eu28 0.00010 0.00017 0.00001
Eu29 0.00119 0.00142 0.00082
Eu30 -0.00004 -0.00081 -0.00062
Yb1 0.00016 0.00026 -0.00003
Yb2 0.00111 0.00983 0.00060
Yb3 0.00005 0.00003 0.00014
Yb4 0.00041 0.00031 -0.00027
Yb5 0.00460 0.00288 -0.00390
Yb6 0.00011 0.00024 0.00033
Yb7 0.00002 0.00025 0.00100
Yb8 -0.00022 -0.00034 0.00010
Yb9 0.00010 -0.00036 0.00055
Yb10 -0.00026 -0.00027 -0.00116
Yb11 -0.00020 0.00013 0.00014
Yb12 0.00031 -0.00016 0.00006
Yb13 -0.00067 0.00040 -0.00038
Yb14 -0.00051 -0.00056 0.00032
Yb15 -0.00794 -0.03135 -0.00046
Yb16 -0.00004 -0.00024 -0.00041
Sm1 0.00012 0.00145 0.00005
Sm2 -0.00028 -0.00048 -0.00029
Sm3 0.00044 -0.00025 0.00054
Sm4 0.00058 0.00066 0.00018
Sm5 -0.00038 -0.00017 0.00062
Sm6 0.00076 0.00039 0.00007
Sm7 0.00086 0.00108 0.00192
Sm8 0.00006 0.00078 -0.00033

Yb15 moved by -0.00415 -0.01441 0.00001; energy -541683.673672
Eu1 -0.00035 -0.00036 -0.00103
Eu2 -0.00372 -0.00236 0.00380
Eu3 -0.00099 -0.00028 -0.00011
Eu4 -0.00022 -0.00029 -0.00015
Eu5 0.00022 0.00051 -0.00016
Eu6 0.00012 -0.00048 -0.00010
Eu7 0.00182 -0.00095 0.00028
Eu8 0.00203 -0.00102 0.00077
Eu9 0.00004 -0.00085 0.00039
Eu10 -0.00003 -0.00015 -0.00001
Eu11 -0.00058 -0.00040 0.00029
Eu12 0.00006 -0.00019 0.00001
Eu13 -0.00002 -0.00082 0.00001
Eu14 0.00000 -0.00029 -0.00051
Eu15 -0.00005 0.00010 -0.00010
Eu16 0.00023 -0.00039 -0.00003
Eu17 -0.00072 -0.00022 0.00014
Eu18 -0.00112 -0.00964 -0.00296
Eu19 -0.00003 -0.00024 0.00004
Eu20 -0.00021 0.00059 -0.00081
Eu21 0.00018 0.00053 0.00079
Eu22 -0.00081 -0.00037 -0.00089
Eu23 0.00081 0.00065 0.00072
Eu24 0.00010 0.00026 -0.00037
Eu25 -0.00019 -0.00110 0.00002
Eu26 0.00002 -0.00120 0.00066
Eu27 -0.00014 0.00092 -0.00035
Eu28 0.00028 -0.00017 -0.00016
Eu29 -0.00046 -0.00074 -0.00036
Eu30 0.00002 -0.00073 -0.00035
Yb1 0.00078 0.00054 -0.00041
Yb2 -0.00141 -0.00977 -0.00235
Yb3 -0.00033 0.00102 0.00003
Yb4 0.00013 -0.00098 -0.00035
Yb5 -0.00420 -0.00313 0.00362
Yb6 -0.00003 0.00020 0.00042
Yb7 0.00024 -0.00022 0.00057
Yb8 -0.00026 -0.00020 -0.00020
Yb9 0.00047 0.00011 0.00092
Yb10 -0.00009 0.00000 -0.00082
Yb11 -0.00037 0.00017 0.00004
Yb12 0.00000 0.00077 0.00025
Yb13 0.00039 -0.00079 0.00043
Yb14 0.00006 0.00116 0.00053
Yb15 0.00851 0.03158 -0.00007
Yb16 0.00005 -0.00026 -0.00024
Sm1 -0.00027 -0.00024 -0.00007
Sm2 0.00023 -0.00010 -0.00055
Sm3 0.00048 -0.00056 0.00052
Sm4 0.00047 0.00044 0.00034
Sm5 -0.00032 -0.00021 0.00033
Sm6 0.00039 0.00009 0.00023
Sm7 -0.00148 -0.00109 -0.00219
Sm8 0.00031 0.00104 -0.00054

Yb15 moved by 0.00110 0.00364 0.01451; energy -541683.673644
Eu1 -0.00033 -0.00019 -0.00105
Eu2 -0.00291 -0.00140 0.00317
Eu3 -0.00038 0.00007 0.00087
Eu4 0.00002 -0.00034 -0.00032
Eu5 0.00042 0.00042 -0.00014
Eu6 0.00007 -0.00046 -0.00026
Eu7 0.00108 -0.00040 0.00013
Eu8 0.00070 -0.00022 0.00036
Eu9 0.00030 -0.00055 0.00048
Eu10 -0.00011 0.00040 0.00025
Eu11 -0.00018 -0.00025 0.00023
Eu12 -0.00024 -0.00001 0.00009
Eu13 -0.00005 -0.00127 0.00023
Eu14 -0.00008 -0.00016 -0.00053
Eu15 0.00032 0.00048 -0.00001
Eu16 0.00004 -0.00038 -0.00015
Eu17 -0.00068 0.00006 0.00045
Eu18 0.00060 0.00467 0.00092
Eu19 0.00024 0.00029 0.00045
Eu20 0.00028 0.00065 -0.00051
Eu21 0.00018 0.00060 0.00069
Eu22 0.00268 0.00099 0.00981
Eu23 0.00033 -0.00082 -0.00039
Eu24 0.00014 0.00014 -0.00031
Eu25 -0.00108 0.00067 0.00221
Eu26 -0.00002 -0.00062 0.00079
Eu27 -0.00043 -0.00023 -0.00035
Eu28 0.00003 0.00011 -0.00029
Eu29 0.00097 0.00076 0.00104
Eu30 -0.00022 -0.00087 -0.00042
Yb1 0.00059 0.00051 -0.00031
Yb2 0.00038 0.00399 0.00051
Yb3 0.00001 0.00034 0.00006
Yb4 0.00031 -0.00009 -0.00030
Yb5 -0.00292 -0.00175 0.00348
Yb6 0.00001 0.00023 0.00041
Yb7 0.00005 0.00013 0.00089
Yb8 -0.00019 -0.00020 -0.00023
Yb9 0.00004 -0.00029 0.00063
Yb10 -0.00012 -0.00033 -0.00086
Yb11 -0.00033 0.00024 0.00003
Yb12 0.00023 0.00022 0.00011
Yb13 -0.00037 -0.00011 0.00079
Yb14 -0.00029 0.00004 0.00044
Yb15 -0.00365 -0.00758 -0.03553
Yb16 0.00002 -0.00042 -0.00031
Sm1 0.00008 0.00081 -0.00005
Sm2 0.00009 -0.00020 -0.00063
Sm3 0.00051 -0.00040 0.00066
Sm4 0.00052 0.00054 0.00021
Sm5 -0.00046 -0.00018 0.00059
Sm6 0.00064 0.00022 0.00006
Sm7 0.00287 0.00103 0.01186
Sm8 0.00038 0.00099 -0.00010

Yb15 moved by -0.00110 -0.00364 -0.01451; energy -541683.673644
Eu1 -0.00064 -0.00036 -0.00097
Eu2 0.00277 0.00234 -0.00259
Eu3 -0.00037 -0.00099 0.00062
Eu4 -0.00004 -0.00019 -0.00020
Eu5 0.00008 0.00024 0.00003
Eu6 0.00027 -0.00052 0.00012
Eu7 -0.00165 0.00101 -0.00019
Eu8 -0.00067 0.00010 0.00030
Eu9 0.00019 -0.00062 0.00002
Eu10 -0.00006 -0.00012 0.00001
Eu11 -0.00032 -0.00022 0.00030
Eu12 0.00001 -0.00012 0.00006
Eu13 -0.00015 -0.00064 -0.00047
Eu14 -0.00005 -0.00023 -0.00053
Eu15 -0.00036 -0.00012 -0.00022
Eu16 0.00038 -0.00039 0.00002
Eu17 -0.00058 -0.00033 0.00000
Eu18 -0.00041 -0.00451 -0.00183
Eu19 -0.00024 0.00018 -0.00026
Eu20 -0.00059 0.00055 -0.00076
Eu21 0.00037 0.00047 0.00051
Eu22 -0.00306 -0.00103 -0.00876
Eu23 0.00087 0.00050 0.00072
Eu24 -0.00038 0.00015 -0.00029
Eu25 0.00053 -0.00110 -0.00113
Eu26 -0.00009 0.00013 -0.00063
Eu27 -0.00047 -0.00001 -0.00025
Eu28 0.00036 -0.00010 0.00014
Eu29 -0.00019 -0.00006 -0.00056
Eu30 0.00022 -0.00067 -0.00056
Yb1 0.00035 0.00029 -0.00013
Yb2 -0.00064 -0.00360 -0.00219
Yb3 -0.00030 0.00072 0.00011
Yb4 0.00024 -0.00058 -0.00032
Yb5 0.00329 0.00151 -0.00370
Yb6 0.00007 0.00021 0.00034
Yb7 0.00020 -0.00010 0.00068
Yb8 -0.00028 -0.00033 0.00012
Yb9 0.00053 0.00004 0.00084
Yb10 -0.00023 0.00006 -0.00112
Yb11 -0.00024 0.00006 0.00014
Yb12 0.00009 0.00038 0.00020
Yb13 0.00006 -0.00031 -0.00074
Yb14 -0.00017 0.00054 0.00042
Yb15 0.00420 0.00774 0.03510
Yb16 -0.00001 -0.00009 -0.00034
Sm1 -0.00023 0.00038 0.00003
Sm2 -0.00015 -0.00037 -0.00023
Sm3 0.00043 -0.00042 0.00039
Sm4 0.00053 0.00057 0.00031
Sm5 -0.00024 -0.00019 0.00036
Sm6 0.00051 0.00025 0.00023
Sm7 -0.00365 -0.00105 -0.01255
Sm8 -0.00003 0.00083 -0.00075

Yb16 moved by 0.01500 -0.00004 -0.00004; energy -541683.673642
Eu1 -0.00043 -0.00015 -0.00078
Eu2 -0.00014 0.00046 0.00040
Eu3 -0.00014 -0.00045 0.00042
Eu4 0.00010 -0.00024 -0.00036
Eu5 0.00025 0.00019 0.00010
Eu6 -0.00015 -0.00048 -0.00043
Eu7 -0.00040 0.00025 0.00001
Eu8 -0.00005 0.00015 0.00015
Eu9 0.00885 -0.00489 0.00131
Eu10 -0.00024 0.00004 0.00026
Eu11 -0.00039 -0.00033 0.00058
Eu12 0.00076 -0.00007 -0.00022
Eu13 -0.00003 -0.00028 0.00020
Eu14 0.00575 0.00332 -0.00523
Eu15 0.00005 0.00171 0.00023
Eu16 0.00009 -0.00043 -0.00011
Eu17 -0.00094 0.00056 0.00003
Eu18 0.00006 0.00001 -0.00036
Eu19 0.00002 0.00037 0.00016
Eu20 0.00003 0.00034 -0.00029
Eu21 0.00027 0.00026 0.00037
Eu22 -0.00020 -0.00016 0.00057
Eu23 0.00212 0.00018 0.00018
Eu24 -0.00003 0.00008 -0.00040
Eu25 0.00012 -0.00041 0.00046
Eu26 0.00054 -0.00052 0.00020
Eu27 -0.00065 0.00003 -0.00066
Eu28 0.00007 -0.00030 -0.00014
Eu29 0.00001 0.00021 0.00008
Eu30 0.00041 -0.00078 -0.00027
Yb1 0.00232 0.00090 0.00345
Yb2 -0.00014 0.00022 -0.00060
Yb3 -0.00021 0.00050 0.00026
Yb4 0.00175 -0.00003 0.00213
Yb5 0.00019 -0.00032 0.00005
Yb6 0.00005 0.00053 0.00047
Yb7 -0.00002 -0.00006 0.00074
Yb8 0.00611 0.00271 -0.00526
Yb9 0.00025 -0.00024 0.00072
Yb10 0.00000 -0.00018 -0.00072
Yb11 -0.00096 -0.00053 -0.00039
Yb12 0.00021 0.00025 0.00001
Yb13 -0.00019 -0.00011 -0.00013
Yb14 -0.00039 0.00029 0.00026
Yb15 0.00028 0.00004 -0.00024
Yb16 -0.03696 -0.00061 -0.00033
Sm1 0.00010 0.00055 -0.00019
Sm2 0.00003 0.00013 -0.00074
Sm3 0.00063 -0.00074 0.00065
Sm4 0.00103 0.00035 0.00020
Sm5 0.01028 -0.00494 0.00232
Sm6 0.00060 0.00116 0.00140
Sm7 -0.00038 0.00023 -0.00011
Sm8 -0.00021 0.00113 -0.00053

Yb16 moved by -0.01500 0.00004 0.00004; energy -541683.673637
Eu1 -0.00055 -0.00039 -0.00124
Eu2 0.00002 0.00050 0.00017
Eu3 -0.00061 -0.00047 0.00107
Eu4 -0.00012 -0.00029 -0.00016
Eu5 0.00027 0.00046 -0.00022
Eu6 0.00051 -0.00051 0.00031
Eu7 -0.00013 0.00034 -0.00007
Eu8 0.00002 -0.00026 0.00048
Eu9 -0.00816 0.00358 -0.00077
Eu10 0.00011 0.00024 -0.00001
Eu11 -0.00010 -0.00013 -0.00006
Eu12 -0.00100 -0.00005 0.00038
Eu13 -0.00015 -0.00158 -0.00042
Eu14 -0.00596 -0.00378 0.00428
Eu15 -0.00010 -0.00138 -0.00047
Eu16 0.00034 -0.00034 -0.00001
Eu17 -0.00031 -0.00082 0.00041
Eu18 0.00014 0.00010 -0.00055
Eu19 0.00000 0.00007 0.00000
Eu20 -0.00034 0.00087 -0.00097
Eu21 0.00028 0.00080 0.00083
Eu22 -0.00027 0.00009 0.00023
Eu23 -0.00085 -0.00048 0.00017
Eu24 -0.00021 0.00020 -0.00021
Eu25 -0.00073 0.00003 0.00070
Eu26 -0.00066 0.00003 -0.00004
Eu27 -0.00027 -0.00027 0.00006
Eu28 0.00030 0.00030 -0.00001
Eu29 0.00078 0.00050 0.00040
Eu30 -0.00040 -0.00077 -0.00070
Yb1 -0.00135 -0.00009 -0.00388
Yb2 -0.00013 0.00020 -0.00109
Yb3 -0.00009 0.00055 -0.00008
Yb4 -0.00121 -0.00064 -0.00274
Yb5 0.00013 0.00005 -0.00025
Yb6 0.00003 -0.00008 0.00029
Yb7 0.00028 0.00008 0.00082
Yb8 -0.00647 -0.00316 0.00501
Yb9 0.00032 0.00000 0.00076
Yb10 -0.00038 -0.00008 -0.00126
Yb11 0.00030 0.00080 0.00054
Yb12 0.00011 0.00035 0.00030
Yb13 -0.00014 -0.00032 0.00017
Yb14 -0.00007 0.00029 0.00060
Yb15 0.00027 0.00013 -0.00029
Yb16 0.03698 0.00006 -0.00029
Sm1 -0.00024 0.00066 0.00017
Sm2 -0.00009 -0.00069 -0.00011
Sm3 0.00029 -0.00006 0.00040
Sm4 0.00002 0.00076 0.00033
Sm5 -0.01126 0.00473 -0.00143
Sm6 0.00058 -0.00070 -0.00113
Sm7 -0.00025 -0.00023 -0.00020
Sm8 0.00058 0.00070 -0.00034

Yb16 moved by 0.00415 0.01441 -0.00001; energy -541683.673636
Eu1 -0.00026 -0.00036 -0.00086
Eu2 -0.00016 0.00035 0.00044
Eu3 -0.00041 -0.00061 0.00067
Eu4 0.00001 -0.00012 -0.00025
Eu5 0.00015 0.00022 -0.00037
Eu6 0.00018 -0.00042 -0.00011
Eu7 -0.00022 0.00034 -0.00004
Eu8 0.00018 0.00006 0.00023
Eu9 -0.00190 0.00067 -0.00009
Eu10 -0.00009 0.00002 0.00023
Eu11 -0.00044 -0.00036 0.00038
Eu12 -0.00007 0.00050 0.00010
Eu13 0.00118 0.00950 0.00236
Eu14 0.00492 0.00277 -0.00493
Eu15 0.00125 0.01245 0.00224
Eu16 0.00019 -0.00028 -0.00003
Eu17 -0.00013 0.00002 0.00006
Eu18 0.00003 -0.00007 -0.00062
Eu19 0.00009 0.00041 0.00025
Eu20 -0.00028 0.00065 -0.00069
Eu21 0.00057 0.00006 0.00075
Eu22 -0.00031 -0.00010 0.00047
Eu23 0.00138 0.00068 0.00016
Eu24 -0.00010 0.00041 -0.00025
Eu25 -0.00035 -0.00009 0.00063
Eu26 -0.00006 0.00094 -0.00033
Eu27 -0.00040 -0.00022 -0.00030
Eu28 -0.00010 -0.00095 -0.00008
Eu29 0.00009 -0.00014 0.00003
Eu30 0.00016 0.00029 -0.00096
Yb1 0.00152 0.00108 0.00267
Yb2 -0.00004 0.00025 -0.00074
Yb3 -0.00022 0.00046 0.00027
Yb4 0.00094 0.00065 0.00112
Yb5 0.00004 -0.00017 -0.00014
Yb6 0.00024 0.00089 0.00044
Yb7 -0.00002 -0.00030 0.00057
Yb8 0.00454 0.00255 -0.00389
Yb9 0.00030 0.00029 0.00089
Yb10 -0.00021 -0.00035 -0.00100
Yb11 -0.00105 0.00003 -0.00020
Yb12 0.00014 0.00032 0.00008
Yb13 -0.00015 -0.00018 0.00011
Yb14 -0.00021 0.00022 0.00047
Yb15 0.00023 0.00010 -0.00042
Yb16 -0.01065 -0.03598 0.00125
Sm1 -0.00005 0.00065 0.00013
Sm2 0.00038 0.00012 -0.00065
Sm3 0.00015 -0.00177 0.00053
Sm4 0.00023 0.00071 0.00015
Sm5 -0.00235 0.00183 0.00031
Sm6 0.00160 0.00050 -0.00073
Sm7 -0.00041 0.00083 -0.00013
Sm8 0.00005 0.00056 -0.00031

Yb16 moved by -0.00415 -0.01441 0.00001; energy -541683.673638
Eu1 -0.00070 -0.00019 -0.00116
Eu2 0.00005 0.00059 0.00013
Eu3 -0.00035 -0.00031 0.00082
Eu4 -0.00002 -0.00042 -0.00026
Eu5 0.00034 0.00043 0.00026
Eu6 0.00017 -0.00055 -0.00003
Eu7 -0.00031 0.00026 -0.00002
Eu8 -0.00019 -0.00017 0.00040
Eu9 0.00237 -0.00182 0.00059
Eu10 -0.00007 0.00027 0.00003
Eu11 -0.00006 -0.00011 0.00014
Eu12 -0.00015 -0.00064 0.00003
Eu13 -0.00139 -0.01169 -0.00268
Eu14 -0.00512 -0.00317 0.00395
Eu15 -0.00127 -0.01176 -0.00237
Eu16 0.00024 -0.00047 -0.00010
Eu17 -0.00112 -0.00028 0.00038
Eu18 0.00015 0.00018 -0.00027
Eu19 -0.00004 0.00006 -0.00008
Eu20 -0.00003 0.00055 -0.00057
Eu21 0.00001 0.00099 0.00045
Eu22 -0.00015 0.00004 0.00032
Eu23 -0.00015 -0.00100 0.00017
Eu24 -0.00014 -0.00011 -0.00036
Eu25 -0.00026 -0.00029 0.00053
Eu26 -0.00005 -0.00149 0.00054
Eu27 -0.00050 -0.00002 -0.00029
Eu28 0.00046 0.00095 -0.00008
Eu29 0.00070 0.00084 0.00043
Eu30 -0.00019 -0.00179 -0.00006
Yb1 -0.00056 -0.00026 -0.00307
Yb2 -0.00023 0.00017 -0.00095
Yb3 -0.00007 0.00060 -0.00010
Yb4 -0.00040 -0.00133 -0.00175
Yb5 0.00028 -0.00010 -0.00007
Yb6 -0.00016 -0.00044 0.00032
Yb7 0.00028 0.00032 0.00101
Yb8 -0.00494 -0.00308 0.00373
Yb9 0.00027 -0.00053 0.00058
Yb10 -0.00014 0.00009 -0.00098
Yb11 0.00043 0.00024 0.00036
Yb12 0.00018 0.00028 0.00023
Yb13 -0.00018 -0.00025 -0.00008
Yb14 -0.00024 0.00036 0.00039
Yb15 0.00032 0.00007 -0.00010
Yb16 0.01064 0.03548 -0.00193
Sm1 -0.00009 0.00055 -0.00015
Sm2 -0.00044 -0.00069 -0.00020
Sm3 0.00078 0.00097 0.00051
Sm4 0.00081 0.00039 0.00036
Sm5 0.00167 -0.00223 0.00065
Sm6 -0.00045 -0.00004 0.00101
Sm7 -0.00023 -0.00082 -0.00017
Sm8 0.00030 0.00127 -0.00056

Yb16 moved by 0.00110 0.00364 0.01451; energy -541683.673643
Eu1 -0.00016 -0.00020 -0.00101
Eu2 0.00015 0.00057 -0.00033
Eu3 -0.00078 -0.00055 0.00110
Eu4 -0.00012 -0.00002 -0.00025
Eu5 0.00034 0.00006 -0.00002
Eu6 -0.00019 -0.00035 -0.00038
Eu7 -0.00019 0.00039 0.00000
Eu8 0.00006 -0.00020 0.00048
Eu9 0.00077 -0.00089 0.00035
Eu10 0.00032 0.00009 0.00012
Eu11 -0.00015 -0.00023 0.00009
Eu12 -0.00060 0.00036 0.00089
Eu13 0.00064 0.00388 0.00104
Eu14 -0.00369 -0.00261 0.00287
Eu15 0.00050 0.00583 0.00101
Eu16 0.00019 -0.00025 0.00005
Eu17 -0.00066 -0.00004 0.00025
Eu18 0.00018 -0.00013 -0.00017
Eu19 0.00010 -0.00001 0.00005
Eu20 -0.00005 0.00049 -0.00065
Eu21 0.00036 0.00040 0.00053
Eu22 -0.00020 0.00002 0.00032
Eu23 0.00080 0.00027 0.00091
Eu24 -0.00020 0.00038 -0.00017
Eu25 -0.00034 -0.00020 0.00054
Eu26 0.00000 -0.00047 0.00100
Eu27 -0.00085 -0.00008 -0.00078
Eu28 0.00023 -0.00029 -0.00005
Eu29 0.00020 0.00008 -0.00019
Eu30 0.00012 -0.00097 0.00056
Yb1 0.00425 0.00197 0.01326
Yb2 0.00016 0.00026 -0.00062
Yb3 0.00003 0.00056 -0.00056
Yb4 0.00257 0.00071 0.00813
Yb5 0.00030 -0.00024 -0.00007
Yb6 0.00012 0.00041 0.00030
Yb7 0.00007 -0.00019 0.00039
Yb8 -0.00371 -0.00186 0.00398
Yb9 0.00043 0.00034 0.00085
Yb10 -0.00011 -0.00024 -0.00109
Yb11 -0.00095 -0.00020 0.00061
Yb12 -0.00003 0.00036 0.00029
Yb13 -0.00023 -0.00021 0.00001
Yb14 -0.00026 0.00040 0.00079
Yb15 0.00028 0.00001 -0.00027
Yb16 -0.00288 -0.00767 -0.03478
Sm1 -0.00034 0.00068 0.00019
Sm2 -0.00010 -0.00014 -0.00040
Sm3 0.00033 -0.00072 0.00057
Sm4 0.00017 0.00069 0.00019
Sm5 0.00070 -0.00001 0.00169
Sm6 0.00259 -0.00146 -0.00108
Sm7 -0.00028 0.00038 -0.00021
Sm8 0.00015 0.00074 -0.00047

Yb16 moved by -0.00110 -0.00364 -0.01451; energy -541683.673660
Eu1 -0.00080 -0.00035 -0.00101
Eu2 -0.00027 0.00037 0.00092
Eu3 0.00002 -0.00037 0.00038
Eu4 0.00012 -0.00052 -0.00026
Eu5 0.00015 0.00060 -0.00009
Eu6 0.00056 -0.00062 0.00026
Eu7 -0.00035 0.00021 -0.00006
Eu8 -0.00007 0.00009 0.00015
Eu9 -0.00032 -0.00026 0.00017
Eu10 -0.00048 0.00019 0.00015
Eu11 -0.00035 -0.00024 0.00043
Eu12 0.00033 -0.00046 -0.00069
Eu13 -0.00085 -0.00583 -0.00127
Eu14 0.00353 0.00220 -0.00392
Eu15 -0.00053 -0.00543 -0.00124
Eu16 0.00024 -0.00050 -0.00018
Eu17 -0.00059 -0.00022 0.00019
Eu18 0.00000 0.00025 -0.00074
Eu19 -0.00006 0.00047 0.00012
Eu20 -0.00026 0.00071 -0.00061
Eu21 0.00019 0.00067 0.00067
Eu22 -0.00026 -0.00008 0.00047
Eu23 0.00038 -0.00061 -0.00058
Eu24 -0.00005 -0.00009 -0.00044
Eu25 -0.00027 -0.00018 0.00063
Eu26 -0.00011 -0.00005 -0.00082
Eu27 -0.00007 -0.00016 0.00017
Eu28 0.00015 0.00031 -0.00012
Eu29 0.00059 0.00062 0.00065
Eu30 -0.00013 -0.00057 -0.00156
Yb1 -0.00345 -0.00122 -0.01412
Yb2 -0.00043 0.00016 -0.00108
Yb3 -0.00031 0.00051 0.00071
Yb4 -0.00193 -0.00135 -0.00845
Yb5 0.00002 -0.00003 -0.00014
Yb6 -0.00004 0.00004 0.00045
Yb7 0.00019 0.00021 0.00119
Yb8 0.00329 0.00136 -0.00411
Yb9 0.00014 -0.00058 0.00062
Yb10 -0.00024 -0.00003 -0.00089
Yb11 0.00036 0.00050 -0.00045
Yb12 0.00034 0.00024 0.00003
Yb13 -0.00010 -0.00023 0.00003
Yb14 -0.00020 0.00017 0.00006
Yb15 0.00028 0.00016 -0.00026
Yb16 0.00293 0.00717 0.03426
Sm1 0.00019 0.00052 -0.00021
Sm2 0.00004 -0.00044 -0.00045
Sm3 0.00059 -0.00009 0.00048
Sm4 0.00087 0.00041 0.00033
Sm5 -0.00137 -0.00039 -0.00074
Sm6 -0.00144 0.00192 0.00132
Sm7 -0.00035 -0.00037 -0.00009
Sm8 0.00022 0.00108 -0.00040

Sm1 moved by 0.01500 -0.00004 -0.00004; energy -541683.673625
Eu1 0.00078 0.00011 -0.00102
Eu2 -0.00046 0.00083 0.00036
Eu3 -0.00060 0.00164 0.00154
Eu4 -0.00010 0.00042 -0.00050
Eu5 -0.00054 0.00076 -0.00026
Eu6 -0.00006 -0.00037 -0.00009
Eu7 -0.00033 -0.00002 -0.00005
Eu8 0.00037 -0.00030 0.00009
Eu9 0.00023 -0.00066 -0.00011
Eu10 0.00000 0.00004 0.00018
Eu11 0.00007 0.00020 0.00099
Eu12 -0.00025 -0.00029 0.00020
Eu13 0.00020 -0.00110 -0.00073
Eu14 -0.00017 -0.00032 -0.00086
Eu15 -0.00002 0.00024 -0.00022
Eu16 0.01115 -0.00595 0.00137
Eu17 -0.00059 0.00009 -0.00006
Eu18 0.00188 0.00027 -0.00032
Eu19 0.00032 0.00099 0.00015
Eu20 0.00081 0.00025 -0.00042
Eu21 0.00010 0.00040 0.00095
Eu22 -0.00078 -0.00057 0.00079
Eu23 0.00053 -0.00032 0.00034
Eu24 -0.00012 0.00010 -0.00020
Eu25 -0.00028 -0.00004 0.00041
Eu26 -0.00010 -0.00006 0.00046
Eu27 0.00024 -0.00007 0.00315
Eu28 0.00012 -0.00027 0.00002
Eu29 0.00040 0.00002 0.00056
Eu30 0.00014 -0.00114 -0.00011
Yb1 0.00136 0.00019 -0.00049
Yb2 0.00106 0.00057 -0.00136
Yb3 -0.00008 0.00039 0.00025
Yb4 -0.00019 -0.00027 -0.00084
Yb5 -0.00009 -0.00004 0.00000
Yb6 -0.00020 0.00001 0.00013
Yb7 -0.00080 -0.00008 0.00117
Yb8 -0.00029 -0.00061 -0.00004
Yb9 0.00772 0.00421 -0.00544
Yb10 -0.00047 -0.00031 -0.00129
Yb11 -0.00033 0.00026 0.00047
Yb12 0.00541 0.00333 -0.00458
Yb13 0.00074 0.00084 -0.00024
Yb14 0.01209 -0.00601 0.00190
Yb15 0.00018 0.00032 -0.00016
Yb16 0.00018 -0.00028 -0.00061
Sm1 -0.04146 0.00107 0.00043
Sm2 0.00016 -0.00031 -0.00101
Sm3 0.00074 -0.00039 0.00028
Sm4 0.00025 0.00078 0.00428
Sm5 -0.00023 -0.00024 0.00048
Sm6 0.00160 0.00068 0.00070
Sm7 -0.00011 -0.00008 -0.00031
Sm8 -0.00011 0.00098 -0.00045

Sm1 moved by -0.01500 0.00004 0.00004; energy -541683.673586
Eu1 -0.00167 -0.00062 -0.00096
Eu2 0.00034 0.00011 0.00020
Eu3 -0.00019 -0.00263 -0.00006
Eu4 0.00007 -0.00095 -0.00002
Eu5 0.00104 -0.00010 0.00014
Eu6 0.00041 -0.00061 -0.00005
Eu7 -0.00018 0.00060 0.00000
Eu8 -0.00037 0.00018 0.00054
Eu9 0.00025 -0.00050 0.00061
Eu10 -0.00017 0.00025 0.00009
Eu11 -0.00055 -0.00067 -0.00046
Eu12 0.00002 0.00017 -0.00004
Eu13 -0.00040 -0.00081 0.00049
Eu14 0.00005 -0.00007 -0.00020
Eu15 -0.00002 0.00012 -0.00002
Eu16 -0.01048 0.00506 -0.00148
Eu17 -0.00068 -0.00035 0.00051
Eu18 -0.00181 -0.00021 -0.00064
Eu19 -0.00029 -0.00054 0.00001
Eu20 -0.00114 0.00100 -0.00088
Eu21 0.00045 0.00066 0.00025
Eu22 0.00033 0.00052 0.00000
Eu23 0.00067 -0.00002 -0.00002
Eu24 -0.00013 0.00019 -0.00040
Eu25 -0.00033 -0.00035 0.00074
Eu26 -0.00001 -0.00046 -0.00028
Eu27 -0.00113 -0.00016 -0.00369
Eu28 0.00026 0.00027 -0.00018
Eu29 0.00039 0.00068 -0.00006
Eu30 -0.00014 -0.00042 -0.00087
Yb1 -0.00042 0.00061 0.00005
Yb2 -0.00132 -0.00017 -0.00032
Yb3 -0.00024 0.00067 -0.00007
Yb4 0.00075 -0.00041 0.00023
Yb5 0.00041 -0.00023 -0.00021
Yb6 0.00026 0.00045 0.00060
Yb7 0.00110 0.00011 0.00039
Yb8 -0.00018 0.00008 -0.00005
Yb9 -0.00725 -0.00454 0.00706
Yb10 0.00012 0.00005 -0.00069
Yb11 -0.00024 0.00005 -0.00029
Yb12 -0.00499 -0.00267 0.00478
Yb13 -0.00106 -0.00123 0.00030
Yb14 -0.01283 0.00678 -0.00109
Yb15 0.00037 -0.00014 -0.00038
Yb16 -0.00016 -0.00022 -0.00004
Sm1 0.04137 0.00010 -0.00044
Sm2 -0.00020 -0.00026 0.00016
Sm3 0.00018 -0.00041 0.00079
Sm4 0.00075 0.00031 -0.00375
Sm5 -0.00047 -0.00013 0.00046
Sm6 -0.00043 -0.00020 -0.00041
Sm7 -0.00053 0.00008 0.00000
Sm8 0.00050 0.00085 -0.00045

Sm1 moved by 0.00415 0.01441 -0.00001; energy -541683.673657
Eu1 0.00023 0.00101 -0.00076
Eu2 0.00003 -0.00040 0.00010
Eu3 0.00124 0.01459 0.00373
Eu4 0.00065 0.00015 -0.00016
Eu5 0.00087 -0.00073 0.00010
Eu6 0.00043 0.00021 0.00007
Eu7 -0.00069 -0.00051 -0.00028
Eu8 -0.00021 0.00009 0.00038
Eu9 0.00004 -0.00045 0.00038
Eu10 -0.00003 0.00008 0.00013
Eu11 0.00044 0.00059 -0.00027
Eu12 -0.00034 -0.00007 0.00005
Eu13 -0.00011 -0.00103 -0.00013
Eu14 -0.00014 -0.00045 -0.00072
Eu15 -0.00007 0.00014 0.00006
Eu16 -0.00247 -0.00007 -0.00013
Eu17 -0.00058 0.00005 0.00013
Eu18 0.00105 0.00125 -0.00034
Eu19 0.00052 0.00031 -0.00003
Eu20 0.00002 0.00242 -0.00140
Eu21 0.00022 0.00045 0.00057
Eu22 -0.00110 -0.00172 0.00083
Eu23 0.00058 -0.00045 -0.00028
Eu24 -0.00033 0.00041 -0.00016
Eu25 0.00007 -0.00004 0.00048
Eu26 0.00020 -0.00023 0.00013
Eu27 -0.00014 -0.00065 0.00218
Eu28 -0.00007 -0.00005 -0.00011
Eu29 0.00013 0.00053 0.00013
Eu30 -0.00024 -0.00077 -0.00058
Yb1 0.00027 0.00065 -0.00030
Yb2 0.00006 0.00024 0.00027
Yb3 -0.00022 0.00032 -0.00001
Yb4 0.00043 -0.00034 -0.00012
Yb5 -0.00003 -0.00031 -0.00021
Yb6 -0.00018 0.00006 0.00044
Yb7 -0.00014 -0.00021 0.00085
Yb8 -0.00019 0.00035 0.00016
Yb9 0.00662 0.00401 -0.00498
Yb10 -0.00030 -0.00055 -0.00135
Yb11 -0.00009 0.00025 0.00027
Yb12 0.00397 0.00294 -0.00359
Yb13 0.00150 0.00980 0.00218
Yb14 -0.00254 0.00203 -0.00034
Yb15 0.00057 0.00090 -0.00023
Yb16 0.00000 -0.00019 -0.00034
Sm1 -0.01115 -0.03689 0.00034
Sm2 0.00009 0.00026 -0.00036
Sm3 0.00078 -0.00018 0.00035
Sm4 0.00061 -0.00029 0.00214
Sm5 -0.00032 0.00001 0.00024
Sm6 0.00036 0.00156 0.00053
Sm7 -0.00033 0.00003 0.00012
Sm8 0.00011 0.00081 -0.00031

Sm1 moved by -0.00415 -0.01441 0.00001; energy -541683.673588
Eu1 -0.00114 -0.00154 -0.00123
Eu2 -0.00014 0.00133 0.00046
Eu3 -0.00197 -0.01517 -0.00216
Eu4 -0.00066 -0.00067 -0.00036
Eu5 -0.00038 0.00141 -0.00020
Eu6 -0.00007 -0.00120 -0.00018
Eu7 0.00014 0.00112 0.00021
Eu8 0.00021 -0.00021 0.00024
Eu9 0.00044 -0.00072 0.00013
Eu10 -0.00012 0.00020 0.00012
Eu11 -0.00095 -0.00105 0.00080
Eu12 0.00012 -0.00006 0.00009
Eu13 -0.00009 -0.00088 -0.00011
Eu14 0.00000 0.00005 -0.00035
Eu15 0.00003 0.00023 -0.00028
Eu16 0.00286 -0.00070 0.00000
Eu17 -0.00067 -0.00032 0.00033
Eu18 -0.00091 -0.00116 -0.00060
Eu19 -0.00048 0.00015 0.00020
Eu20 -0.00031 -0.00125 0.00017
Eu21 0.00034 0.00062 0.00063
Eu22 0.00065 0.00168 -0.00005
Eu23 0.00061 0.00012 0.00060
Eu24 0.00008 -0.00012 -0.00045
Eu25 -0.00069 -0.00034 0.00068
Eu26 -0.00032 -0.00029 0.00004
Eu27 -0.00076 0.00039 -0.00273
Eu28 0.00045 0.00007 -0.00006
Eu29 0.00066 0.00018 0.00036
Eu30 0.00022 -0.00078 -0.00040
Yb1 0.00067 0.00016 -0.00014
Yb2 -0.00032 0.00024 -0.00201
Yb3 -0.00008 0.00075 0.00018
Yb4 0.00012 -0.00034 -0.00050
Yb5 0.00036 0.00004 0.00001
Yb6 0.00026 0.00039 0.00032
Yb7 0.00041 0.00023 0.00072
Yb8 -0.00027 -0.00089 -0.00027
Yb9 -0.00614 -0.00427 0.00655
Yb10 -0.00005 0.00027 -0.00065
Yb11 -0.00048 0.00006 -0.00008
Yb12 -0.00362 -0.00233 0.00384
Yb13 -0.00186 -0.01056 -0.00225
Yb14 0.00213 -0.00148 0.00122
Yb15 -0.00002 -0.00073 -0.00029
Yb16 0.00001 -0.00030 -0.00032
Sm1 0.01103 0.03816 -0.00036
Sm2 -0.00015 -0.00084 -0.00049
Sm3 0.00013 -0.00062 0.00071
Sm4 0.00040 0.00140 -0.00167
Sm5 -0.00038 -0.00039 0.00069
Sm6 0.00080 -0.00113 -0.00027
Sm7 -0.00031 -0.00003 -0.00041
Sm8 0.00028 0.00103 -0.00058

Sm1 moved by 0.00110 0.00364 0.01451; energy -541683.673643
Eu1 -0.00003 0.00048 -0.00087
Eu2 0.00004 0.00018 0.00005
Eu3 0.00051 0.00667 0.00171
Eu4 -0.00054 -0.00038 -0.00043
Eu5 0.00031 -0.00004 -0.00018
Eu6 0.00021 -0.00030 -0.00008
Eu7 -0.00017 -0.00001 -0.00034
Eu8 -0.00028 -0.00014 0.00034
Eu9 -0.00014 -0.00051 -0.00004
Eu10 0.00018 0.00032 -0.00049
Eu11 0.00081 -0.00069 0.00010
Eu12 -0.00027 -0.00008 0.00005
Eu13 -0.00058 -0.00108 0.00055
Eu14 -0.00063 -0.00019 -0.00037
Eu15 -0.00011 0.00014 -0.00006
Eu16 0.00097 -0.00083 -0.00052
Eu17 -0.00081 -0.00043 0.00054
Eu18 0.00131 0.00065 0.00101
Eu19 0.00006 0.00022 -0.00010
Eu20 -0.00026 -0.00014 -0.00024
Eu21 0.00045 -0.00015 0.00099
Eu22 -0.00022 -0.00005 0.00065
Eu23 0.00083 -0.00053 0.00031
Eu24 -0.00011 0.00049 -0.00027
Eu25 -0.00026 -0.00044 0.00085
Eu26 0.00055 -0.00022 0.00000
Eu27 0.00307 0.00090 0.01109
Eu28 0.00061 0.00025 -0.00005
Eu29 0.00056 0.00036 0.00032
Eu30 0.00008 -0.00094 -0.00042
Yb1 0.00012 0.00076 -0.00032
Yb2 -0.00037 0.00144 -0.00026
Yb3 0.00007 0.00049 -0.00002
Yb4 0.00015 -0.00019 -0.00077
Yb5 0.00009 -0.00040 -0.00036
Yb6 -0.00008 0.00013 0.00007
Yb7 0.00007 -0.00025 0.00059
Yb8 -0.00025 0.00047 0.00029
Yb9 -0.00532 -0.00340 0.00564
Yb10 -0.00015 -0.00023 -0.00141
Yb11 0.00046 0.00046 0.00049
Yb12 -0.00292 -0.00158 0.00326
Yb13 0.00042 0.00514 0.00182
Yb14 0.00134 -0.00078 0.00130
Yb15 0.00039 0.00035 -0.00031
Yb16 -0.00017 -0.00004 -0.00016
Sm1 -0.00262 -0.00865 -0.03623
Sm2 -0.00035 -0.00046 -0.00069
Sm3 0.00045 0.00006 0.00089
Sm4 0.00395 0.00141 0.01161
Sm5 -0.00021 -0.00018 0.00028
Sm6 -0.00090 0.00097 0.00128
Sm7 -0.00029 -0.00014 -0.00027
Sm8 0.00006 0.00102 -0.00094

Sm1 moved by -0.00110 -0.00364 -0.01451; energy -541683.673627
Eu1 -0.00091 -0.00103 -0.00117
Eu2 -0.00016 0.00079 0.00052
Eu3 -0.00127 -0.00759 -0.00024
Eu4 0.00051 -0.00016 -0.00009
Eu5 0.00018 0.00070 0.00006
Eu6 0.00015 -0.00067 -0.00005
Eu7 -0.00035 0.00061 0.00029
Eu8 0.00028 0.00003 0.00030
Eu9 0.00063 -0.00067 0.00054
Eu10 -0.00034 -0.00004 0.00077
Eu11 -0.00129 0.00021 0.00037
Eu12 0.00004 -0.00005 0.00010
Eu13 0.00037 -0.00082 -0.00079
Eu14 0.00049 -0.00019 -0.00069
Eu15 0.00008 0.00023 -0.00016
Eu16 -0.00061 0.00012 0.00041
Eu17 -0.00046 0.00016 -0.00009
Eu18 -0.00112 -0.00053 -0.00193
Eu19 -0.00001 0.00023 0.00026
Eu20 -0.00006 0.00133 -0.00106
Eu21 0.00011 0.00121 0.00021
Eu22 -0.00024 0.00000 0.00014
Eu23 0.00036 0.00019 0.00000
Eu24 -0.00014 -0.00020 -0.00033
Eu25 -0.00035 0.00005 0.00031
Eu26 -0.00066 -0.00030 0.00017
Eu27 -0.00406 -0.00120 -0.01198
Eu28 -0.00022 -0.00024 -0.00011
Eu29 0.00023 0.00035 0.00017
Eu30 -0.00008 -0.00061 -0.00057
Yb1 0.00081 0.00004 -0.00011
Yb2 0.00011 -0.00102 -0.00147
Yb3 -0.00037 0.00058 0.00020
Yb4 0.00042 -0.00049 0.00016
Yb5 0.00023 0.00014 0.00017
Yb6 0.00014 0.00034 0.00067
Yb7 0.00018 0.00027 0.00097
Yb8 -0.00023 -0.00100 -0.00039
Yb9 0.00583 0.00313 -0.00416
Yb10 -0.00020 -0.00006 -0.00058
Yb11 -0.00103 -0.00016 -0.00031
Yb12 0.00328 0.00221 -0.00296
Yb13 -0.00077 -0.00564 -0.00179
Yb14 -0.00174 0.00133 -0.00041
Yb15 0.00016 -0.00017 -0.00022
Yb16 0.00018 -0.00046 -0.00049
Sm1 0.00258 0.00984 0.03629
Sm2 0.00027 -0.00013 -0.00019
Sm3 0.00047 -0.00086 0.00018
Sm4 -0.00278 -0.00027 -0.01078
Sm5 -0.00050 -0.00019 0.00067
Sm6 0.00194 -0.00042 -0.00091
Sm7 -0.00035 0.00014 -0.00003
Sm8 0.00033 0.00081 0.00002

Sm2 moved by 0.01500 -0.00004 -0.00004; energy -541683.673653
Eu1 -0.00044 -0.00027 -0.00045
Eu2 -0.00003 0.00077 0.00018
Eu3 -0.00033 -0.00061 0.00095
Eu4 -0.00006 -0.00028 -0.00042
Eu5 0.00026 0.00019 0.00011
Eu6 0.00018 -0.00019 -0.00029
Eu7 -0.00023 0.00048 -0.00017
Eu8 -0.00048 0.00011 -0.00034
Eu9 0.00893 -0.00581 0.00155
Eu10 -0.00052 0.00091 0.00031
Eu11 0.00031 -0.00011 0.00333
Eu12 -0.00019 0.00012 0.00022
Eu13 -0.00051 -0.00109 0.00049
Eu14 0.00112 0.00035 -0.00037
Eu15 -0.00001 0.00028 0.00002
Eu16 0.00006 -0.00047 -0.00022
Eu17 -0.00082 0.00042 0.00039
Eu18 0.00034 0.00002 -0.00080
Eu19 0.00010 0.00023 0.00031
Eu20 -0.00022 0.00046 -0.00057
Eu21 -0.00037 0.00132 0.00050
Eu22 -0.00025 -0.00006 0.00035
Eu23 0.00044 -0.00029 0.00020
Eu24 0.00052 0.00017 0.00017
Eu25 -0.00033 -0.00045 0.00060
Eu26 -0.00060 -0.00033 0.00048
Eu27 -0.00002 0.00047 0.00015
Eu28 0.00060 -0.00032 -0.00011
Eu29 0.00078 0.00000 0.00050
Eu30 0.00006 -0.00090 -0.00077
Yb1 0.00024 0.00012 0.00011
Yb2 -0.00018 0.00018 -0.00089
Yb3 -0.00019 0.00058 0.00030
Yb4 0.00063 -0.00051 -0.00041
Yb5 0.00504 0.00229 -0.00424
Yb6 0.00059 0.00055 -0.00037
Yb7 0.00025 -0.00003 0.00014
Yb8 0.00015 -0.00027 0.00025
Yb9 0.00038 -0.00005 0.00138
Yb10 0.00117 -0.00062 -0.00073
Yb11 0.00678 0.00386 -0.00556
Yb12 0.00010 0.00032 0.00024
Yb13 -0.00017 -0.00033 0.00014
Yb14 -0.00006 0.00036 0.00020
Yb15 0.00014 -0.00014 -0.00008
Yb16 0.00007 0.00015 -0.00051
Sm1 0.00011 0.00067 -0.00036
Sm2 -0.03450 0.00104 -0.00036
Sm3 0.00920 -0.00544 0.00148
Sm4 0.00052 0.00143 0.00480
Sm5 -0.00027 -0.00066 0.00041
Sm6 0.00090 0.00028 -0.00007
Sm7 0.00010 0.00105 -0.00073
Sm8 0.00078 -0.00007 -0.00158

Sm2 moved by -0.01500 0.00004 0.00004; energy -541683.673661
Eu1 -0.00053 -0.00029 -0.00155
Eu2 -0.00009 0.00017 0.00038
Eu3 -0.00043 -0.00030 0.00054
Eu4 0.00004 -0.00025 -0.00010
Eu5 0.00024 0.00047 -0.00022
Eu6 0.00017 -0.00079 0.00017
Eu7 -0.00030 0.00011 0.00011
Eu8 0.00047 -0.00022 0.00095
Eu9 -0.00864 0.00480 -0.00108
Eu10 0.00035 -0.00067 -0.00006
Eu11 -0.00081 -0.00037 -0.00284
Eu12 -0.00004 -0.00025 -0.00006
Eu13 0.00028 -0.00081 -0.00072
Eu14 -0.00116 -0.00067 -0.00065
Eu15 -0.00003 0.00010 -0.00024
Eu16 0.00038 -0.00029 0.00010
Eu17 -0.00044 -0.00069 0.00006
Eu18 -0.00015 0.00009 -0.00010
Eu19 -0.00007 0.00023 -0.00015
Eu20 -0.00010 0.00074 -0.00070
Eu21 0.00091 -0.00021 0.00071
Eu22 -0.00021 0.00000 0.00045
Eu23 0.00075 -0.00006 0.00011
Eu24 -0.00077 0.00014 -0.00079
Eu25 -0.00028 0.00007 0.00057
Eu26 0.00050 -0.00018 -0.00031
Eu27 -0.00089 -0.00072 -0.00075
Eu28 -0.00021 0.00034 -0.00004
Eu29 0.00001 0.00071 -0.00002
Eu30 -0.00008 -0.00064 -0.00022
Yb1 0.00070 0.00069 -0.00053
Yb2 -0.00008 0.00024 -0.00081
Yb3 -0.00010 0.00048 -0.00013
Yb4 -0.00008 -0.00016 -0.00020
Yb5 -0.00482 -0.00262 0.00413
Yb6 -0.00049 -0.00012 0.00108
Yb7 0.00000 0.00005 0.00143
Yb8 -0.00062 -0.00027 -0.00035
Yb9 0.00018 -0.00019 0.00009
Yb10 -0.00152 0.00034 -0.00124
Yb11 -0.00725 -0.00347 0.00560
Yb12 0.00022 0.00028 0.00007
Yb13 -0.00016 -0.00010 -0.00011
Yb14 -0.00040 0.00022 0.00065
Yb15 0.00042 0.00031 -0.00045
Yb16 -0.00005 -0.00066 -0.00015
Sm1 -0.00026 0.00053 0.00034
Sm2 0.03442 -0.00163 -0.00042
Sm3 -0.00803 0.00450 -0.00038
Sm4 0.00057 -0.00030 -0.00428
Sm5 -0.00042 0.00026 0.00054
Sm6 0.00026 0.00019 0.00036
Sm7 -0.00077 -0.00104 0.00042
Sm8 -0.00054 0.00183 0.00068

Sm2 moved by 0.00415 0.01441 -0.00001; energy -541683.673673
Eu1 -0.00050 -0.00010 -0.00069
Eu2 0.00006 0.00058 0.00047
Eu3 -0.00050 -0.00060 0.00057
Eu4 0.00025 -0.00022 -0.00016
Eu5 0.00024 0.00013 0.00025
Eu6 0.00043 -0.00010 -0.00036
Eu7 -0.00021 0.00060 -0.00034
Eu8 0.00014 0.00025 0.00019
Eu9 -0.00245 0.00026 -0.00047
Eu10 0.00090 0.00938 0.00193
Eu11 0.00017 -0.00016 0.00297
Eu12 0.00024 0.00065 -0.00008
Eu13 -0.00014 -0.00097 0.00005
Eu14 0.00100 0.00071 -0.00041
Eu15 0.00050 -0.00035 0.00003
Eu16 0.00000 -0.00040 0.00033
Eu17 -0.00045 0.00102 -0.00017
Eu18 0.00013 0.00011 -0.00069
Eu19 0.00000 0.00025 -0.00002
Eu20 -0.00036 0.00008 -0.00108
Eu21 0.00170 0.01499 0.00328
Eu22 -0.00024 -0.00020 0.00058
Eu23 -0.00005 -0.00010 0.00007
Eu24 -0.00017 0.00137 -0.00141
Eu25 -0.00085 -0.00139 0.00071
Eu26 -0.00043 -0.00030 0.00009
Eu27 -0.00062 0.00054 0.00009
Eu28 0.00006 0.00014 0.00015
Eu29 0.00056 0.00011 0.00003
Eu30 0.00003 -0.00081 -0.00065
Yb1 0.00020 0.00023 0.00002
Yb2 -0.00039 0.00050 -0.00065
Yb3 -0.00016 0.00048 0.00027
Yb4 0.00016 -0.00023 -0.00033
Yb5 0.00381 0.00243 -0.00329
Yb6 0.00006 0.00074 0.00050
Yb7 0.00016 -0.00015 0.00055
Yb8 -0.00044 -0.00008 -0.00023
Yb9 0.00051 0.00004 0.00091
Yb10 0.00002 0.00072 -0.00101
Yb11 0.00546 0.00394 -0.00483
Yb12 0.00015 0.00019 0.00026
Yb13 0.00005 -0.00043 0.00010
Yb14 -0.00024 0.00025 0.00048
Yb15 -0.00003 -0.00009 -0.00007
Yb16 0.00042 0.00015 -0.00033
Sm1 -0.00004 0.00117 -0.00042
Sm2 -0.00838 -0.03603 0.00013
Sm3 -0.00237 -0.00014 -0.00003
Sm4 0.00144 0.00037 0.00323
Sm5 -0.00110 -0.00192 0.00049
Sm6 0.00068 0.00016 0.00044
Sm7 0.00127 0.00060 -0.00048
Sm8 -0.00064 0.00151 -0.00110

Sm2 moved by -0.00415 -0.01441 0.00001; energy -541683.673608
Eu1 -0.00047 -0.00045 -0.00132
Eu2 -0.00018 0.00038 0.00010
Eu3 -0.00026 -0.00032 0.00092
Eu4 -0.00029 -0.00031 -0.00035
Eu5 0.00026 0.00052 -0.00035
Eu6 -0.00007 -0.00088 0.00023
Eu7 -0.00031 0.00000 0.00029
Eu8 -0.00014 -0.00036 0.00043
Eu9 0.00297 -0.00146 0.00097
Eu10 -0.00106 -0.00886 -0.00158
Eu11 -0.00067 -0.00031 -0.00250
Eu12 -0.00047 -0.00077 0.00024
Eu13 -0.00006 -0.00094 -0.00030
Eu14 -0.00109 -0.00109 -0.00064
Eu15 -0.00057 0.00074 -0.00025
Eu16 0.00043 -0.00035 -0.00045
Eu17 -0.00080 -0.00127 0.00061
Eu18 0.00006 -0.00001 -0.00021
Eu19 0.00004 0.00020 0.00018
Eu20 0.00004 0.00112 -0.00016
Eu21 -0.00118 -0.01430 -0.00216
Eu22 -0.00023 0.00014 0.00021
Eu23 0.00126 -0.00024 0.00025
Eu24 -0.00005 -0.00112 0.00086
Eu25 0.00025 0.00100 0.00044
Eu26 0.00032 -0.00022 0.00010
Eu27 -0.00029 -0.00079 -0.00068
Eu28 0.00034 -0.00013 -0.00033
Eu29 0.00022 0.00061 0.00045
Eu30 -0.00004 -0.00073 -0.00034
Yb1 0.00073 0.00057 -0.00045
Yb2 0.00013 -0.00008 -0.00105
Yb3 -0.00013 0.00058 -0.00009
Yb4 0.00038 -0.00045 -0.00029
Yb5 -0.00353 -0.00271 0.00312
Yb6 0.00002 -0.00028 0.00023
Yb7 0.00009 0.00018 0.00102
Yb8 -0.00004 -0.00046 0.00013
Yb9 0.00006 -0.00028 0.00056
Yb10 -0.00039 -0.00091 -0.00103
Yb11 -0.00594 -0.00361 0.00492
Yb12 0.00017 0.00041 0.00005
Yb13 -0.00038 0.00000 -0.00007
Yb14 -0.00022 0.00033 0.00038
Yb15 0.00058 0.00026 -0.00045
Yb16 -0.00041 -0.00066 -0.00032
Sm1 -0.00010 0.00001 0.00039
Sm2 0.00833 0.03553 -0.00096
Sm3 0.00323 -0.00064 0.00109
Sm4 -0.00038 0.00074 -0.00264
Sm5 0.00039 0.00153 0.00047
Sm6 0.00047 0.00030 -0.00015
Sm7 -0.00192 -0.00060 0.00018
Sm8 0.00095 0.00029 0.00017

Sm2 moved by 0.00110 0.00364 0.01451; energy -541683.673689
Eu1 -0.00031 -0.00017 -0.00190
Eu2 -0.00017 0.00063 0.00019
Eu3 -0.00014 -0.00094 0.00125
Eu4 0.00013 -0.00027 -0.00005
Eu5 0.00057 -0.00023 0.00042
Eu6 0.00018 -0.00059 0.00006
Eu7 -0.00034 0.00027 -0.00003
Eu8 -0.00004 0.00005 -0.00007
Eu9 0.00064 -0.00104 -0.00044
Eu10 0.00028 0.00488 0.00073
Eu11 0.00293 0.00129 0.01110
Eu12 0.00001 0.00027 0.00001
Eu13 0.00022 -0.00095 0.00003
Eu14 0.00097 0.00044 0.00062
Eu15 0.00032 -0.00021 -0.00009
Eu16 0.00011 0.00001 0.00011
Eu17 -0.00051 0.00016 -0.00021
Eu18 -0.00041 -0.00008 -0.00043
Eu19 0.00000 0.00007 -0.00007
Eu20 -0.00043 0.00012 -0.00091
Eu21 0.00106 0.00804 0.00122
Eu22 -0.00036 0.00003 0.00032
Eu23 0.00047 -0.00024 0.00003
Eu24 -0.00015 -0.00043 0.00100
Eu25 -0.00043 -0.00047 0.00067
Eu26 0.00022 -0.00025 -0.00005
Eu27 -0.00061 -0.00050 0.00023
Eu28 -0.00007 0.00023 0.00004
Eu29 0.00069 0.00023 0.00023
Eu30 -0.00007 -0.00057 -0.00057
Yb1 0.00074 0.00061 -0.00017
Yb2 -0.00009 0.00047 -0.00087
Yb3 0.00012 0.00060 0.00025
Yb4 0.00016 -0.00023 -0.00043
Yb5 -0.00307 -0.00189 0.00346
Yb6 -0.00062 0.00012 0.00091
Yb7 -0.00041 -0.00008 0.00088
Yb8 -0.00024 -0.00041 0.00000
Yb9 0.00088 0.00006 0.00106
Yb10 -0.00026 -0.00017 -0.00014
Yb11 -0.00420 -0.00207 0.00367
Yb12 0.00014 0.00025 0.00030
Yb13 -0.00003 -0.00028 -0.00050
Yb14 -0.00034 0.00038 0.00066
Yb15 0.00023 0.00016 -0.00044
Yb16 -0.00019 -0.00028 -0.00024
Sm1 -0.00062 0.00097 -0.00037
Sm2 -0.00231 -0.00878 -0.03610
Sm3 0.00103 -0.00170 0.00022
Sm4 0.00458 0.00136 0.01339
Sm5 -0.00062 -0.00046 0.00079
Sm6 0.00033 0.00039 0.00036
Sm7 -0.00078 0.00012 0.00005
Sm8 0.00088 0.00095 -0.00025

Sm2 moved by -0.00110 -0.00364 -0.01451; energy -541683.673591
Eu1 -0.00065 -0.00039 -0.00010
Eu2 0.00005 0.00033 0.00038
Eu3 -0.00061 0.00002 0.00023
Eu4 -0.00016 -0.00026 -0.00047
Eu5 -0.00007 0.00088 -0.00051
Eu6 0.00018 -0.00038 -0.00019
Eu7 -0.00019 0.00032 -0.00003
Eu8 0.00003 -0.00015 0.00068
Eu9 -0.00009 -0.00017 0.00094
Eu10 -0.00043 -0.00457 -0.00045
Eu11 -0.00334 -0.00169 -0.01029
Eu12 -0.00023 -0.00040 0.00015
Eu13 -0.00042 -0.00096 -0.00028
Eu14 -0.00110 -0.00083 -0.00168
Eu15 -0.00037 0.00058 -0.00012
Eu16 0.00032 -0.00076 -0.00024
Eu17 -0.00075 -0.00042 0.00067
Eu18 0.00059 0.00018 -0.00047
Eu19 0.00005 0.00039 0.00024
Eu20 0.00012 0.00110 -0.00034
Eu21 -0.00052 -0.00701 0.00002
Eu22 -0.00011 -0.00008 0.00048
Eu23 0.00072 -0.00011 0.00029
Eu24 -0.00009 0.00071 -0.00161
Eu25 -0.00018 0.00008 0.00050
Eu26 -0.00033 -0.00027 0.00024
Eu27 -0.00030 0.00027 -0.00078
Eu28 0.00046 -0.00021 -0.00022
Eu29 0.00010 0.00049 0.00026
Eu30 0.00006 -0.00099 -0.00042
Yb1 0.00020 0.00020 -0.00026
Yb2 -0.00017 -0.00005 -0.00083
Yb3 -0.00041 0.00047 -0.00007
Yb4 0.00038 -0.00045 -0.00019
Yb5 0.00335 0.00159 -0.00365
Yb6 0.00079 0.00026 -0.00027
Yb7 0.00066 0.00010 0.00070
Yb8 -0.00023 -0.00013 -0.00011
Yb9 -0.00031 -0.00030 0.00041
Yb10 -0.00010 -0.00007 -0.00185
Yb11 0.00366 0.00240 -0.00349
Yb12 0.00018 0.00034 0.00000
Yb13 -0.00029 -0.00015 0.00051
Yb14 -0.00013 0.00020 0.00020
Yb15 0.00032 0.00001 -0.00007
Yb16 0.00020 -0.00021 -0.00041
Sm1 0.00049 0.00022 0.00037
Sm2 0.00225 0.00820 0.03522
Sm3 -0.00016 0.00092 0.00086
Sm4 -0.00368 -0.00026 -0.01316
Sm5 -0.00008 0.00007 0.00016
Sm6 0.00082 0.00006 -0.00009
Sm7 0.00015 -0.00012 -0.00035
Sm8 -0.00054 0.00087 -0.00062

Sm3 moved by 0.01500 -0.00004 -0.00004; energy -541683.673692
Eu1 -0.00060 -0.00049 -0.00075
Eu2 -0.00021 0.00032 0.00040
Eu3 -0.00044 -0.00017 0.00060
Eu4 0.00008 -0.00007 -0.00036
Eu5 0.00034 0.00042 0.00011
Eu6 0.00000 -0.00066 -0.00013
Eu7 -0.00052 -0.00016 0.00036
Eu8 0.00020 0.00019 0.00384
Eu9 -0.00005 -0.00037 0.00007
Eu10 -0.00010 0.00026 -0.00008
Eu11 0.00036 -0.00037 -0.00024
Eu12 -0.00009 -0.00036 0.00014
Eu13 0.00600 0.00359 -0.00620
Eu14 -0.00088 0.00048 -0.00076
Eu15 -0.00073 0.00085 0.00032
Eu16 0.00013 -0.00052 -0.00004
Eu17 -0.00043 -0.00061 0.00001
Eu18 0.00003 0.00030 -0.00026
Eu19 -0.00010 0.00028 0.00019
Eu20 0.00008 0.00081 -0.00014
Eu21 0.00105 0.00110 0.00028
Eu22 -0.00020 -0.00010 0.00058
Eu23 0.00092 -0.00005 -0.00007
Eu24 0.00563 0.00318 -0.00557
Eu25 -0.00048 0.00034 0.00039
Eu26 0.00113 -0.00006 0.00038
Eu27 -0.00031 -0.00050 -0.00060
Eu28 0.00150 -0.00113 -0.00180
Eu29 0.00041 0.00031 0.00054
Eu30 0.00003 -0.00099 -0.00070
Yb1 0.00054 0.00053 -0.00026
Yb2 0.00012 -0.00022 -0.00039
Yb3 -0.00026 0.00061 0.00004
Yb4 0.00009 -0.00017 -0.00030
Yb5 0.00084 0.00018 0.00008
Yb6 0.00165 0.00073 0.00466
Yb7 0.00027 -0.00003 0.00100
Yb8 -0.00038 -0.00039 -0.00004
Yb9 0.00033 -0.00030 0.00041
Yb10 0.00020 -0.00042 -0.00052
Yb11 0.00032 0.00029 -0.00017
Yb12 0.00007 0.00032 0.00018
Yb13 0.00005 -0.00018 -0.00026
Yb14 -0.00017 0.00010 0.00042
Yb15 0.00010 0.00011 -0.00021
Yb16 0.00017 -0.00062 -0.00038
Sm1 0.00021 0.00086 -0.00012
Sm2 0.00849 -0.00561 0.00089
Sm3 -0.03276 -0.00014 0.00151
Sm4 0.00072 0.00046 0.00024
Sm5 -0.00046 0.00038 0.00083
Sm6 -0.00031 -0.00047 0.00112
Sm7 0.00679 -0.00365 0.00112
Sm8 0.00069 0.00169 -0.00049

Sm3 moved by -0.01500 0.00004 0.00004; energy -541683.673643
Eu1 -0.00037 -0.00006 -0.00127
Eu2 0.00009 0.00062 0.00017
Eu3 -0.00032 -0.00074 0.00089
Eu4 -0.00011 -0.00046 -0.00017
Eu5 0.00017 0.00024 -0.00024
Eu6 0.00036 -0.00032 0.00000
Eu7 0.00000 0.00077 -0.00042
Eu8 -0.00023 -0.00033 -0.00321
Eu9 0.00055 -0.00080 0.00043
Eu10 -0.00006 0.00001 0.00034
Eu11 -0.00085 -0.00009 0.00077
Eu12 -0.00013 0.00024 0.00002
Eu13 -0.00615 -0.00543 0.00587
Eu14 0.00073 -0.00093 -0.00034
Eu15 0.00071 -0.00043 -0.00053
Eu16 0.00031 -0.00023 -0.00009
Eu17 -0.00084 0.00035 0.00045
Eu18 0.00017 -0.00020 -0.00064
Eu19 0.00012 0.00017 -0.00004
Eu20 -0.00039 0.00039 -0.00112
Eu21 -0.00059 -0.00011 0.00088
Eu22 -0.00025 0.00004 0.00021
Eu23 0.00025 -0.00029 0.00038
Eu24 -0.00596 -0.00295 0.00508
Eu25 -0.00013 -0.00072 0.00078
Eu26 -0.00120 -0.00041 -0.00017
Eu27 -0.00061 0.00024 0.00000
Eu28 -0.00112 0.00114 0.00164
Eu29 0.00036 0.00044 -0.00009
Eu30 -0.00004 -0.00056 -0.00029
Yb1 0.00040 0.00028 -0.00017
Yb2 -0.00038 0.00064 -0.00130
Yb3 -0.00004 0.00045 0.00014
Yb4 0.00046 -0.00050 -0.00032
Yb5 -0.00049 -0.00045 -0.00029
Yb6 -0.00155 -0.00029 -0.00391
Yb7 -0.00002 0.00006 0.00057
Yb8 -0.00009 -0.00014 -0.00007
Yb9 0.00024 0.00006 0.00106
Yb10 -0.00055 0.00016 -0.00144
Yb11 -0.00088 0.00001 0.00035
Yb12 0.00025 0.00028 0.00014
Yb13 -0.00038 -0.00026 0.00031
Yb14 -0.00029 0.00048 0.00044
Yb15 0.00045 0.00006 -0.00032
Yb16 -0.00016 0.00012 -0.00027
Sm1 -0.00035 0.00034 0.00008
Sm2 -0.00875 0.00518 -0.00176
Sm3 0.03372 -0.00065 -0.00047
Sm4 0.00034 0.00065 0.00030
Sm5 -0.00023 -0.00078 0.00012
Sm6 0.00147 0.00093 -0.00082
Sm7 -0.00722 0.00351 -0.00139
Sm8 -0.00033 0.00013 -0.00040

Sm3 moved by 0.00415 0.01441 -0.00001; energy -541683.673670
Eu1 -0.00078 -0.00054 -0.00119
Eu2 -0.00008 0.00038 0.00044
Eu3 -0.00028 -0.00050 0.00095
Eu4 0.00009 -0.00012 -0.00045
Eu5 0.00027 0.00033 -0.00001
Eu6 0.00005 -0.00046 -0.00008
Eu7 -0.00040 0.00007 0.00013
Eu8 0.00047 -0.00083 0.00243
Eu9 0.00084 -0.00030 0.00022
Eu10 0.00010 -0.00014 0.00013
Eu11 -0.00020 0.00042 0.00044
Eu12 -0.00059 -0.00157 0.00015
Eu13 0.00544 0.00184 -0.00496
Eu14 0.00064 0.01104 0.00167
Eu15 0.00102 0.01268 0.00239
Eu16 0.00015 -0.00040 -0.00003
Eu17 -0.00088 -0.00013 0.00029
Eu18 0.00032 -0.00010 -0.00036
Eu19 -0.00020 0.00030 0.00008
Eu20 0.00005 0.00064 -0.00043
Eu21 0.00049 0.00137 0.00059
Eu22 -0.00014 0.00007 0.00051
Eu23 0.00105 -0.00076 0.00027
Eu24 0.00475 0.00216 -0.00457
Eu25 0.00022 -0.00004 0.00046
Eu26 0.00057 -0.00006 0.00004
Eu27 -0.00059 -0.00013 -0.00044
Eu28 -0.00029 0.00095 0.00044
Eu29 0.00016 0.00157 0.00005
Eu30 -0.00024 -0.00163 -0.00111
Yb1 0.00082 0.00070 -0.00041
Yb2 -0.00022 0.00019 -0.00080
Yb3 -0.00022 0.00039 -0.00007
Yb4 0.00050 0.00035 -0.00022
Yb5 -0.00018 -0.00025 -0.00014
Yb6 0.00097 0.00128 0.00259
Yb7 0.00016 -0.00023 0.00103
Yb8 -0.00040 -0.00014 0.00006
Yb9 0.00022 -0.00022 0.00069
Yb10 -0.00041 0.00001 -0.00127
Yb11 -0.00027 0.00131 -0.00005
Yb12 0.00005 0.00059 0.00015
Yb13 -0.00009 -0.00018 -0.00006
Yb14 -0.00022 0.00026 0.00019
Yb15 0.00042 0.00019 -0.00027
Yb16 -0.00028 -0.00163 -0.00031
Sm1 0.00002 0.00088 0.00037
Sm2 -0.00239 -0.00019 -0.00140
Sm3 -0.00857 -0.03371 0.00118
Sm4 0.00074 0.00049 0.00003
Sm5 -0.00006 0.00154 0.00078
Sm6 -0.00039 0.00008 0.00077
Sm7 -0.00251 0.00139 -0.00067
Sm8 0.00036 0.00066 -0.00033

Sm3 moved by -0.00415 -0.01441 0.00001; energy -541683.673646
Eu1 -0.00019 -0.00001 -0.00082
Eu2 -0.00005 0.00056 0.00015
Eu3 -0.00048 -0.00042 0.00054
Eu4 -0.00011 -0.00042 -0.00004
Eu5 0.00023 0.00033 -0.00010
Eu6 0.00030 -0.00051 -0.00006
Eu7 -0.00013 0.00053 -0.00018
Eu8 -0.00052 0.00073 -0.00184
Eu9 -0.00035 -0.00087 0.00029
Eu10 -0.00025 0.00040 0.00014
Eu11 -0.00028 -0.00090 0.00006
Eu12 0.00038 0.00146 -0.00002
Eu13 -0.00560 -0.00374 0.00464
Eu14 -0.00077 -0.01117 -0.00267
Eu15 -0.00108 -0.01262 -0.00267
Eu16 0.00029 -0.00036 -0.00011
Eu17 -0.00038 -0.00012 0.00016
Eu18 -0.00013 0.00021 -0.00055
Eu19 0.00023 0.00016 0.00009
Eu20 -0.00036 0.00055 -0.00083
Eu21 0.00001 -0.00033 0.00060
Eu22 -0.00032 -0.00013 0.00028
Eu23 0.00015 0.00043 0.00006
Eu24 -0.00503 -0.00188 0.00400
Eu25 -0.00082 -0.00034 0.00069
Eu26 -0.00065 -0.00044 0.00015
Eu27 -0.00033 -0.00012 -0.00017
Eu28 0.00066 -0.00092 -0.00057
Eu29 0.00064 -0.00088 0.00045
Eu30 0.00024 0.00009 0.00014
Yb1 0.00012 0.00009 -0.00003
Yb2 -0.00004 0.00023 -0.00090
Yb3 -0.00007 0.00066 0.00023
Yb4 0.00006 -0.00101 -0.00040
Yb5 0.00052 -0.00001 -0.00006
Yb6 -0.00087 -0.00082 -0.00180
Yb7 0.00009 0.00026 0.00054
Yb8 -0.00008 -0.00040 -0.00017
Yb9 0.00035 -0.00003 0.00079
Yb10 0.00006 -0.00028 -0.00071
Yb11 -0.00031 -0.00092 0.00017
Yb12 0.00028 0.00001 0.00016
Yb13 -0.00025 -0.00026 0.00010
Yb14 -0.00023 0.00032 0.00067
Yb15 0.00013 -0.00002 -0.00024
Yb16 0.00028 0.00112 -0.00034
Sm1 -0.00016 0.00031 -0.00039
Sm2 0.00240 -0.00045 0.00057
Sm3 0.00950 0.03295 -0.00009
Sm4 0.00032 0.00060 0.00049
Sm5 -0.00063 -0.00192 0.00018
Sm6 0.00152 0.00039 -0.00048
Sm7 0.00177 -0.00139 0.00033
Sm8 0.00000 0.00118 -0.00057

Sm3 moved by 0.00110 0.00364 0.01451; energy -541683.673630
Eu1 -0.00032 -0.00056 -0.00064
Eu2 -0.00020 0.00041 0.00040
Eu3 -0.00056 -0.00017 0.00070
Eu4 0.00007 0.00006 -0.00032
Eu5 0.00026 0.00041 -0.00023
Eu6 0.00003 -0.00061 0.00018
Eu7 -0.00025 0.00038 -0.00029
Eu8 0.00379 0.00098 0.01096
Eu9 0.00012 -0.00064 0.00066
Eu10 0.00001 -0.00024 0.00027
Eu11 -0.00119 0.00049 0.00101
Eu12 -0.00025 -0.00061 0.00012
Eu13 -0.00395 -0.00364 0.00269
Eu14 0.00033 0.00526 0.00015
Eu15 0.00050 0.00545 0.00093
Eu16 0.00003 -0.00054 -0.00047
Eu17 -0.00068 -0.00034 0.00045
Eu18 0.00059 0.00014 -0.00055
Eu19 -0.00007 0.00060 -0.00002
Eu20 0.00040 0.00075 -0.00035
Eu21 -0.00043 0.00072 0.00188
Eu22 -0.00011 -0.00007 0.00045
Eu23 0.00092 -0.00020 0.00027
Eu24 -0.00435 -0.00193 0.00256
Eu25 -0.00035 -0.00014 0.00070
Eu26 0.00061 -0.00057 0.00084
Eu27 -0.00056 -0.00033 -0.00052
Eu28 -0.00087 0.00125 0.00138
Eu29 0.00053 -0.00034 0.00146
Eu30 -0.00038 -0.00183 -0.00104
Yb1 0.00045 0.00016 -0.00019
Yb2 -0.00009 0.00023 -0.00092
Yb3 -0.00017 0.00053 -0.00004
Yb4 0.00035 -0.00017 -0.00043
Yb5 0.00046 -0.00039 -0.00015
Yb6 0.00432 0.00162 0.01311
Yb7 0.00042 0.00019 0.00008
Yb8 -0.00035 -0.00011 0.00003
Yb9 -0.00016 -0.00019 0.00099
Yb10 0.00016 -0.00028 -0.00100
Yb11 0.00007 0.00081 0.00069
Yb12 0.00034 0.00040 0.00015
Yb13 -0.00032 -0.00035 0.00005
Yb14 -0.00028 0.00022 0.00063
Yb15 0.00007 0.00019 -0.00014
Yb16 0.00006 -0.00063 -0.00028
Sm1 -0.00029 0.00056 0.00049
Sm2 0.00032 -0.00113 -0.00088
Sm3 -0.00105 -0.00844 -0.03494
Sm4 -0.00001 0.00093 -0.00007
Sm5 -0.00023 0.00038 0.00036
Sm6 0.00137 0.00050 -0.00030
Sm7 0.00036 -0.00007 -0.00058
Sm8 0.00058 0.00082 -0.00041

Sm3 moved by -0.00110 -0.00364 -0.01451; energy -541683.673656
Eu1 -0.00064 0.00001 -0.00139
Eu2 0.00008 0.00054 0.00019
Eu3 -0.00020 -0.00074 0.00078
Eu4 -0.00010 -0.00060 -0.00019
Eu5 0.00023 0.00027 0.00010
Eu6 0.00033 -0.00036 -0.00031
Eu7 -0.00028 0.00022 0.00024
Eu8 -0.00371 -0.00105 -0.01005
Eu9 0.00036 -0.00052 -0.00016
Eu10 -0.00018 0.00053 0.00001
Eu11 0.00067 -0.00094 -0.00045
Eu12 0.00003 0.00049 0.00003
Eu13 0.00376 0.00175 -0.00294
Eu14 -0.00046 -0.00562 -0.00122
Eu15 -0.00057 -0.00507 -0.00113
Eu16 0.00041 -0.00021 0.00036
Eu17 -0.00058 0.00008 -0.00001
Eu18 -0.00039 -0.00003 -0.00035
Eu19 0.00012 -0.00014 0.00019
Eu20 -0.00071 0.00045 -0.00092
Eu21 0.00096 0.00034 -0.00068
Eu22 -0.00036 0.00002 0.00035
Eu23 0.00027 -0.00016 0.00006
Eu24 0.00409 0.00218 -0.00320
Eu25 -0.00026 -0.00024 0.00047
Eu26 -0.00073 0.00005 -0.00065
Eu27 -0.00036 0.00008 -0.00008
Eu28 0.00131 -0.00128 -0.00162
Eu29 0.00027 0.00106 -0.00099
Eu30 0.00038 0.00030 0.00008
Yb1 0.00050 0.00064 -0.00025
Yb2 -0.00018 0.00019 -0.00078
Yb3 -0.00013 0.00052 0.00020
Yb4 0.00020 -0.00050 -0.00018
Yb5 -0.00013 0.00013 -0.00005
Yb6 -0.00438 -0.00118 -0.01272
Yb7 -0.00018 -0.00019 0.00152
Yb8 -0.00012 -0.00044 -0.00014
Yb9 0.00073 -0.00006 0.00049
Yb10 -0.00051 0.00002 -0.00098
Yb11 -0.00065 -0.00049 -0.00053
Yb12 -0.00001 0.00020 0.00016
Yb13 -0.00001 -0.00008 -0.00001
Yb14 -0.00017 0.00037 0.00023
Yb15 0.00045 -0.00001 -0.00039
Yb16 -0.00004 0.00012 -0.00037
Sm1 0.00015 0.00063 -0.00051
Sm2 -0.00030 0.00048 -0.00002
Sm3 0.00198 0.00767 0.03614
Sm4 0.00107 0.00018 0.00061
Sm5 -0.00047 -0.00077 0.00059
Sm6 -0.00023 -0.00003 0.00057
Sm7 -0.00106 0.00005 0.00022
Sm8 -0.00020 0.00101 -0.00045

Sm4 moved by 0.01500 -0.00004 -0.00004; energy -541683.673703
Eu1 0.00419 0.00289 -0.00605
Eu2 0.00028 0.00045 0.00071
Eu3 -0.00029 -0.00028 0.00075
Eu4 -0.00068 -0.00078 0.00009
Eu5 0.00008 0.00041 0.00007
Eu6 0.00022 -0.00069 0.00020
Eu7 -0.00013 0.00065 -0.00003
Eu8 0.00025 0.00015 0.00061
Eu9 0.00028 -0.00125 -0.00054
Eu10 0.00013 0.00002 -0.00005
Eu11 0.00011 -0.00015 0.00051
Eu12 -0.00008 -0.00006 0.00023
Eu13 0.00011 -0.00104 0.00030
Eu14 0.00007 0.00001 -0.00007
Eu15 0.00023 0.00007 0.00038
Eu16 0.00088 -0.00054 -0.00059
Eu17 -0.00069 -0.00065 0.00047
Eu18 0.00026 0.00030 -0.00018
Eu19 -0.00001 -0.00034 -0.00043
Eu20 -0.00049 0.00190 -0.00037
Eu21 0.00059 0.00028 0.00072
Eu22 -0.00006 0.00002 0.00059
Eu23 0.00074 -0.00007 0.00008
Eu24 -0.00020 0.00004 -0.00020
Eu25 -0.00044 0.00018 0.00014
Eu26 0.00009 -0.00050 -0.00043
Eu27 -0.00036 0.00004 -0.00031
Eu28 0.00027 0.00077 -0.00020
Eu29 0.00030 0.00046 0.00003
Eu30 -0.00031 -0.00016 -0.00063
Yb1 0.00014 0.00124 -0.00051
Yb2 0.00008 -0.00010 -0.00048
Yb3 0.00014 0.00034 -0.00023
Yb4 0.00039 -0.00034 -0.00036
Yb5 0.00025 -0.00009 -0.00038
Yb6 0.00867 -0.00427 0.00170
Yb7 0.00064 0.00007 0.00104
Yb8 -0.00084 -0.00008 -0.00016
Yb9 0.00019 0.00008 0.00122
Yb10 0.00063 0.00062 -0.00071
Yb11 -0.00191 -0.00137 -0.00082
Yb12 0.00003 0.00007 0.00029
Yb13 -0.00003 -0.00030 0.00007
Yb14 0.00029 0.00002 0.00075
Yb15 0.00024 0.00016 -0.00028
Yb16 0.00050 -0.00070 -0.00061
Sm1 -0.00031 0.00078 0.00343
Sm2 -0.00008 0.00065 0.00353
Sm3 0.00064 -0.00024 -0.00009
Sm4 -0.03092 0.00283 -0.00003
Sm5 -0.00032 0.00028 0.00059
Sm6 0.01107 -0.00572 0.00192
Sm7 -0.00100 -0.00077 0.00068
Sm8 0.00623 0.00459 -0.00649

Sm4 moved by -0.01500 0.00004 0.00004; energy -541683.673657
Eu1 -0.00509 -0.00339 0.00393
Eu2 -0.00040 0.00051 -0.00016
Eu3 -0.00043 -0.00068 0.00076
Eu4 0.00065 0.00025 -0.00061
Eu5 0.00043 0.00023 -0.00018
Eu6 0.00013 -0.00030 -0.00033
Eu7 -0.00040 -0.00006 -0.00003
Eu8 -0.00027 -0.00026 0.00002
Eu9 0.00021 0.00010 0.00108
Eu10 -0.00030 0.00027 0.00032
Eu11 -0.00060 -0.00033 0.00002
Eu12 -0.00015 -0.00006 -0.00008
Eu13 -0.00031 -0.00087 -0.00054
Eu14 -0.00019 -0.00039 -0.00099
Eu15 -0.00027 0.00030 -0.00060
Eu16 -0.00045 -0.00022 0.00048
Eu17 -0.00056 0.00038 -0.00003
Eu18 -0.00009 -0.00020 -0.00072
Eu19 0.00004 0.00080 0.00059
Eu20 0.00020 -0.00064 -0.00086
Eu21 -0.00005 0.00082 0.00046
Eu22 -0.00040 -0.00008 0.00020
Eu23 0.00045 -0.00028 0.00025
Eu24 -0.00005 0.00025 -0.00041
Eu25 -0.00017 -0.00057 0.00102
Eu26 -0.00020 -0.00001 0.00061
Eu27 -0.00054 -0.00027 -0.00030
Eu28 0.00010 -0.00075 0.00003
Eu29 0.00049 0.00024 0.00046
Eu30 0.00029 -0.00137 -0.00035
Yb1 0.00082 -0.00044 0.00007
Yb2 -0.00034 0.00053 -0.00123
Yb3 -0.00044 0.00073 0.00041
Yb4 0.00016 -0.00034 -0.00026
Yb5 0.00008 -0.00018 0.00016
Yb6 -0.00831 0.00457 -0.00091
Yb7 -0.00040 -0.00004 0.00053
Yb8 0.00037 -0.00048 0.00005
Yb9 0.00026 -0.00040 0.00020
Yb10 -0.00099 -0.00096 -0.00128
Yb11 0.00142 0.00171 0.00103
Yb12 0.00028 0.00052 0.00004
Yb13 -0.00030 -0.00014 -0.00003
Yb14 -0.00074 0.00057 0.00012
Yb15 0.00031 0.00002 -0.00024
Yb16 -0.00050 0.00020 -0.00004
Sm1 0.00020 0.00041 -0.00340
Sm2 -0.00003 -0.00124 -0.00447
Sm3 0.00026 -0.00058 0.00114
Sm4 0.03199 -0.00165 0.00057
Sm5 -0.00038 -0.00066 0.00035
Sm6 -0.01018 0.00634 -0.00164
Sm7 0.00036 0.00079 -0.00100
Sm8 -0.00590 -0.00283 0.00570

Sm4 moved by 0.00415 0.01441 -0.00001; energy -541683.673609
Eu1 0.00461 0.00152 -0.00539
Eu2 -0.00020 0.00043 0.00012
Eu3 -0.00052 0.00127 0.00012
Eu4 -0.00067 -0.00053 -0.00003
Eu5 0.00039 0.00074 0.00012
Eu6 -0.00046 -0.00180 0.00009
Eu7 -0.00004 0.00030 0.00004
Eu8 0.00008 0.00006 0.00032
Eu9 0.00004 0.00002 0.00076
Eu10 -0.00036 -0.00023 -0.00020
Eu11 -0.00017 -0.00006 0.00016
Eu12 -0.00017 0.00006 -0.00002
Eu13 -0.00013 -0.00086 0.00002
Eu14 0.00024 -0.00012 -0.00048
Eu15 -0.00029 0.00030 -0.00017
Eu16 0.00048 0.00058 0.00015
Eu17 -0.00160 -0.00172 0.00032
Eu18 0.00057 0.00039 -0.00006
Eu19 -0.00025 0.00002 0.00033
Eu20 0.00053 0.01307 0.00186
Eu21 -0.00023 0.00124 0.00022
Eu22 0.00031 0.00064 0.00071
Eu23 0.00068 0.00002 0.00023
Eu24 -0.00039 0.00002 -0.00033
Eu25 -0.00021 -0.00001 0.00043
Eu26 0.00000 -0.00053 -0.00021
Eu27 -0.00042 0.00017 -0.00045
Eu28 0.00076 0.00031 -0.00014
Eu29 0.00048 0.00045 0.00036
Eu30 0.00042 -0.00143 -0.00078
Yb1 0.00127 0.00058 -0.00014
Yb2 0.00006 -0.00018 -0.00077
Yb3 -0.00018 0.00058 -0.00001
Yb4 0.00034 -0.00035 -0.00026
Yb5 0.00011 -0.00014 -0.00034
Yb6 -0.00134 0.00146 0.00018
Yb7 0.00003 -0.00018 0.00079
Yb8 0.00004 -0.00086 -0.00006
Yb9 -0.00012 -0.00014 0.00100
Yb10 0.00175 0.01248 0.00213
Yb11 -0.00258 0.00015 -0.00081
Yb12 0.00020 0.00032 0.00033
Yb13 -0.00047 -0.00045 -0.00028
Yb14 -0.00030 0.00029 0.00040
Yb15 0.00027 0.00022 -0.00031
Yb16 -0.00005 -0.00016 -0.00031
Sm1 0.00011 -0.00027 0.00200
Sm2 0.00077 -0.00045 0.00148
Sm3 0.00043 -0.00040 0.00075
Sm4 -0.00610 -0.03314 0.00128
Sm5 0.00013 0.00158 0.00064
Sm6 -0.00184 0.00147 -0.00078
Sm7 -0.00084 -0.00003 0.00026
Sm8 0.00492 0.00318 -0.00540

Sm4 moved by -0.00415 -0.01441 0.00001; energy -541683.673708
Eu1 -0.00554 -0.00205 0.00334
Eu2 0.00009 0.00053 0.00043
Eu3 -0.00026 -0.00216 0.00134
Eu4 0.00064 0.00000 -0.00048
Eu5 0.00009 -0.00010 -0.00024
Eu6 0.00081 0.00081 -0.00020
Eu7 -0.00048 0.00031 -0.00011
Eu8 -0.00010 -0.00018 0.00031
Eu9 0.00046 -0.00118 -0.00027
Eu10 0.00019 0.00049 0.00045
Eu11 -0.00032 -0.00041 0.00037
Eu12 -0.00006 -0.00018 0.00017
Eu13 -0.00006 -0.00104 -0.00026
Eu14 -0.00037 -0.00027 -0.00060
Eu15 0.00025 0.00007 -0.00005
Eu16 -0.00006 -0.00130 -0.00024
Eu17 0.00034 0.00144 0.00011
Eu18 -0.00039 -0.00029 -0.00085
Eu19 0.00029 0.00044 -0.00016
Eu20 -0.00086 -0.01218 -0.00320
Eu21 0.00080 -0.00021 0.00102
Eu22 -0.00077 -0.00070 0.00008
Eu23 0.00051 -0.00036 0.00008
Eu24 0.00014 0.00026 -0.00027
Eu25 -0.00040 -0.00037 0.00073
Eu26 -0.00012 0.00001 0.00039
Eu27 -0.00048 -0.00041 -0.00014
Eu28 -0.00038 -0.00030 -0.00003
Eu29 0.00031 0.00026 0.00012
Eu30 -0.00043 -0.00011 -0.00021
Yb1 -0.00033 0.00024 -0.00030
Yb2 -0.00032 0.00060 -0.00094
Yb3 -0.00010 0.00047 0.00018
Yb4 0.00021 -0.00033 -0.00037
Yb5 0.00021 -0.00013 0.00014
Yb6 0.00136 -0.00100 0.00056
Yb7 0.00022 0.00021 0.00079
Yb8 -0.00049 0.00029 -0.00005
Yb9 0.00062 -0.00013 0.00044
Yb10 -0.00204 -0.01237 -0.00401
Yb11 0.00203 0.00019 0.00098
Yb12 0.00011 0.00028 0.00000
Yb13 0.00015 0.00003 0.00034
Yb14 -0.00017 0.00029 0.00047
Yb15 0.00029 -0.00004 -0.00021
Yb16 0.00006 -0.00034 -0.00035
Sm1 -0.00021 0.00145 -0.00197
Sm2 -0.00088 -0.00014 -0.00243
Sm3 0.00050 -0.00042 0.00030
Sm4 0.00719 0.03424 -0.00077
Sm5 -0.00082 -0.00196 0.00031
Sm6 0.00305 -0.00104 0.00110
Sm7 0.00019 0.00004 -0.00055
Sm8 -0.00457 -0.00137 0.00456

Sm4 moved by 0.00110 0.00364 0.01451; energy -541683.673617
Eu1 -0.00497 -0.00285 0.00156
Eu2 -0.00020 0.00059 0.00032
Eu3 0.00016 -0.00173 0.00200
Eu4 -0.00008 0.00009 -0.00052
Eu5 0.00018 0.00047 0.00003
Eu6 -0.00005 -0.00056 -0.00007
Eu7 0.00002 0.00016 0.00017
Eu8 0.00015 -0.00016 0.00039
Eu9 -0.00094 0.00097 0.00163
Eu10 -0.00042 -0.00012 -0.00047
Eu11 -0.00099 -0.00013 0.00003
Eu12 -0.00015 0.00006 0.00018
Eu13 0.00062 -0.00082 0.00006
Eu14 0.00071 -0.00010 -0.00019
Eu15 0.00006 0.00035 -0.00003
Eu16 -0.00065 0.00031 0.00096
Eu17 -0.00067 -0.00050 0.00040
Eu18 0.00104 0.00033 -0.00014
Eu19 -0.00031 0.00030 0.00032
Eu20 0.00027 0.00682 -0.00046
Eu21 0.00074 -0.00057 0.00154
Eu22 0.00031 0.00027 0.00020
Eu23 0.00060 -0.00006 0.00034
Eu24 0.00006 -0.00012 -0.00008
Eu25 -0.00038 -0.00040 0.00052
Eu26 -0.00055 -0.00040 0.00032
Eu27 -0.00066 0.00003 -0.00059
Eu28 -0.00009 0.00011 0.00010
Eu29 0.00013 0.00065 0.00028
Eu30 0.00011 -0.00112 -0.00065
Yb1 0.00054 0.00034 -0.00004
Yb2 0.00029 -0.00037 -0.00037
Yb3 -0.00053 0.00037 0.00005
Yb4 0.00036 -0.00048 -0.00019
Yb5 0.00005 -0.00030 0.00026
Yb6 0.00096 -0.00017 0.00042
Yb7 0.00037 -0.00018 0.00083
Yb8 -0.00021 -0.00050 0.00014
Yb9 0.00068 0.00008 0.00045
Yb10 0.00093 0.00578 0.00031
Yb11 -0.00167 0.00008 0.00018
Yb12 0.00012 0.00037 -0.00014
Yb13 -0.00040 -0.00014 0.00001
Yb14 0.00011 0.00036 0.00086
Yb15 0.00007 0.00009 -0.00031
Yb16 -0.00008 -0.00032 -0.00036
Sm1 0.00382 0.00115 0.01103
Sm2 0.00469 0.00137 0.01274
Sm3 0.00041 -0.00061 0.00031
Sm4 -0.00162 -0.00683 -0.03692
Sm5 -0.00002 0.00063 0.00037
Sm6 0.00186 -0.00033 -0.00081
Sm7 0.00050 0.00038 -0.00048
Sm8 -0.00523 -0.00275 0.00335

Sm4 moved by -0.00110 -0.00364 -0.01451; energy -541683.673646
Eu1 0.00401 0.00231 -0.00357
Eu2 0.00008 0.00037 0.00025
Eu3 -0.00090 0.00082 -0.00048
Eu4 0.00005 -0.00062 0.00000
Eu5 0.00032 0.00018 -0.00014
Eu6 0.00040 -0.00044 -0.00006
Eu7 -0.00054 0.00044 -0.00024
Eu8 -0.00016 0.00007 0.00023
Eu9 0.00135 -0.00207 -0.00106
Eu10 0.00026 0.00038 0.00072
Eu11 0.00049 -0.00033 0.00048
Eu12 -0.00008 -0.00019 -0.00003
Eu13 -0.00082 -0.00109 -0.00030
Eu14 -0.00085 -0.00030 -0.00088
Eu15 -0.00011 0.00002 -0.00019
Eu16 0.00114 -0.00111 -0.00115
Eu17 -0.00059 0.00025 0.00006
Eu18 -0.00085 -0.00021 -0.00077
Eu19 0.00033 0.00016 -0.00015
Eu20 -0.00059 -0.00564 -0.00077
Eu21 -0.00018 0.00161 -0.00034
Eu22 -0.00078 -0.00033 0.00059
Eu23 0.00060 -0.00027 -0.00001
Eu24 -0.00029 0.00042 -0.00053
Eu25 -0.00024 0.00001 0.00064
Eu26 0.00043 -0.00011 -0.00016
Eu27 -0.00024 -0.00028 0.00000
Eu28 0.00047 -0.00010 -0.00026
Eu29 0.00067 0.00006 0.00020
Eu30 -0.00011 -0.00042 -0.00035
Yb1 0.00040 0.00047 -0.00040
Yb2 -0.00056 0.00079 -0.00134
Yb3 0.00025 0.00070 0.00011
Yb4 0.00019 -0.00020 -0.00044
Yb5 0.00027 0.00004 -0.00049
Yb6 -0.00097 0.00067 0.00034
Yb7 -0.00012 0.00021 0.00074
Yb8 -0.00026 -0.00005 -0.00024
Yb9 -0.00013 -0.00032 0.00103
Yb10 -0.00127 -0.00602 -0.00230
Yb11 0.00113 0.00024 0.00000
Yb12 0.00020 0.00021 0.00048
Yb13 0.00007 -0.00027 0.00003
Yb14 -0.00055 0.00021 0.00000
Yb15 0.00048 0.00007 -0.00022
Yb16 0.00008 -0.00019 -0.00029
Sm1 -0.00409 -0.00001 -0.01139
Sm2 -0.00459 -0.00194 -0.01330
Sm3 0.00049 -0.00017 0.00076
Sm4 0.00268 0.00793 0.03742
Sm5 -0.00068 -0.00100 0.00058
Sm6 -0.00065 0.00078 0.00113
Sm7 -0.00113 -0.00038 0.00018
Sm8 0.00557 0.00453 -0.00425

Sm5 moved by 0.01500 -0.00004 -0.00004; energy -541683.673614
Eu1 -0.00083 -0.00031 -0.00122
Eu2 -0.00002 0.00046 -0.00008
Eu3 -0.00041 -0.00039 0.00115
Eu4 -0.00012 -0.00022 -0.00061
Eu5 0.00039 0.00033 0.00040
Eu6 0.00048 0.00013 0.00398
Eu7 -0.00009 0.00033 0.00011
Eu8 0.00017 -0.00002 0.00007
Eu9 0.00001 -0.00015 -0.00010
Eu10 0.00554 0.00412 -0.00507
Eu11 -0.00027 0.00004 0.00019
Eu12 0.00077 0.00028 0.00379
Eu13 -0.00046 -0.00044 0.00013
Eu14 0.00108 -0.00038 -0.00048
Eu15 0.00165 0.00026 -0.00013
Eu16 0.00041 -0.00009 -0.00021
Eu17 0.00786 -0.00513 0.00157
Eu18 -0.00003 0.00019 -0.00053
Eu19 -0.00042 0.00002 0.00053
Eu20 0.00064 0.00054 -0.00094
Eu21 0.00016 0.00144 0.00095
Eu22 -0.00030 -0.00018 0.00029
Eu23 0.00071 -0.00023 0.00060
Eu24 -0.00017 0.00002 -0.00047
Eu25 0.00049 -0.00028 0.00063
Eu26 0.00012 -0.00041 0.00033
Eu27 -0.00065 -0.00040 0.00002
Eu28 0.00010 0.00066 -0.00029
Eu29 0.00030 0.00048 0.00067
Eu30 0.00645 0.00299 -0.00617
Yb1 0.00157 0.00107 0.00090
Yb2 -0.00007 0.00012 -0.00117
Yb3 -0.00027 0.00041 0.00010
Yb4 -0.00014 -0.00042 -0.00085
Yb5 0.00010 -0.00004 -0.00010
Yb6 -0.00017 0.00001 0.00024
Yb7 0.00000 -0.00010 0.00069
Yb8 -0.00081 -0.00027 0.00022
Yb9 0.00032 -0.00019 0.00085
Yb10 -0.00018 -0.00056 -0.00151
Yb11 0.00073 0.00126 0.00045
Yb12 0.00013 0.00041 0.00032
Yb13 -0.00016 -0.00034 0.00005
Yb14 -0.00013 0.00039 0.00041
Yb15 0.00022 0.00007 -0.00037
Yb16 0.01092 -0.00553 0.00126
Sm1 0.00005 0.00058 0.00014
Sm2 0.00005 -0.00106 -0.00051
Sm3 0.00034 -0.00008 0.00058
Sm4 0.00056 0.00104 0.00048
Sm5 -0.03824 -0.00107 -0.00063
Sm6 0.00123 -0.00052 -0.00030
Sm7 0.00046 -0.00029 -0.00031
Sm8 -0.00001 0.00135 -0.00017

Sm5 moved by -0.01500 0.00004 0.00004; energy -541683.673649
Eu1 -0.00014 -0.00025 -0.00082
Eu2 -0.00010 0.00049 0.00065
Eu3 -0.00035 -0.00053 0.00034
Eu4 0.00009 -0.00032 0.00010
Eu5 0.00010 0.00031 -0.00050
Eu6 -0.00010 -0.00107 -0.00411
Eu7 -0.00043 0.00027 -0.00017
Eu8 -0.00017 -0.00009 0.00055
Eu9 0.00047 -0.00101 0.00060
Eu10 -0.00578 -0.00389 0.00545
Eu11 -0.00022 -0.00051 0.00033
Eu12 -0.00103 -0.00044 -0.00365
Eu13 0.00026 -0.00146 -0.00037
Eu14 -0.00123 0.00003 -0.00060
Eu15 -0.00158 0.00016 -0.00008
Eu16 0.00003 -0.00065 0.00008
Eu17 -0.00933 0.00497 -0.00116
Eu18 0.00022 -0.00008 -0.00037
Eu19 0.00046 0.00045 -0.00037
Eu20 -0.00097 0.00063 -0.00032
Eu21 0.00038 -0.00039 0.00025
Eu22 -0.00016 0.00012 0.00052
Eu23 0.00050 -0.00011 -0.00030
Eu24 -0.00007 0.00029 -0.00013
Eu25 -0.00112 -0.00011 0.00053
Eu26 -0.00023 -0.00010 -0.00015
Eu27 -0.00025 0.00016 -0.00061
Eu28 0.00028 -0.00064 0.00012
Eu29 0.00050 0.00024 -0.00018
Eu30 -0.00637 -0.00448 0.00508
Yb1 -0.00061 -0.00029 -0.00135
Yb2 -0.00019 0.00030 -0.00052
Yb3 -0.00003 0.00065 0.00007
Yb4 0.00066 -0.00025 0.00021
Yb5 0.00022 -0.00023 -0.00010
Yb6 0.00025 0.00043 0.00051
Yb7 0.00025 0.00013 0.00088
Yb8 0.00030 -0.00025 -0.00031
Yb9 0.00025 -0.00005 0.00063
Yb10 -0.00029 0.00025 -0.00050
Yb11 -0.00128 -0.00091 -0.00025
Yb12 0.00019 0.00019 -0.00002
Yb13 -0.00018 -0.00009 -0.00001
Yb14 -0.00033 0.00019 0.00045
Yb15 0.00033 0.00011 -0.00016
Yb16 -0.01062 0.00487 -0.00186
Sm1 -0.00020 0.00061 -0.00014
Sm2 -0.00010 0.00051 -0.00034
Sm3 0.00057 -0.00073 0.00048
Sm4 0.00050 0.00007 0.00004
Sm5 0.03748 0.00068 0.00158
Sm6 -0.00008 0.00099 0.00059
Sm7 -0.00110 0.00030 0.00000
Sm8 0.00038 0.00045 -0.00071

Sm5 moved by 0.00415 0.01441 -0.00001; energy -541683.673652
Eu1 -0.00071 -0.00086 -0.00180
Eu2 -0.00008 0.00045 0.00007
Eu3 -0.00035 -0.00049 0.00100
Eu4 -0.00007 -0.00020 -0.00030
Eu5 0.00042 0.00026 0.00022
Eu6 0.00084 -0.00063 0.00249
Eu7 -0.00020 0.00038 -0.00020
Eu8 -0.00008 -0.00006 0.00017
Eu9 0.00065 -0.00048 0.00018
Eu10 0.00511 0.00290 -0.00455
Eu11 -0.00019 -0.00002 0.00004
Eu12 0.00053 -0.00013 0.00297
Eu13 0.00043 -0.00181 -0.00019
Eu14 -0.00003 0.00183 -0.00093
Eu15 0.00106 0.00179 0.00006
Eu16 0.00037 -0.00002 -0.00031
Eu17 -0.00350 0.00075 -0.00026
Eu18 0.00021 0.00004 -0.00035
Eu19 -0.00025 0.00014 0.00022
Eu20 0.00047 0.00093 -0.00009
Eu21 0.00096 0.00825 0.00176
Eu22 -0.00024 -0.00018 0.00056
Eu23 0.00042 -0.00015 0.00006
Eu24 -0.00040 -0.00041 -0.00076
Eu25 0.00005 0.00066 0.00087
Eu26 -0.00011 -0.00034 -0.00008
Eu27 -0.00069 -0.00028 0.00006
Eu28 0.00084 0.00005 0.00002
Eu29 0.00044 0.00043 0.00031
Eu30 0.00577 0.00256 -0.00527
Yb1 0.00123 0.00123 -0.00080
Yb2 -0.00003 0.00016 -0.00099
Yb3 -0.00029 0.00043 -0.00003
Yb4 0.00021 -0.00056 -0.00036
Yb5 0.00004 0.00025 0.00011
Yb6 -0.00027 -0.00077 0.00017
Yb7 0.00000 0.00030 0.00107
Yb8 -0.00057 -0.00027 -0.00007
Yb9 0.00005 0.00003 0.00065
Yb10 -0.00143 0.00062 -0.00160
Yb11 0.00108 0.01259 0.00273
Yb12 0.00040 0.00021 0.00026
Yb13 -0.00027 -0.00033 -0.00013
Yb14 -0.00021 0.00039 0.00046
Yb15 0.00012 0.00014 -0.00029
Yb16 -0.00167 0.00169 -0.00021
Sm1 -0.00010 0.00081 -0.00002
Sm2 -0.00044 -0.00210 -0.00029
Sm3 0.00099 0.00126 0.00067
Sm4 0.00099 0.00232 0.00069
Sm5 -0.01178 -0.03474 0.00225
Sm6 0.00015 0.00034 0.00022
Sm7 -0.00025 0.00023 -0.00013
Sm8 0.00042 0.00028 -0.00047

Sm5 moved by -0.00415 -0.01441 0.00001; energy -541683.673634
Eu1 -0.00025 0.00033 -0.00019
Eu2 -0.00004 0.00050 0.00050
Eu3 -0.00042 -0.00043 0.00049
Eu4 0.00005 -0.00033 -0.00020
Eu5 0.00007 0.00039 -0.00032
Eu6 -0.00046 -0.00034 -0.00258
Eu7 -0.00033 0.00021 0.00015
Eu8 0.00007 -0.00005 0.00044
Eu9 -0.00017 -0.00069 0.00032
Eu10 -0.00531 -0.00262 0.00487
Eu11 -0.00031 -0.00044 0.00049
Eu12 -0.00077 0.00000 -0.00284
Eu13 -0.00064 -0.00008 -0.00005
Eu14 -0.00010 -0.00226 -0.00009
Eu15 -0.00105 -0.00140 -0.00026
Eu16 0.00007 -0.00074 0.00019
Eu17 0.00225 -0.00102 0.00071
Eu18 -0.00002 0.00007 -0.00055
Eu19 0.00029 0.00033 -0.00005
Eu20 -0.00080 0.00030 -0.00120
Eu21 -0.00039 -0.00692 -0.00051
Eu22 -0.00022 0.00012 0.00022
Eu23 0.00077 -0.00018 0.00025
Eu24 0.00016 0.00070 0.00013
Eu25 -0.00065 -0.00106 0.00027
Eu26 -0.00001 -0.00018 0.00026
Eu27 -0.00020 0.00004 -0.00065
Eu28 -0.00046 -0.00003 -0.00019
Eu29 0.00036 0.00028 0.00016
Eu30 -0.00569 -0.00407 0.00420
Yb1 -0.00029 -0.00044 0.00037
Yb2 -0.00023 0.00026 -0.00071
Yb3 -0.00001 0.00063 0.00020
Yb4 0.00034 -0.00011 -0.00026
Yb5 0.00027 -0.00052 -0.00030
Yb6 0.00034 0.00122 0.00059
Yb7 0.00025 -0.00028 0.00050
Yb8 0.00010 -0.00027 -0.00003
Yb9 0.00052 -0.00027 0.00082
Yb10 0.00101 -0.00093 -0.00039
Yb11 -0.00168 -0.01267 -0.00264
Yb12 -0.00009 0.00039 0.00005
Yb13 -0.00007 -0.00010 0.00016
Yb14 -0.00025 0.00020 0.00040
Yb15 0.00043 0.00003 -0.00024
Yb16 0.00165 -0.00217 -0.00046
Sm1 -0.00005 0.00038 -0.00001
Sm2 0.00042 0.00154 -0.00058
Sm3 -0.00007 -0.00206 0.00037
Sm4 0.00005 -0.00122 -0.00017
Sm5 0.01104 0.03440 -0.00129
Sm6 0.00100 0.00014 0.00007
Sm7 -0.00041 -0.00023 -0.00016
Sm8 -0.00003 0.00154 -0.00041

Sm5 moved by 0.00110 0.00364 0.01451; energy -541683.673603
Eu1 -0.00066 -0.00095 -0.00171
Eu2 -0.00033 0.00045 0.00042
Eu3 0.00024 -0.00025 0.00098
Eu4 -0.00018 -0.00034 -0.00019
Eu5 0.00050 0.00074 -0.00079
Eu6 0.00450 0.00089 0.01360
Eu7 -0.00036 0.00043 0.00006
Eu8 -0.00008 -0.00008 0.00034
Eu9 0.00019 -0.00057 0.00034
Eu10 -0.00418 -0.00254 0.00298
Eu11 -0.00036 -0.00042 0.00045
Eu12 0.00392 0.00095 0.01201
Eu13 -0.00005 -0.00101 -0.00025
Eu14 0.00037 -0.00075 0.00115
Eu15 0.00045 0.00073 0.00147
Eu16 0.00010 -0.00053 0.00003
Eu17 0.00025 -0.00084 0.00036
Eu18 0.00003 0.00015 -0.00053
Eu19 0.00003 0.00018 0.00003
Eu20 -0.00021 0.00109 -0.00019
Eu21 0.00054 0.00372 0.00115
Eu22 -0.00053 0.00013 0.00016
Eu23 0.00072 -0.00021 -0.00005
Eu24 -0.00028 -0.00037 -0.00109
Eu25 -0.00023 0.00018 0.00101
Eu26 0.00008 -0.00047 -0.00002
Eu27 -0.00015 0.00002 -0.00027
Eu28 0.00009 -0.00021 0.00004
Eu29 0.00089 0.00061 0.00043
Eu30 -0.00391 -0.00309 0.00251
Yb1 0.00124 0.00012 -0.00034
Yb2 -0.00044 0.00003 -0.00074
Yb3 -0.00011 0.00043 0.00030
Yb4 -0.00037 -0.00022 -0.00072
Yb5 0.00008 0.00014 -0.00012
Yb6 0.00000 0.00013 0.00029
Yb7 0.00016 0.00051 0.00100
Yb8 0.00000 -0.00039 -0.00009
Yb9 0.00053 -0.00014 0.00083
Yb10 -0.00110 0.00009 0.00005
Yb11 0.00055 0.00581 0.00165
Yb12 0.00045 0.00046 -0.00002
Yb13 -0.00010 -0.00039 0.00021
Yb14 -0.00021 0.00027 0.00060
Yb15 0.00034 0.00022 -0.00019
Yb16 0.00142 -0.00046 0.00096
Sm1 -0.00008 0.00043 -0.00015
Sm2 -0.00019 -0.00072 -0.00008
Sm3 0.00094 0.00022 0.00037
Sm4 0.00075 0.00113 0.00022
Sm5 -0.00451 -0.00682 -0.03805
Sm6 -0.00030 0.00035 0.00034
Sm7 -0.00059 0.00023 -0.00011
Sm8 0.00024 0.00082 -0.00079

Sm5 moved by -0.00110 -0.00364 -0.01451; energy -541683.673641
Eu1 -0.00029 0.00042 -0.00029
Eu2 0.00020 0.00049 0.00015
Eu3 -0.00099 -0.00066 0.00051
Eu4 0.00016 -0.00020 -0.00033
Eu5 0.00000 -0.00009 0.00069
Eu6 -0.00426 -0.00187 -0.01402
Eu7 -0.00017 0.00017 -0.00012
Eu8 0.00007 -0.00002 0.00030
Eu9 0.00030 -0.00060 0.00017
Eu10 0.00400 0.00283 -0.00270
Eu11 -0.00013 -0.00005 0.00007
Eu12 -0.00405 -0.00106 -0.01155
Eu13 -0.00015 -0.00089 0.00000
Eu14 -0.00050 0.00036 -0.00220
Eu15 -0.00048 -0.00036 -0.00169
Eu16 0.00034 -0.00023 -0.00016
Eu17 -0.00147 0.00054 0.00008
Eu18 0.00015 -0.00004 -0.00037
Eu19 0.00000 0.00028 0.00012
Eu20 -0.00011 0.00010 -0.00107
Eu21 0.00002 -0.00263 0.00006
Eu22 0.00008 -0.00019 0.00063
Eu23 0.00047 -0.00013 0.00037
Eu24 0.00003 0.00065 0.00047
Eu25 -0.00041 -0.00056 0.00019
Eu26 -0.00020 -0.00004 0.00020
Eu27 -0.00077 -0.00027 -0.00032
Eu28 0.00028 0.00022 -0.00021
Eu29 -0.00010 0.00010 0.00005
Eu30 0.00393 0.00156 -0.00351
Yb1 -0.00025 0.00064 -0.00018
Yb2 0.00016 0.00039 -0.00095
Yb3 -0.00018 0.00064 -0.00013
Yb4 0.00089 -0.00044 0.00010
Yb5 0.00024 -0.00041 -0.00008
Yb6 0.00008 0.00031 0.00047
Yb7 0.00010 -0.00048 0.00057
Yb8 -0.00047 -0.00015 -0.00002
Yb9 0.00005 -0.00010 0.00065
Yb10 0.00073 -0.00037 -0.00205
Yb11 -0.00113 -0.00553 -0.00146
Yb12 -0.00012 0.00014 0.00031
Yb13 -0.00023 -0.00004 -0.00018
Yb14 -0.00024 0.00031 0.00026
Yb15 0.00021 -0.00005 -0.00034
Yb16 -0.00144 -0.00003 -0.00161
Sm1 -0.00008 0.00077 0.00013
Sm2 0.00015 0.00014 -0.00078
Sm3 -0.00002 -0.00103 0.00067
Sm4 0.00029 -0.00003 0.00030
Sm5 0.00382 0.00648 0.03898
Sm6 0.00145 0.00012 -0.00004
Sm7 -0.00005 -0.00023 -0.00019
Sm8 0.00013 0.00101 -0.00008

Sm6 moved by 0.01500 -0.00004 -0.00004; energy -541683.673665
Eu1 -0.00047 -0.00021 -0.00059
Eu2 0.00099 0.00017 0.00049
Eu3 0.00598 0.00325 -0.00515
Eu4 -0.00071 -0.00002 -0.00130
Eu5 0.00029 0.00026 0.00025
Eu6 0.00020 0.00000 -0.00043
Eu7 -0.00031 -0.00016 0.00000
Eu8 -0.00010 -0.00004 0.00010
Eu9 0.00079 -0.00005 0.00351
Eu10 0.00006 0.00020 0.00084
Eu11 -0.00015 -0.00012 0.00016
Eu12 -0.00016 0.00001 0.00010
Eu13 0.00586 0.00267 -0.00565
Eu14 0.00019 -0.00032 -0.00102
Eu15 -0.00005 0.00008 -0.00036
Eu16 0.00068 -0.00068 -0.00023
Eu17 -0.00084 0.00005 0.00012
Eu18 -0.00005 0.00004 -0.00056
Eu19 0.00004 0.00065 0.00025
Eu20 -0.00055 0.00088 -0.00064
Eu21 0.00048 0.00010 0.00096
Eu22 -0.00047 -0.00038 0.00072
Eu23 0.00017 -0.00034 -0.00006
Eu24 -0.00018 0.00031 -0.00048
Eu25 -0.00003 -0.00030 0.00062
Eu26 -0.00014 -0.00021 0.00036
Eu27 -0.00049 -0.00015 -0.00063
Eu28 0.00003 -0.00078 0.00003
Eu29 0.00017 -0.00001 0.00045
Eu30 -0.00028 -0.00020 -0.00036
Yb1 0.00901 -0.00470 0.00105
Yb2 -0.00014 0.00022 -0.00056
Yb3 -0.00013 0.00067 0.00060
Yb4 0.00017 -0.00030 -0.00051
Yb5 0.00030 -0.00021 -0.00010
Yb6 0.00020 0.00105 0.00004
Yb7 0.00027 -0.00049 0.00084
Yb8 0.00068 0.00089 0.00008
Yb9 0.00064 0.00117 0.00119
Yb10 -0.00086 -0.00029 -0.00142
Yb11 0.00003 0.00016 0.00055
Yb12 0.00060 0.00050 -0.00026
Yb13 -0.00016 -0.00043 0.00001
Yb14 0.00190 0.00085 0.00427
Yb15 0.00030 0.00028 -0.00024
Yb16 0.00001 0.00082 0.00150
Sm1 0.00093 0.00005 -0.00144
Sm2 0.00029 -0.00027 -0.00072
Sm3 -0.00042 -0.00114 0.00161
Sm4 0.01127 -0.00512 0.00219
Sm5 0.00031 -0.00081 -0.00033
Sm6 -0.03588 0.00097 0.00061
Sm7 -0.00028 0.00041 -0.00053
Sm8 0.00009 0.00092 -0.00009

Sm6 moved by -0.01500 0.00004 0.00004; energy -541683.673620
Eu1 -0.00050 -0.00034 -0.00142
Eu2 -0.00111 0.00074 0.00012
Eu3 -0.00667 -0.00410 0.00653
Eu4 0.00071 -0.00052 0.00079
Eu5 0.00020 0.00040 -0.00037
Eu6 0.00016 -0.00099 0.00030
Eu7 -0.00022 0.00075 -0.00005
Eu8 0.00009 -0.00007 0.00052
Eu9 -0.00034 -0.00115 -0.00305
Eu10 -0.00021 0.00009 -0.00058
Eu11 -0.00035 -0.00035 0.00036
Eu12 -0.00006 -0.00013 0.00005
Eu13 -0.00614 -0.00463 0.00551
Eu14 -0.00034 -0.00006 -0.00004
Eu15 0.00002 0.00030 0.00014
Eu16 -0.00024 -0.00008 0.00010
Eu17 -0.00042 -0.00031 0.00034
Eu18 0.00023 0.00007 -0.00034
Eu19 0.00000 -0.00018 -0.00009
Eu20 0.00024 0.00033 -0.00062
Eu21 0.00006 0.00097 0.00024
Eu22 0.00001 0.00032 0.00006
Eu23 0.00102 0.00001 0.00038
Eu24 -0.00007 -0.00002 -0.00013
Eu25 -0.00058 -0.00008 0.00053
Eu26 0.00003 -0.00031 -0.00018
Eu27 -0.00041 -0.00009 0.00003
Eu28 0.00037 0.00082 -0.00019
Eu29 0.00062 0.00072 0.00003
Eu30 0.00027 -0.00137 -0.00063
Yb1 -0.00833 0.00566 -0.00151
Yb2 -0.00012 0.00020 -0.00113
Yb3 -0.00015 0.00039 -0.00042
Yb4 0.00037 -0.00037 -0.00012
Yb5 0.00002 -0.00007 -0.00011
Yb6 -0.00013 -0.00060 0.00071
Yb7 -0.00014 0.00046 0.00068
Yb8 -0.00117 -0.00148 -0.00020
Yb9 -0.00004 -0.00134 0.00031
Yb10 0.00062 0.00008 -0.00052
Yb11 -0.00057 0.00014 -0.00039
Yb12 -0.00028 0.00009 0.00057
Yb13 -0.00018 0.00000 0.00002
Yb14 -0.00232 -0.00026 -0.00341
Yb15 0.00025 -0.00011 -0.00028
Yb16 -0.00001 -0.00131 -0.00215
Sm1 -0.00109 0.00110 0.00140
Sm2 -0.00035 -0.00032 -0.00015
Sm3 0.00136 0.00033 -0.00056
Sm4 -0.00999 0.00608 -0.00163
Sm5 -0.00101 0.00044 0.00127
Sm6 0.03705 -0.00053 -0.00029
Sm7 -0.00037 -0.00039 0.00022
Sm8 0.00027 0.00095 -0.00080

Sm6 moved by 0.00415 0.01441 -0.00001; energy -541683.673681
Eu1 -0.00061 -0.00048 -0.00101
Eu2 -0.00001 0.00177 0.00026
Eu3 0.00537 0.00213 -0.00446
Eu4 0.00012 -0.00028 -0.00037
Eu5 -0.00007 0.00035 -0.00001
Eu6 0.00060 -0.00035 -0.00018
Eu7 -0.00076 0.00022 0.00007
Eu8 -0.00017 -0.00017 0.00012
Eu9 0.00083 -0.00068 0.00240
Eu10 0.00007 0.00016 0.00049
Eu11 -0.00035 -0.00018 0.00052
Eu12 0.00006 0.00001 0.00006
Eu13 0.00522 0.00146 -0.00440
Eu14 0.00003 -0.00040 -0.00055
Eu15 -0.00018 0.00061 0.00008
Eu16 0.00007 -0.00034 0.00007
Eu17 -0.00046 0.00122 -0.00016
Eu18 0.00003 -0.00052 -0.00108
Eu19 0.00045 0.00114 0.00021
Eu20 0.00021 -0.00026 -0.00062
Eu21 0.00014 0.00067 0.00024
Eu22 -0.00069 -0.00121 0.00081
Eu23 0.00019 -0.00068 0.00002
Eu24 0.00004 0.00009 -0.00018
Eu25 -0.00032 -0.00013 0.00047
Eu26 -0.00012 -0.00038 0.00033
Eu27 -0.00052 0.00010 -0.00013
Eu28 -0.00042 -0.00162 0.00014
Eu29 0.00030 0.00008 0.00015
Eu30 0.00043 -0.00138 -0.00043
Yb1 -0.00139 0.00201 0.00001
Yb2 -0.00009 0.00017 -0.00045
Yb3 0.00004 0.00057 0.00040
Yb4 0.00018 -0.00025 -0.00045
Yb5 0.00004 -0.00032 -0.00059
Yb6 0.00066 0.00063 0.00010
Yb7 -0.00059 0.00062 0.00063
Yb8 0.00071 0.01092 0.00268
Yb9 0.00195 0.01511 0.00444
Yb10 -0.00117 0.00004 -0.00141
Yb11 -0.00050 -0.00012 0.00004
Yb12 -0.00004 0.00021 0.00010
Yb13 -0.00024 0.00041 0.00033
Yb14 0.00054 0.00139 0.00225
Yb15 0.00033 0.00028 -0.00031
Yb16 0.00090 0.00006 -0.00157
Sm1 0.00063 0.00169 -0.00004
Sm2 0.00011 -0.00036 -0.00033
Sm3 -0.00045 -0.00057 0.00113
Sm4 -0.00237 0.00193 -0.00008
Sm5 -0.00090 -0.00006 0.00034
Sm6 -0.00890 -0.03746 0.00059
Sm7 0.00023 0.00041 -0.00054
Sm8 0.00089 0.00165 -0.00024

Sm6 moved by -0.00415 -0.01441 0.00001; energy -541683.673570
Eu1 -0.00035 -0.00006 -0.00100
Eu2 -0.00011 -0.00078 0.00027
Eu3 -0.00607 -0.00302 0.00587
Eu4 -0.00013 -0.00026 -0.00016
Eu5 0.00058 0.00031 -0.00010
Eu6 -0.00025 -0.00062 0.00005
Eu7 0.00022 0.00038 -0.00013
Eu8 0.00016 0.00007 0.00052
Eu9 -0.00038 -0.00050 -0.00190
Eu10 -0.00023 0.00013 -0.00023
Eu11 -0.00014 -0.00028 0.00000
Eu12 -0.00028 -0.00014 0.00009
Eu13 -0.00544 -0.00339 0.00418
Eu14 -0.00017 0.00002 -0.00050
Eu15 0.00014 -0.00024 -0.00029
Eu16 0.00038 -0.00043 -0.00020
Eu17 -0.00078 -0.00150 0.00063
Eu18 0.00015 0.00065 0.00017
Eu19 -0.00042 -0.00067 -0.00006
Eu20 -0.00052 0.00147 -0.00064
Eu21 0.00041 0.00040 0.00096
Eu22 0.00023 0.00112 -0.00001
Eu23 0.00100 0.00033 0.00031
Eu24 -0.00028 0.00020 -0.00043
Eu25 -0.00030 -0.00025 0.00068
Eu26 0.00001 -0.00013 -0.00015
Eu27 -0.00039 -0.00034 -0.00047
Eu28 0.00081 0.00167 -0.00030
Eu29 0.00049 0.00062 0.00033
Eu30 -0.00044 -0.00018 -0.00056
Yb1 0.00235 -0.00123 -0.00044
Yb2 -0.00019 0.00025 -0.00125
Yb3 -0.00033 0.00049 -0.00023
Yb4 0.00036 -0.00043 -0.00017
Yb5 0.00028 0.00004 0.00039
Yb6 -0.00058 -0.00018 0.00066
Yb7 0.00079 -0.00064 0.00091
Yb8 -0.00116 -0.01110 -0.00268
Yb9 -0.00140 -0.01579 -0.00308
Yb10 0.00085 -0.00027 -0.00056
Yb11 -0.00007 0.00042 0.00014
Yb12 0.00036 0.00039 0.00021
Yb13 -0.00010 -0.00084 -0.00030
Yb14 -0.00097 -0.00081 -0.00135
Yb15 0.00022 -0.00011 -0.00022
Yb16 -0.00088 -0.00055 0.00091
Sm1 -0.00078 -0.00046 0.00004
Sm2 -0.00017 -0.00021 -0.00052
Sm3 0.00137 -0.00024 -0.00008
Sm4 0.00334 -0.00082 0.00057
Sm5 0.00019 -0.00032 0.00059
Sm6 0.01004 0.03796 -0.00031
Sm7 -0.00087 -0.00039 0.00025
Sm8 -0.00049 0.00013 -0.00056

Sm6 moved by 0.00110 0.00364 0.01451; energy -541683.673673
Eu1 -0.00040 -0.00025 -0.00111
Eu2 -0.00002 0.00124 0.00078
Eu3 -0.00467 -0.00319 0.00427
Eu4 -0.00071 -0.00011 -0.00099
Eu5 0.00058 -0.00005 -0.00004
Eu6 0.00024 -0.00068 -0.00029
Eu7 -0.00025 0.00052 -0.00024
Eu8 -0.00007 -0.00001 0.00050
Eu9 0.00427 0.00132 0.01177
Eu10 0.00046 0.00003 0.00036
Eu11 -0.00025 -0.00016 0.00057
Eu12 0.00003 -0.00003 0.00019
Eu13 -0.00476 -0.00356 0.00282
Eu14 -0.00066 -0.00035 -0.00028
Eu15 -0.00014 0.00051 -0.00013
Eu16 0.00002 -0.00019 0.00001
Eu17 -0.00050 0.00041 -0.00027
Eu18 -0.00037 -0.00078 -0.00131
Eu19 0.00054 0.00059 -0.00013
Eu20 0.00004 0.00050 -0.00049
Eu21 0.00027 0.00058 0.00059
Eu22 -0.00038 -0.00039 0.00042
Eu23 0.00018 -0.00046 -0.00067
Eu24 -0.00017 0.00020 -0.00025
Eu25 -0.00032 -0.00018 0.00070
Eu26 0.00020 -0.00022 -0.00030
Eu27 -0.00074 0.00018 0.00003
Eu28 0.00024 -0.00041 -0.00026
Eu29 0.00059 -0.00008 0.00069
Eu30 0.00002 -0.00102 -0.00052
Yb1 0.00122 0.00062 0.00099
Yb2 0.00016 0.00026 -0.00147
Yb3 0.00042 0.00068 0.00035
Yb4 -0.00009 -0.00020 -0.00044
Yb5 0.00050 -0.00030 0.00049
Yb6 0.00006 0.00040 0.00058
Yb7 -0.00063 -0.00007 0.00176
Yb8 0.00010 0.00464 0.00162
Yb9 0.00126 0.00705 0.00284
Yb10 -0.00123 -0.00053 -0.00026
Yb11 0.00001 -0.00021 0.00005
Yb12 -0.00053 0.00010 0.00061
Yb13 -0.00032 0.00050 0.00021
Yb14 0.00388 0.00211 0.01270
Yb15 0.00023 0.00007 -0.00033
Yb16 0.00144 -0.00138 -0.00159
Sm1 0.00068 0.00108 0.00094
Sm2 -0.00021 0.00006 -0.00025
Sm3 0.00116 -0.00009 0.00009
Sm4 0.00151 -0.00055 -0.00057
Sm5 -0.00092 0.00004 0.00061
Sm6 -0.00160 -0.00894 -0.03628
Sm7 -0.00081 -0.00019 0.00015
Sm8 0.00050 0.00077 0.00062

Sm6 moved by -0.00110 -0.00364 -0.01451; energy -541683.673594
Eu1 -0.00055 -0.00030 -0.00091
Eu2 -0.00010 -0.00028 -0.00021
Eu3 0.00390 0.00229 -0.00278
Eu4 0.00070 -0.00043 0.00049
Eu5 -0.00009 0.00071 -0.00007
Eu6 0.00012 -0.00029 0.00016
Eu7 -0.00028 0.00008 0.00018
Eu8 0.00006 -0.00010 0.00012
Eu9 -0.00368 -0.00244 -0.01098
Eu10 -0.00062 0.00026 -0.00009
Eu11 -0.00024 -0.00030 -0.00004
Eu12 -0.00026 -0.00010 -0.00004
Eu13 0.00456 0.00162 -0.00305
Eu14 0.00052 -0.00004 -0.00077
Eu15 0.00011 -0.00014 -0.00009
Eu16 0.00042 -0.00057 -0.00014
Eu17 -0.00077 -0.00068 0.00072
Eu18 0.00057 0.00092 0.00043
Eu19 -0.00049 -0.00014 0.00028
Eu20 -0.00036 0.00069 -0.00077
Eu21 0.00028 0.00047 0.00061
Eu22 -0.00009 0.00033 0.00037
Eu23 0.00102 0.00011 0.00099
Eu24 -0.00007 0.00009 -0.00036
Eu25 -0.00029 -0.00020 0.00046
Eu26 -0.00031 -0.00030 0.00047
Eu27 -0.00016 -0.00043 -0.00063
Eu28 0.00014 0.00043 0.00010
Eu29 0.00020 0.00079 -0.00022
Eu30 -0.00004 -0.00052 -0.00047
Yb1 -0.00022 0.00014 -0.00144
Yb2 -0.00043 0.00016 -0.00021
Yb3 -0.00071 0.00038 -0.00019
Yb4 0.00064 -0.00047 -0.00017
Yb5 -0.00018 0.00004 -0.00070
Yb6 0.00003 0.00005 0.00018
Yb7 0.00088 0.00009 -0.00020
Yb8 -0.00056 -0.00513 -0.00172
Yb9 -0.00069 -0.00734 -0.00135
Yb10 0.00090 0.00027 -0.00170
Yb11 -0.00057 0.00052 0.00012
Yb12 0.00086 0.00050 -0.00030
Yb13 -0.00001 -0.00093 -0.00018
Yb14 -0.00447 -0.00158 -0.01223
Yb15 0.00032 0.00010 -0.00019
Yb16 -0.00145 0.00091 0.00099
Sm1 -0.00077 0.00004 -0.00101
Sm2 0.00013 -0.00062 -0.00061
Sm3 -0.00025 -0.00073 0.00097
Sm4 -0.00055 0.00168 0.00106
Sm5 0.00021 -0.00042 0.00034
Sm6 0.00273 0.00945 0.03661
Sm7 0.00017 0.00019 -0.00045
Sm8 -0.00012 0.00106 -0.00149

Sm7 moved by 0.01500 -0.00004 -0.00004; energy -541683.673647
Eu1 -0.00039 -0.00017 -0.00127
Eu2 -0.00015 0.00046 0.00051
Eu3 -0.00049 -0.00060 0.00107
Eu4 -0.00024 -0.00038 -0.00020
Eu5 0.00026 0.00019 -0.00044
Eu6 0.00038 -0.00034 0.00006
Eu7 -0.00057 0.00056 -0.00041
Eu8 0.00140 -0.00072 -0.00108
Eu9 0.00031 -0.00079 0.00033
Eu10 -0.00021 0.00017 0.00023
Eu11 -0.00002 -0.00046 0.00004
Eu12 -0.00038 0.00062 -0.00025
Eu13 -0.00017 -0.00104 0.00048
Eu14 -0.00014 0.00000 -0.00062
Eu15 0.00104 0.00041 0.00003
Eu16 0.00046 -0.00037 0.00001
Eu17 -0.00009 -0.00031 0.00028
Eu18 0.00003 -0.00013 -0.00047
Eu19 -0.00004 0.00023 0.00002
Eu20 0.00000 0.00057 -0.00100
Eu21 0.00069 0.00056 0.00135
Eu22 -0.00030 -0.00001 0.00031
Eu23 -0.00003 0.00077 0.00027
Eu24 -0.00017 0.00004 -0.00007
Eu25 0.00973 -0.00550 0.00232
Eu26 -0.00055 0.00084 0.00034
Eu27 -0.00062 0.00021 -0.00007
Eu28 0.00100 0.00063 0.00365
Eu29 0.00603 0.00398 -0.00533
Eu30 -0.00014 -0.00056 -0.00015
Yb1 0.00061 0.00033 -0.00037
Yb2 0.00054 0.00068 -0.00121
Yb3 -0.00017 0.00046 0.00014
Yb4 0.00043 -0.00060 -0.00043
Yb5 0.00130 -0.00062 0.00005
Yb6 -0.00018 0.00026 0.00045
Yb7 0.00012 0.00000 0.00096
Yb8 -0.00029 -0.00037 -0.00021
Yb9 0.00045 -0.00006 0.00064
Yb10 -0.00015 -0.00026 -0.00124
Yb11 -0.00011 -0.00038 0.00070
Yb12 0.00022 0.00008 0.00045
Yb13 -0.00002 -0.00014 0.00048
Yb14 -0.00035 0.00055 0.00023
Yb15 0.00176 0.00087 0.00275
Yb16 -0.00006 -0.00033 -0.00027
Sm1 0.00015 0.00053 0.00001
Sm2 0.00042 0.00123 -0.00133
Sm3 0.00735 -0.00456 0.00178
Sm4 -0.00016 0.00021 0.00124
Sm5 0.00043 -0.00033 0.00018
Sm6 0.00062 0.00079 -0.00051
Sm7 -0.03473 -0.00115 0.00015
Sm8 0.00524 0.00383 -0.00472

Sm7 moved by -0.01500 0.00004 0.00004; energy -541683.673669
Eu1 -0.00058 -0.00037 -0.00075
Eu2 0.00004 0.00050 0.00007
Eu3 -0.00027 -0.00031 0.00042
Eu4 0.00021 -0.00015 -0.00031
Eu5 0.00024 0.00047 0.00033
Eu6 -0.00002 -0.00064 -0.00019
Eu7 0.00004 0.00004 0.00035
Eu8 -0.00142 0.00062 0.00172
Eu9 0.00018 -0.00039 0.00017
Eu10 0.00005 0.00012 0.00004
Eu11 -0.00047 -0.00001 0.00048
Eu12 0.00014 -0.00076 0.00041
Eu13 -0.00003 -0.00090 -0.00069
Eu14 0.00001 -0.00043 -0.00046
Eu15 -0.00114 -0.00011 -0.00027
Eu16 -0.00002 -0.00040 -0.00013
Eu17 -0.00118 0.00003 0.00017
Eu18 0.00016 0.00024 -0.00043
Eu19 0.00006 0.00021 0.00013
Eu20 -0.00032 0.00063 -0.00027
Eu21 -0.00018 0.00050 -0.00015
Eu22 -0.00016 -0.00006 0.00048
Eu23 0.00126 -0.00106 0.00007
Eu24 -0.00005 0.00025 -0.00055
Eu25 -0.01016 0.00498 -0.00111
Eu26 0.00041 -0.00140 -0.00017
Eu27 -0.00030 -0.00046 -0.00052
Eu28 -0.00060 -0.00062 -0.00381
Eu29 -0.00530 -0.00331 0.00589
Eu30 0.00014 -0.00098 -0.00083
Yb1 0.00033 0.00048 -0.00006
Yb2 -0.00080 -0.00028 -0.00048
Yb3 -0.00013 0.00060 0.00003
Yb4 0.00012 -0.00006 -0.00019
Yb5 -0.00082 0.00042 -0.00020
Yb6 0.00027 0.00019 0.00032
Yb7 0.00013 0.00004 0.00061
Yb8 -0.00020 -0.00016 0.00011
Yb9 0.00014 -0.00018 0.00086
Yb10 -0.00021 0.00000 -0.00074
Yb11 -0.00046 0.00068 -0.00053
Yb12 0.00011 0.00052 -0.00015
Yb13 -0.00032 -0.00029 -0.00044
Yb14 -0.00011 0.00004 0.00062
Yb15 -0.00122 -0.00070 -0.00330
Yb16 0.00007 -0.00017 -0.00039
Sm1 -0.00028 0.00067 -0.00004
Sm2 -0.00045 -0.00183 0.00047
Sm3 -0.00664 0.00392 -0.00076
Sm4 0.00119 0.00089 -0.00072
Sm5 -0.00113 -0.00005 0.00078
Sm6 0.00053 -0.00033 0.00079
Sm7 0.03396 0.00119 -0.00053
Sm8 -0.00478 -0.00192 0.00374

Sm7 moved by 0.00415 0.01441 -0.00001; energy -541683.673624
Eu1 -0.00039 -0.00007 -0.00103
Eu2 -0.00011 0.00023 0.00062
Eu3 -0.00051 -0.00069 0.00062
Eu4 -0.00027 -0.00045 -0.00005
Eu5 0.00018 0.00016 -0.00049
Eu6 0.00020 -0.00067 0.00000
Eu7 -0.00003 0.00042 0.00008
Eu8 0.00028 0.00063 0.00092
Eu9 -0.00029 -0.00172 0.00043
Eu10 -0.00017 -0.00014 0.00009
Eu11 -0.00037 -0.00017 0.00030
Eu12 0.00024 0.00013 0.00010
Eu13 -0.00011 0.00095 -0.00099
Eu14 0.00026 -0.00094 -0.00042
Eu15 0.00108 0.00059 -0.00006
Eu16 0.00024 -0.00018 -0.00022
Eu17 -0.00082 0.00040 0.00070
Eu18 -0.00021 -0.00065 -0.00116
Eu19 -0.00007 0.00037 -0.00010
Eu20 -0.00007 0.00052 -0.00086
Eu21 0.00025 0.00043 0.00046
Eu22 -0.00014 -0.00011 0.00040
Eu23 0.00149 0.00866 0.00166
Eu24 0.00000 -0.00002 0.00012
Eu25 -0.00324 0.00099 0.00008
Eu26 0.00164 0.01540 0.00376
Eu27 -0.00030 0.00084 -0.00032
Eu28 0.00102 -0.00050 0.00262
Eu29 0.00549 0.00324 -0.00468
Eu30 0.00004 -0.00075 -0.00026
Yb1 0.00034 0.00037 -0.00031
Yb2 0.00034 -0.00098 0.00090
Yb3 -0.00019 0.00075 0.00032
Yb4 0.00008 -0.00127 -0.00059
Yb5 0.00003 0.00086 0.00005
Yb6 -0.00007 0.00020 0.00050
Yb7 0.00010 -0.00008 0.00059
Yb8 -0.00032 -0.00051 -0.00022
Yb9 0.00060 0.00008 0.00060
Yb10 -0.00019 0.00000 -0.00100
Yb11 -0.00056 -0.00010 0.00009
Yb12 -0.00005 0.00033 0.00034
Yb13 0.00003 -0.00013 0.00027
Yb14 -0.00004 0.00049 0.00024
Yb15 0.00116 0.00126 0.00130
Yb16 0.00022 0.00048 -0.00014
Sm1 -0.00009 0.00063 -0.00015
Sm2 0.00110 0.00045 -0.00071
Sm3 -0.00101 0.00080 0.00050
Sm4 -0.00042 0.00064 0.00092
Sm5 -0.00042 0.00009 0.00056
Sm6 0.00097 0.00068 -0.00033
Sm7 -0.01106 -0.03491 -0.00234
Sm8 0.00420 0.00289 -0.00383

Sm7 moved by -0.00415 -0.01441 0.00001; energy -541683.673661
Eu1 -0.00058 -0.00048 -0.00099
Eu2 -0.00001 0.00072 -0.00003
Eu3 -0.00025 -0.00023 0.00087
Eu4 0.00024 -0.00008 -0.00046
Eu5 0.00032 0.00049 0.00039
Eu6 0.00015 -0.00029 -0.00013
Eu7 -0.00048 0.00018 -0.00012
Eu8 -0.00027 -0.00076 -0.00033
Eu9 0.00075 0.00053 0.00008
Eu10 0.00000 0.00043 0.00018
Eu11 -0.00013 -0.00029 0.00022
Eu12 -0.00048 -0.00027 0.00006
Eu13 -0.00012 -0.00281 0.00070
Eu14 -0.00039 0.00053 -0.00065
Eu15 -0.00115 -0.00023 -0.00016
Eu16 0.00020 -0.00058 0.00009
Eu17 -0.00045 -0.00068 -0.00023
Eu18 0.00039 0.00074 0.00024
Eu19 0.00011 0.00008 0.00027
Eu20 -0.00025 0.00067 -0.00041
Eu21 0.00030 0.00065 0.00073
Eu22 -0.00033 0.00006 0.00038
Eu23 -0.00030 -0.00926 -0.00139
Eu24 -0.00025 0.00030 -0.00073
Eu25 0.00259 -0.00133 0.00106
Eu26 -0.00173 -0.01557 -0.00348
Eu27 -0.00060 -0.00110 -0.00027
Eu28 -0.00061 0.00053 -0.00276
Eu29 -0.00476 -0.00253 0.00522
Eu30 -0.00005 -0.00080 -0.00073
Yb1 0.00059 0.00044 -0.00013
Yb2 -0.00061 0.00135 -0.00259
Yb3 -0.00011 0.00032 -0.00015
Yb4 0.00047 0.00061 -0.00004
Yb5 0.00036 -0.00109 -0.00023
Yb6 0.00015 0.00025 0.00025
Yb7 0.00016 0.00012 0.00098
Yb8 -0.00015 -0.00002 0.00013
Yb9 -0.00003 -0.00032 0.00089
Yb10 -0.00016 -0.00027 -0.00099
Yb11 -0.00001 0.00041 0.00008
Yb12 0.00037 0.00026 -0.00004
Yb13 -0.00036 -0.00031 -0.00023
Yb14 -0.00043 0.00009 0.00062
Yb15 -0.00063 -0.00107 -0.00190
Yb16 -0.00020 -0.00099 -0.00051
Sm1 -0.00005 0.00056 0.00014
Sm2 -0.00116 -0.00103 -0.00014
Sm3 0.00199 -0.00162 0.00059
Sm4 0.00145 0.00047 -0.00039
Sm5 -0.00028 -0.00046 0.00039
Sm6 0.00018 -0.00022 0.00060
Sm7 0.01040 0.03485 0.00201
Sm8 -0.00377 -0.00105 0.00293

Sm7 moved by 0.00110 0.00364 0.01451; energy -541683.673634
Eu1 -0.00059 0.00005 -0.00102
Eu2 0.00046 0.00069 -0.00061
Eu3 -0.00026 -0.00086 0.00119
Eu4 0.00029 -0.00026 -0.00039
Eu5 -0.00005 0.00032 -0.00022
Eu6 0.00030 -0.00057 0.00010
Eu7 -0.00078 0.00045 -0.00051
Eu8 -0.00074 0.00083 0.00243
Eu9 -0.00001 -0.00100 0.00046
Eu10 -0.00003 0.00029 0.00008
Eu11 -0.00021 -0.00041 0.00038
Eu12 -0.00061 0.00000 0.00021
Eu13 0.00040 -0.00147 0.00152
Eu14 -0.00004 -0.00024 -0.00035
Eu15 0.00028 0.00025 0.00079
Eu16 0.00022 -0.00050 0.00007
Eu17 -0.00074 0.00020 0.00086
Eu18 -0.00026 -0.00057 -0.00099
Eu19 -0.00055 0.00023 -0.00055
Eu20 -0.00052 0.00048 -0.00028
Eu21 0.00067 0.00049 0.00054
Eu22 -0.00026 -0.00009 0.00025
Eu23 0.00103 0.00395 0.00021
Eu24 0.00027 0.00034 -0.00008
Eu25 0.00057 -0.00093 0.00044
Eu26 0.00089 0.00630 0.00095
Eu27 -0.00069 0.00021 -0.00030
Eu28 0.00394 0.00136 0.01219
Eu29 -0.00319 -0.00242 0.00345
Eu30 0.00041 -0.00057 -0.00032
Yb1 0.00022 0.00044 -0.00012
Yb2 -0.00036 0.00218 -0.00104
Yb3 -0.00012 0.00066 0.00017
Yb4 0.00014 -0.00041 -0.00039
Yb5 -0.00031 -0.00012 0.00049
Yb6 -0.00007 0.00018 0.00057
Yb7 0.00029 -0.00015 0.00100
Yb8 -0.00020 -0.00029 -0.00008
Yb9 0.00064 0.00024 0.00068
Yb10 -0.00010 0.00008 -0.00097
Yb11 -0.00013 0.00015 -0.00004
Yb12 0.00028 0.00031 0.00014
Yb13 0.00042 -0.00006 0.00024
Yb14 -0.00029 0.00007 0.00051
Yb15 0.00404 0.00147 0.01202
Yb16 0.00010 -0.00005 -0.00034
Sm1 -0.00022 0.00092 -0.00023
Sm2 -0.00030 -0.00026 -0.00022
Sm3 0.00132 -0.00096 0.00025
Sm4 0.00109 0.00075 -0.00002
Sm5 -0.00052 -0.00006 0.00054
Sm6 0.00032 0.00006 0.00042
Sm7 -0.00290 -0.01111 -0.03665
Sm8 -0.00349 -0.00069 0.00244

Sm7 moved by -0.00110 -0.00364 -0.01451; energy -541683.673626
Eu1 -0.00038 -0.00060 -0.00101
Eu2 -0.00057 0.00027 0.00115
Eu3 -0.00051 -0.00005 0.00029
Eu4 -0.00031 -0.00027 -0.00013
Eu5 0.00055 0.00034 0.00010
Eu6 0.00005 -0.00041 -0.00023
Eu7 0.00024 0.00016 0.00044
Eu8 0.00067 -0.00090 -0.00173
Eu9 0.00049 -0.00017 0.00004
Eu10 -0.00012 -0.00002 0.00018
Eu11 -0.00028 -0.00005 0.00015
Eu12 0.00039 -0.00014 -0.00005
Eu13 -0.00062 -0.00045 -0.00176
Eu14 -0.00009 -0.00015 -0.00070
Eu15 -0.00031 0.00011 -0.00101
Eu16 0.00022 -0.00027 -0.00021
Eu17 -0.00050 -0.00052 -0.00043
Eu18 0.00044 0.00066 0.00006
Eu19 0.00058 0.00022 0.00070
Eu20 0.00021 0.00072 -0.00098
Eu21 -0.00012 0.00058 0.00065
Eu22 -0.00019 0.00003 0.00053
Eu23 0.00016 -0.00430 0.00010
Eu24 -0.00051 -0.00004 -0.00052
Eu25 -0.00124 0.00059 0.00073
Eu26 -0.00100 -0.00678 -0.00078
Eu27 -0.00023 -0.00047 -0.00030
Eu28 -0.00368 -0.00140 -0.01269
Eu29 0.00396 0.00311 -0.00295
Eu30 -0.00042 -0.00098 -0.00067
Yb1 0.00071 0.00036 -0.00031
Yb2 0.00009 -0.00176 -0.00062
Yb3 -0.00017 0.00041 0.00001
Yb4 0.00041 -0.00025 -0.00023
Yb5 0.00065 -0.00015 -0.00069
Yb6 0.00018 0.00026 0.00019
Yb7 -0.00003 0.00018 0.00057
Yb8 -0.00027 -0.00022 -0.00001
Yb9 -0.00008 -0.00050 0.00082
Yb10 -0.00026 -0.00035 -0.00101
Yb11 -0.00043 0.00017 0.00021
Yb12 0.00004 0.00029 0.00017
Yb13 -0.00075 -0.00038 -0.00020
Yb14 -0.00017 0.00051 0.00035
Yb15 -0.00336 -0.00128 -0.01216
Yb16 -0.00009 -0.00044 -0.00031
Sm1 0.00008 0.00029 0.00022
Sm2 0.00024 -0.00031 -0.00064
Sm3 -0.00038 0.00015 0.00083
Sm4 -0.00005 0.00036 0.00051
Sm5 -0.00018 -0.00032 0.00041
Sm6 0.00084 0.00042 -0.00014
Sm7 0.00228 0.01108 0.03625
Sm8 0.00390 0.00255 -0.00330

Sm8 moved by 0.01500 -0.00004 -0.00004; energy -541683.673637
Eu1 -0.00047 -0.00053 -0.00058
Eu2 -0.00012 0.00029 0.00008
Eu3 -0.00038 -0.00012 0.00026
Eu4 0.00008 -0.00014 -0.00023
Eu5 0.00027 0.00023 -0.00009
Eu6 0.00029 -0.00043 0.00009
Eu7 -0.00053 0.00010 0.00020
Eu8 0.00011 0.00000 -0.00010
Eu9 -0.00016 0.00096 0.00073
Eu10 -0.00013 0.00052 0.00022
Eu11 -0.00029 0.00009 0.00072
Eu12 0.00002 -0.00037 0.00032
Eu13 0.00927 -0.00620 0.00151
Eu14 0.00045 -0.00013 -0.00063
Eu15 -0.00017 0.00083 -0.00040
Eu16 0.00035 -0.00036 -0.00064
Eu17 -0.00113 0.00097 0.00026
Eu18 -0.00002 -0.00024 -0.00043
Eu19 0.00022 0.00060 0.00036
Eu20 0.00102 0.00005 -0.00108
Eu21 0.00966 -0.00479 0.00213
Eu22 -0.00038 -0.00021 0.00003
Eu23 0.00085 -0.00065 0.00043
Eu24 -0.00067 0.00019 -0.00106
Eu25 -0.00009 -0.00016 0.00081
Eu26 0.00093 -0.00085 -0.00052
Eu27 -0.00051 -0.00037 -0.00072
Eu28 0.00228 0.00096 0.00054
Eu29 0.00026 0.00020 0.00065
Eu30 0.00023 -0.00121 -0.00061
Yb1 0.00079 0.00004 0.00001
Yb2 -0.00013 0.00078 -0.00127
Yb3 0.00001 0.00074 -0.00001
Yb4 0.00012 -0.00032 -0.00027
Yb5 0.00137 0.00020 0.00317
Yb6 0.00049 -0.00002 0.00035
Yb7 -0.00048 0.00016 0.00020
Yb8 -0.00041 -0.00026 -0.00007
Yb9 0.00091 -0.00015 0.00374
Yb10 -0.00033 -0.00001 -0.00093
Yb11 -0.00033 0.00104 -0.00013
Yb12 0.00022 0.00017 0.00008
Yb13 -0.00022 -0.00012 -0.00017
Yb14 -0.00005 0.00016 0.00090
Yb15 0.00026 -0.00003 -0.00002
Yb16 -0.00039 -0.00027 -0.00032
Sm1 -0.00037 0.00060 -0.00010
Sm2 0.00070 -0.00127 0.00053
Sm3 0.00099 -0.00037 0.00088
Sm4 0.00660 0.00378 -0.00665
Sm5 -0.00054 0.00011 0.00047
Sm6 0.00049 0.00096 0.00029
Sm7 0.00465 0.00267 -0.00500
Sm8 -0.03551 0.00206 0.00196

Sm8 moved by -0.01500 0.00004 0.00004; energy -541683.673659
Eu1 -0.00049 -0.00002 -0.00144
Eu2 0.00000 0.00067 0.00050
Eu3 -0.00038 -0.00080 0.00122
Eu4 -0.00010 -0.00038 -0.00028
Eu5 0.00023 0.00042 -0.00002
Eu6 0.00007 -0.00055 -0.00022
Eu7 0.00001 0.00049 -0.00026
Eu8 -0.00013 -0.00011 0.00072
Eu9 0.00061 -0.00220 -0.00025
Eu10 -0.00003 -0.00024 0.00006
Eu11 -0.00020 -0.00055 -0.00020
Eu12 -0.00025 0.00025 -0.00017
Eu13 -0.00969 0.00444 -0.00180
Eu14 -0.00060 -0.00027 -0.00044
Eu15 0.00012 -0.00044 0.00019
Eu16 0.00008 -0.00040 0.00051
Eu17 -0.00013 -0.00120 0.00019
Eu18 0.00021 0.00035 -0.00048
Eu19 -0.00018 -0.00015 -0.00018
Eu20 -0.00133 0.00113 -0.00022
Eu21 -0.00890 0.00571 -0.00090
Eu22 -0.00009 0.00014 0.00078
Eu23 0.00035 0.00031 -0.00012
Eu24 0.00043 0.00008 0.00045
Eu25 -0.00051 -0.00020 0.00033
Eu26 -0.00104 0.00034 0.00073
Eu27 -0.00040 0.00013 0.00012
Eu28 -0.00199 -0.00102 -0.00075
Eu29 0.00051 0.00051 -0.00017
Eu30 -0.00024 -0.00032 -0.00037
Yb1 0.00015 0.00075 -0.00044
Yb2 -0.00014 -0.00036 -0.00042
Yb3 -0.00030 0.00033 0.00017
Yb4 0.00043 -0.00036 -0.00035
Yb5 -0.00106 -0.00048 -0.00340
Yb6 -0.00043 0.00047 0.00042
Yb7 0.00075 -0.00013 0.00139
Yb8 -0.00006 -0.00027 -0.00004
Yb9 -0.00030 -0.00008 -0.00222
Yb10 -0.00001 -0.00027 -0.00106
Yb11 -0.00022 -0.00073 0.00031
Yb12 0.00010 0.00044 0.00023
Yb13 -0.00011 -0.00031 0.00021
Yb14 -0.00040 0.00042 -0.00004
Yb15 0.00029 0.00021 -0.00051
Yb16 0.00040 -0.00024 -0.00033
Sm1 0.00024 0.00061 0.00012
Sm2 -0.00063 0.00076 -0.00135
Sm3 -0.00002 -0.00045 0.00018
Sm4 -0.00551 -0.00262 0.00704
Sm5 -0.00016 -0.00047 0.00048
Sm6 0.00066 -0.00052 0.00001
Sm7 -0.00536 -0.00274 0.00476
Sm8 0.03584 -0.00020 -0.00280

Sm8 moved by 0.00415 0.01441 -0.00001; energy -541683.673647
Eu1 -0.00069 -0.00011 -0.00049
Eu2 -0.00004 0.00046 0.00001
Eu3 -0.00011 0.00002 0.00043
Eu4 0.00018 -0.00026 -0.00011
Eu5 0.00029 0.00052 0.00018
Eu6 -0.00003 -0.00006 0.00007
Eu7 -0.00057 0.00014 -0.00006
Eu8 -0.00008 -0.00002 0.00016
Eu9 0.00185 0.01238 0.00324
Eu10 0.00031 0.00114 0.00032
Eu11 0.00004 0.00004 0.00066
Eu12 -0.00036 -0.00005 0.00007
Eu13 -0.00295 -0.00046 -0.00046
Eu14 -0.00029 0.00006 -0.00040
Eu15 0.00034 0.00059 -0.00020
Eu16 0.00012 -0.00071 -0.00052
Eu17 0.00012 0.00993 0.00208
Eu18 -0.00014 -0.00009 -0.00030
Eu19 0.00007 0.00024 0.00016
Eu20 0.00007 0.00090 -0.00037
Eu21 -0.00277 0.00134 0.00037
Eu22 -0.00061 -0.00051 -0.00004
Eu23 0.00039 -0.00140 0.00027
Eu24 0.00006 0.00032 -0.00009
Eu25 0.00015 0.00056 0.00066
Eu26 0.00005 0.00021 0.00014
Eu27 -0.00047 -0.00079 -0.00094
Eu28 0.00190 0.00140 0.00001
Eu29 -0.00012 0.00042 0.00053
Eu30 -0.00007 -0.00088 -0.00066
Yb1 0.00002 0.00055 -0.00045
Yb2 0.00005 0.00038 -0.00126
Yb3 0.00000 0.00063 0.00011
Yb4 0.00013 -0.00004 -0.00006
Yb5 0.00050 0.00049 0.00201
Yb6 0.00041 0.00000 0.00024
Yb7 0.00006 0.00001 0.00074
Yb8 -0.00011 0.00086 0.00010
Yb9 0.00031 0.00033 0.00267
Yb10 -0.00063 -0.00119 -0.00086
Yb11 0.00065 0.00056 -0.00013
Yb12 0.00010 0.00035 -0.00010
Yb13 -0.00015 -0.00022 -0.00004
Yb14 -0.00020 0.00009 0.00022
Yb15 0.00018 -0.00005 -0.00008
Yb16 0.00011 -0.00067 -0.00041
Sm1 -0.00010 0.00047 0.00010
Sm2 -0.00071 0.00031 -0.00027
Sm3 0.00135 -0.00088 0.00059
Sm4 0.00578 0.00269 -0.00586
Sm5 0.00002 -0.00086 0.00053
Sm6 0.00052 0.00122 -0.00019
Sm7 0.00380 0.00192 -0.00360
Sm8 -0.00866 -0.03243 0.00114

Sm8 moved by -0.00415 -0.01441 0.00001; energy -541683.673667
Eu1 -0.00027 -0.00044 -0.00153
Eu2 -0.00006 0.00048 0.00056
Eu3 -0.00066 -0.00093 0.00103
Eu4 -0.00020 -0.00028 -0.00040
Eu5 0.00020 0.00014 -0.00028
Eu6 0.00040 -0.00091 -0.00020
Eu7 0.00003 0.00046 0.00000
Eu8 0.00008 -0.00009 0.00047
Eu9 -0.00135 -0.01322 -0.00264
Eu10 -0.00047 -0.00086 -0.00004
Eu11 -0.00054 -0.00049 -0.00014
Eu12 0.00013 -0.00008 0.00007
Eu13 0.00281 -0.00148 0.00021
Eu14 0.00014 -0.00045 -0.00066
Eu15 -0.00039 -0.00022 -0.00001
Eu16 0.00031 -0.00005 0.00040
Eu17 -0.00140 -0.01049 -0.00170
Eu18 0.00032 0.00019 -0.00061
Eu19 -0.00003 0.00021 0.00002
Eu20 -0.00041 0.00030 -0.00089
Eu21 0.00327 -0.00023 0.00081
Eu22 0.00014 0.00047 0.00085
Eu23 0.00082 0.00106 0.00004
Eu24 -0.00031 -0.00004 -0.00051
Eu25 -0.00077 -0.00097 0.00055
Eu26 -0.00014 -0.00075 0.00003
Eu27 -0.00043 0.00055 0.00032
Eu28 -0.00157 -0.00140 -0.00020
Eu29 0.00091 0.00027 -0.00005
Eu30 0.00006 -0.00067 -0.00033
Yb1 0.00091 0.00026 0.00001
Yb2 -0.00032 0.00003 -0.00043
Yb3 -0.00028 0.00042 0.00007
Yb4 0.00041 -0.00063 -0.00056
Yb5 -0.00021 -0.00076 -0.00228
Yb6 -0.00034 0.00045 0.00051
Yb7 0.00019 0.00002 0.00082
Yb8 -0.00036 -0.00140 -0.00020
Yb9 0.00027 -0.00056 -0.00115
Yb10 0.00027 0.00089 -0.00111
Yb11 -0.00121 -0.00026 0.00031
Yb12 0.00022 0.00025 0.00040
Yb13 -0.00018 -0.00021 0.00008
Yb14 -0.00025 0.00048 0.00064
Yb15 0.00038 0.00022 -0.00045
Yb16 -0.00007 0.00016 -0.00024
Sm1 -0.00004 0.00073 -0.00011
Sm2 0.00074 -0.00087 -0.00056
Sm3 -0.00042 0.00005 0.00046
Sm4 -0.00470 -0.00158 0.00632
Sm5 -0.00074 0.00049 0.00041
Sm6 0.00060 -0.00071 0.00041
Sm7 -0.00449 -0.00193 0.00333
Sm8 0.00908 0.03428 -0.00198

Sm8 moved by 0.00110 0.00364 0.01451; energy -541683.673640
Eu1 -0.00023 0.00015 -0.00100
Eu2 -0.00032 0.00015 0.00044
Eu3 -0.00046 -0.00031 0.00095
Eu4 -0.00001 -0.00028 -0.00023
Eu5 0.00000 0.00044 -0.00002
Eu6 0.00015 -0.00045 0.00006
Eu7 -0.00014 0.00020 0.00026
Eu8 -0.00032 -0.00003 0.00056
Eu9 0.00125 0.00478 0.00082
Eu10 0.00004 0.00067 0.00027
Eu11 0.00021 -0.00004 0.00052
Eu12 0.00015 -0.00031 0.00001
Eu13 0.00047 -0.00131 -0.00064
Eu14 -0.00016 -0.00020 -0.00062
Eu15 -0.00032 0.00013 0.00000
Eu16 -0.00024 -0.00051 -0.00005
Eu17 -0.00023 0.00414 0.00107
Eu18 -0.00032 -0.00005 -0.00040
Eu19 0.00060 0.00041 -0.00002
Eu20 0.00013 0.00097 0.00078
Eu21 0.00064 0.00027 0.00059
Eu22 -0.00035 -0.00041 -0.00052
Eu23 0.00046 -0.00056 0.00034
Eu24 -0.00075 0.00039 -0.00048
Eu25 -0.00033 -0.00009 0.00141
Eu26 -0.00017 0.00019 0.00141
Eu27 -0.00049 -0.00063 -0.00130
Eu28 0.00086 0.00041 0.00007
Eu29 0.00092 0.00075 0.00000
Eu30 -0.00016 -0.00065 -0.00024
Yb1 0.00071 0.00010 -0.00033
Yb2 -0.00036 0.00016 -0.00080
Yb3 -0.00017 0.00071 0.00032
Yb4 0.00029 -0.00004 -0.00015
Yb5 0.00366 0.00120 0.01194
Yb6 0.00022 0.00011 0.00028
Yb7 -0.00007 -0.00002 0.00037
Yb8 -0.00018 -0.00026 -0.00036
Yb9 0.00313 0.00100 0.01163
Yb10 -0.00043 -0.00063 -0.00106
Yb11 -0.00042 0.00018 0.00003
Yb12 0.00018 0.00022 0.00033
Yb13 -0.00052 -0.00021 0.00011
Yb14 -0.00013 -0.00010 0.00110
Yb15 0.00048 0.00009 0.00007
Yb16 -0.00007 -0.00020 -0.00041
Sm1 -0.00009 0.00070 -0.00048
Sm2 -0.00131 -0.00048 -0.00003
Sm3 0.00064 -0.00039 0.00053
Sm4 -0.00402 -0.00220 0.00378
Sm5 0.00001 -0.00047 0.00014
Sm6 0.00091 0.00055 0.00107
Sm7 -0.00335 -0.00175 0.00269
Sm8 0.00006 -0.00660 -0.03492

Sm8 moved by -0.00110 -0.00364 -0.01451; energy -541683.673666
Eu1 -0.00074 -0.00069 -0.00101
Eu2 0.00020 0.00080 0.00012
Eu3 -0.00029 -0.00060 0.00054
Eu4 -0.00002 -0.00026 -0.00027
Eu5 0.00049 0.00021 -0.00009
Eu6 0.00021 -0.00053 -0.00019
Eu7 -0.00038 0.00040 -0.00032
Eu8 0.00030 -0.00008 0.00007
Eu9 -0.00077 -0.00594 -0.00033
Eu10 -0.00019 -0.00039 0.00000
Eu11 -0.00071 -0.00043 0.00000
Eu12 -0.00038 0.00018 0.00013
Eu13 -0.00061 -0.00061 0.00039
Eu14 0.00002 -0.00020 -0.00045
Eu15 0.00028 0.00024 -0.00022
Eu16 0.00068 -0.00025 -0.00007
Eu17 -0.00106 -0.00439 -0.00063
Eu18 0.00052 0.00017 -0.00048
Eu19 -0.00058 0.00006 0.00018
Eu20 -0.00040 0.00018 -0.00212
Eu21 -0.00013 0.00082 0.00061
Eu22 -0.00010 0.00036 0.00135
Eu23 0.00074 0.00023 -0.00002
Eu24 0.00049 -0.00010 -0.00013
Eu25 -0.00028 -0.00031 -0.00024
Eu26 0.00000 -0.00066 -0.00116
Eu27 -0.00041 0.00036 0.00068
Eu28 -0.00045 -0.00040 -0.00022
Eu29 -0.00012 -0.00003 0.00049
Eu30 0.00015 -0.00089 -0.00075
Yb1 0.00022 0.00071 -0.00010
Yb2 0.00010 0.00027 -0.00089
Yb3 -0.00012 0.00035 -0.00015
Yb4 0.00025 -0.00063 -0.00047
Yb5 -0.00320 -0.00144 -0.01174
Yb6 -0.00015 0.00034 0.00047
Yb7 0.00034 0.00004 0.00121
Yb8 -0.00029 -0.00028 0.00027
Yb9 -0.00269 -0.00127 -0.01055
Yb10 0.00007 0.00034 -0.00092
Yb11 -0.00015 0.00012 0.00015
Yb12 0.00015 0.00038 -0.00002
Yb13 0.00018 -0.00022 -0.00009
Yb14 -0.00032 0.00067 -0.00024
Yb15 0.00007 0.00009 -0.00063
Yb16 0.00007 -0.00029 -0.00025
Sm1 -0.00008 0.00048 0.00050
Sm2 0.00124 -0.00011 -0.00080
Sm3 0.00028 -0.00042 0.00052
Sm4 0.00509 0.00333 -0.00326
Sm5 -0.00070 0.00008 0.00081
Sm6 0.00023 -0.00006 -0.00080
Sm7 0.00270 0.00170 -0.00300
Sm8 0.00033 0.00843 0.03402
```

The force constants are Φ(iα, jβ) = −ΔF(jβ)/Δu(iα), with the forces at rest taken off. In the first cell the force on Eu1 changes by -0.03305 eV/Å along its shift, so its spring that way is 0.03305/0.015 = 2.203 eV/Å² from this one sense. The two senses are averaged, and symmetry supplies the other atoms.

An exact Φ is symmetric, and each row sums to zero over the atoms, since moving the whole crystal costs nothing. The raw one is asymmetric by 0.00018 eV/Å² in root mean square and 0.0016 at most, and its sums miss zero by up to 0.00047. Both faults were taken out. That repair, weighted by the masses and applied to a mode's eigenvector, measures the mode's noise, which is taken as no less than the root-mean-square asymmetry divided by the mode's mean mass, weighted by the squared displacements. For the lowest mode its size is 7.51e-06 eV/Å²/amu, which is worth 521.47 × √7.51e-06 = 1.4 cm⁻¹. A mode whose frequency is under its own noise can't be told from zero.

Each site's own block of Φ gives the springs that hold it when all other atoms stand still, and the frequencies at which it would rattle alone:

| Site | Atoms | Principal springs (eV/Å²) | Lone frequencies (cm⁻¹) |
| --- | --- | --- | --- |
| Eu1 | 1 | 2.17 2.27 2.40 | 62 64 66 |
| Eu2 | 1 | 2.04 2.09 2.24 | 60 61 63 |
| Eu3 | 1 | 2.30 2.35 2.53 | 64 65 67 |
| Eu4 | 1 | 1.83 1.89 2.25 | 57 58 64 |
| Eu5 | 1 | 1.50 1.79 1.83 | 52 57 57 |
| Eu6 | 1 | 1.95 2.25 2.29 | 59 63 64 |
| Eu7 | 1 | 1.88 1.93 1.97 | 58 59 59 |
| Eu8 | 1 | 1.97 2.14 2.18 | 59 62 62 |
| Eu9 | 1 | 2.11 2.20 2.48 | 61 63 67 |
| Eu10 | 1 | 1.99 2.25 2.28 | 60 63 64 |
| Eu11 | 1 | 2.04 2.24 2.35 | 60 63 65 |
| Eu12 | 1 | 2.03 2.12 2.16 | 60 62 62 |
| Eu13 | 1 | 2.32 2.49 2.53 | 64 67 67 |
| Eu14 | 1 | 2.20 2.23 2.54 | 63 63 67 |
| Eu15 | 1 | 2.19 2.40 2.44 | 63 65 66 |
| Eu16 | 1 | 2.01 2.15 2.28 | 60 62 64 |
| Eu17 | 1 | 2.05 2.14 2.24 | 61 62 63 |
| Eu18 | 1 | 2.11 2.34 2.60 | 61 65 68 |
| Eu19 | 1 | 1.67 1.70 1.93 | 55 55 59 |
| Eu20 | 1 | 2.21 2.28 2.41 | 63 64 66 |
| Eu21 | 1 | 2.22 2.41 2.57 | 63 66 68 |
| Eu22 | 1 | 1.84 1.95 2.08 | 57 59 61 |
| Eu23 | 1 | 1.95 2.09 2.20 | 59 61 63 |
| Eu24 | 1 | 2.10 2.18 2.26 | 61 62 64 |
| Eu25 | 1 | 2.10 2.24 2.39 | 61 63 65 |
| Eu26 | 1 | 2.12 2.30 2.41 | 62 64 66 |
| Eu27 | 1 | 2.13 2.23 2.42 | 62 63 66 |
| Eu28 | 1 | 1.92 2.19 2.26 | 59 63 64 |
| Eu29 | 1 | 1.99 2.22 2.29 | 60 63 64 |
| Eu30 | 1 | 2.05 2.23 2.30 | 61 63 64 |
| Yb1 | 1 | 2.20 2.44 2.51 | 59 62 63 |
| Yb2 | 1 | 2.18 2.39 2.43 | 59 61 62 |
| Yb3 | 1 | 2.23 2.38 2.54 | 59 61 63 |
| Yb4 | 1 | 2.03 2.36 2.41 | 56 61 62 |
| Yb5 | 1 | 2.30 2.32 2.55 | 60 60 63 |
| Yb6 | 1 | 2.26 2.39 2.56 | 60 61 63 |
| Yb7 | 1 | 2.40 2.43 2.48 | 61 62 62 |
| Yb8 | 1 | 2.09 2.21 2.45 | 57 59 62 |
| Yb9 | 1 | 2.44 2.53 2.61 | 62 63 64 |
| Yb10 | 1 | 2.26 2.32 2.63 | 60 60 64 |
| Yb11 | 1 | 2.41 2.63 2.67 | 62 64 65 |
| Yb12 | 1 | 2.21 2.29 2.35 | 59 60 61 |
| Yb13 | 1 | 2.13 2.32 2.42 | 58 60 62 |
| Yb14 | 1 | 2.46 2.70 2.86 | 62 65 67 |
| Yb15 | 1 | 2.15 2.31 2.54 | 58 60 63 |
| Yb16 | 1 | 2.32 2.46 2.56 | 60 62 63 |
| Sm1 | 1 | 2.50 2.61 2.77 | 67 69 71 |
| Sm2 | 1 | 2.27 2.45 2.55 | 64 67 68 |
| Sm3 | 1 | 2.20 2.31 2.48 | 63 65 67 |
| Sm4 | 1 | 2.04 2.40 2.62 | 61 66 69 |
| Sm5 | 1 | 2.29 2.55 2.75 | 64 68 71 |
| Sm6 | 1 | 2.41 2.52 2.64 | 66 68 69 |
| Sm7 | 1 | 2.20 2.36 2.60 | 63 65 69 |
| Sm8 | 1 | 2.18 2.39 2.54 | 63 66 68 |

#### The modes

Dividing Φ by the square roots of the two masses gives the dynamical matrix, whose eigenvalues are the squared frequencies. Three are the crystal's rigid translations, which leaves 159 optical modes. The matrix was first split by the point group's representations, so that each mode has a label however close two frequencies lie. By symmetry the optical modes are 159A, allowed in both Raman and infrared spectra.

For the highest mode the eigenvalue is 0.0308 eV/Å²/amu, and 521.47 × √0.0308 = 91.6 cm⁻¹. The number of atoms that take part is the inverse of the sum of the squares of their shares of the kinetic energy.

| Mode | cm⁻¹ | THz | Symmetry | Allowed in | Atoms taking part | Kinetic energy and motion |
| --- | --- | --- | --- | --- | --- | --- |
| 1 | 21.3 | 0.64 | A | Raman and infrared | 36.4 | Eu 51%, Yb 33%, Sm 16% |
| 2 | 22.1 | 0.66 | A | Raman and infrared | 35.8 | Eu 54%, Yb 34% |
| 3 | 24.8 | 0.74 | A | Raman and infrared | 34.7 | Eu 47%, Yb 42% |
| 4 | 26.1 | 0.78 | A | Raman and infrared | 37.9 | Eu 49%, Yb 37% |
| 5 | 26.2 | 0.79 | A | Raman and infrared | 33.1 | Eu 51%, Yb 35% |
| 6 | 27.2 | 0.82 | A | Raman and infrared | 32.2 | Eu 54%, Yb 32% |
| 7 | 28.1 | 0.84 | A | Raman and infrared | 28.0 | Eu 52%, Yb 35% |
| 8 | 28.4 | 0.85 | A | Raman and infrared | 38.6 | Eu 65%, Yb 21% |
| 9 | 29.2 | 0.88 | A | Raman and infrared | 38.6 | Eu 49%, Yb 40% |
| 10 | 29.5 | 0.88 | A | Raman and infrared | 39.1 | Eu 61%, Yb 25% |
| 11 | 30.1 | 0.90 | A | Raman and infrared | 37.3 | Eu 58%, Yb 30% |
| 12 | 31.6 | 0.95 | A | Raman and infrared | 25.0 | Eu 53%, Yb 36% |
| 13 | 31.9 | 0.96 | A | Raman and infrared | 35.7 | Eu 59%, Yb 23%, Sm 18% |
| 14 | 32.8 | 0.98 | A | Raman and infrared | 27.5 | Eu 61%, Yb 27% |
| 15 | 33.2 | 0.99 | A | Raman and infrared | 32.4 | Eu 66%, Yb 23% |
| 16 | 34.6 | 1.04 | A | Raman and infrared | 30.5 | Eu 55%, Yb 23%, Sm 22% |
| 17 | 35.1 | 1.05 | A | Raman and infrared | 29.9 | Eu 49%, Yb 37% |
| 18 | 35.3 | 1.06 | A | Raman and infrared | 32.3 | Eu 55%, Yb 26%, Sm 19% |
| 19 | 35.9 | 1.08 | A | Raman and infrared | 29.8 | Eu 52%, Yb 27%, Sm 22% |
| 20 | 36.3 | 1.09 | A | Raman and infrared | 34.5 | Eu 44%, Yb 37%, Sm 20% |
| 21 | 37.2 | 1.12 | A | Raman and infrared | 33.0 | Eu 52%, Yb 37% |
| 22 | 37.8 | 1.13 | A | Raman and infrared | 36.3 | Eu 56%, Yb 30% |
| 23 | 38.0 | 1.14 | A | Raman and infrared | 35.8 | Eu 53%, Yb 32% |
| 24 | 38.3 | 1.15 | A | Raman and infrared | 36.7 | Eu 62%, Yb 22%, Sm 16% |
| 25 | 38.4 | 1.15 | A | Raman and infrared | 37.4 | Eu 58%, Yb 28% |
| 26 | 38.7 | 1.16 | A | Raman and infrared | 31.1 | Eu 66%, Yb 24% |
| 27 | 39.2 | 1.18 | A | Raman and infrared | 36.9 | Eu 59%, Yb 30% |
| 28 | 39.5 | 1.18 | A | Raman and infrared | 37.6 | Eu 55%, Yb 34% |
| 29 | 39.9 | 1.20 | A | Raman and infrared | 34.7 | Eu 56%, Yb 27%, Sm 17% |
| 30 | 40.3 | 1.21 | A | Raman and infrared | 35.1 | Eu 57%, Yb 32% |
| 31 | 40.4 | 1.21 | A | Raman and infrared | 31.6 | Eu 50%, Yb 40% |
| 32 | 40.6 | 1.22 | A | Raman and infrared | 36.9 | Eu 67%, Yb 20% |
| 33 | 41.1 | 1.23 | A | Raman and infrared | 30.5 | Eu 61%, Yb 25% |
| 34 | 41.5 | 1.24 | A | Raman and infrared | 35.3 | Eu 49%, Yb 34%, Sm 17% |
| 35 | 41.7 | 1.25 | A | Raman and infrared | 34.4 | Eu 55%, Yb 33% |
| 36 | 42.1 | 1.26 | A | Raman and infrared | 34.2 | Eu 66%, Yb 24% |
| 37 | 42.3 | 1.27 | A | Raman and infrared | 26.7 | Eu 53%, Yb 28%, Sm 18% |
| 38 | 42.9 | 1.29 | A | Raman and infrared | 33.9 | Eu 51%, Yb 27%, Sm 22% |
| 39 | 43.0 | 1.29 | A | Raman and infrared | 31.1 | Eu 53%, Yb 32%, Sm 16% |
| 40 | 44.1 | 1.32 | A | Raman and infrared | 36.0 | Eu 54%, Yb 33% |
| 41 | 44.5 | 1.33 | A | Raman and infrared | 36.8 | Eu 55%, Yb 29%, Sm 16% |
| 42 | 44.8 | 1.34 | A | Raman and infrared | 33.0 | Eu 58%, Yb 31% |
| 43 | 45.5 | 1.36 | A | Raman and infrared | 35.6 | Eu 61%, Yb 30% |
| 44 | 45.7 | 1.37 | A | Raman and infrared | 27.6 | Eu 73%, Yb 22% |
| 45 | 45.8 | 1.37 | A | Raman and infrared | 32.5 | Eu 57%, Yb 36% |
| 46 | 46.3 | 1.39 | A | Raman and infrared | 32.8 | Eu 63%, Yb 23% |
| 47 | 46.5 | 1.40 | A | Raman and infrared | 34.4 | Eu 52%, Yb 36% |
| 48 | 47.1 | 1.41 | A | Raman and infrared | 33.6 | Eu 55%, Yb 31% |
| 49 | 47.3 | 1.42 | A | Raman and infrared | 38.8 | Eu 58%, Yb 30% |
| 50 | 47.8 | 1.43 | A | Raman and infrared | 37.8 | Eu 59%, Yb 28% |
| 51 | 48.2 | 1.45 | A | Raman and infrared | 34.5 | Eu 61%, Yb 32% |
| 52 | 48.6 | 1.46 | A | Raman and infrared | 35.7 | Eu 53%, Yb 33% |
| 53 | 49.1 | 1.47 | A | Raman and infrared | 27.3 | Eu 51%, Yb 31%, Sm 18% |
| 54 | 49.1 | 1.47 | A | Raman and infrared | 33.4 | Eu 67%, Yb 22% |
| 55 | 49.7 | 1.49 | A | Raman and infrared | 27.8 | Eu 54%, Yb 28%, Sm 18% |
| 56 | 51.1 | 1.53 | A | Raman and infrared | 33.2 | Eu 50%, Yb 33%, Sm 17% |
| 57 | 52.1 | 1.56 | A | Raman and infrared | 39.5 | Eu 48%, Yb 39% |
| 58 | 53.3 | 1.60 | A | Raman and infrared | 24.5 | Eu 64%, Yb 24% |
| 59 | 53.7 | 1.61 | A | Raman and infrared | 30.6 | Eu 54%, Yb 33% |
| 60 | 53.9 | 1.62 | A | Raman and infrared | 35.8 | Eu 62%, Yb 24% |
| 61 | 54.2 | 1.63 | A | Raman and infrared | 34.2 | Eu 61%, Yb 31% |
| 62 | 54.7 | 1.64 | A | Raman and infrared | 33.6 | Eu 53%, Yb 36% |
| 63 | 54.8 | 1.64 | A | Raman and infrared | 35.3 | Eu 53%, Yb 38% |
| 64 | 55.2 | 1.65 | A | Raman and infrared | 39.4 | Eu 52%, Yb 38% |
| 65 | 55.5 | 1.66 | A | Raman and infrared | 27.4 | Eu 55%, Yb 41% |
| 66 | 55.6 | 1.67 | A | Raman and infrared | 28.4 | Eu 57%, Yb 31% |
| 67 | 56.2 | 1.69 | A | Raman and infrared | 33.6 | Eu 57%, Yb 30% |
| 68 | 56.6 | 1.70 | A | Raman and infrared | 26.7 | Eu 76%, Yb 16% |
| 69 | 56.7 | 1.70 | A | Raman and infrared | 27.9 | Eu 55%, Yb 40% |
| 70 | 57.2 | 1.71 | A | Raman and infrared | 31.2 | Eu 58%, Yb 29% |
| 71 | 57.8 | 1.73 | A | Raman and infrared | 29.1 | Eu 67%, Yb 21% |
| 72 | 58.7 | 1.76 | A | Raman and infrared | 32.2 | Yb 43%, Eu 43% |
| 73 | 59.2 | 1.77 | A | Raman and infrared | 31.5 | Eu 54%, Yb 34% |
| 74 | 59.6 | 1.79 | A | Raman and infrared | 32.3 | Eu 57%, Yb 30% |
| 75 | 60.0 | 1.80 | A | Raman and infrared | 32.8 | Eu 58%, Yb 26%, Sm 16% |
| 76 | 60.3 | 1.81 | A | Raman and infrared | 26.6 | Eu 58%, Yb 35% |
| 77 | 60.3 | 1.81 | A | Raman and infrared | 29.6 | Eu 52%, Yb 32%, Sm 16% |
| 78 | 61.1 | 1.83 | A | Raman and infrared | 26.0 | Eu 63%, Yb 28% |
| 79 | 61.6 | 1.85 | A | Raman and infrared | 30.8 | Eu 57%, Yb 33% |
| 80 | 62.0 | 1.86 | A | Raman and infrared | 35.4 | Eu 57%, Yb 36% |
| 81 | 62.2 | 1.86 | A | Raman and infrared | 28.5 | Eu 53%, Yb 34% |
| 82 | 63.2 | 1.89 | A | Raman and infrared | 26.0 | Eu 67%, Yb 23% |
| 83 | 63.5 | 1.91 | A | Raman and infrared | 30.1 | Eu 52%, Yb 38% |
| 84 | 63.9 | 1.92 | A | Raman and infrared | 31.5 | Eu 55%, Yb 27%, Sm 18% |
| 85 | 64.0 | 1.92 | A | Raman and infrared | 34.7 | Eu 57%, Yb 34% |
| 86 | 64.1 | 1.92 | A | Raman and infrared | 33.0 | Eu 52%, Yb 32%, Sm 16% |
| 87 | 64.6 | 1.94 | A | Raman and infrared | 33.1 | Eu 49%, Yb 40% |
| 88 | 64.6 | 1.94 | A | Raman and infrared | 33.1 | Eu 61%, Yb 30% |
| 89 | 65.1 | 1.95 | A | Raman and infrared | 30.4 | Eu 53%, Yb 32% |
| 90 | 65.4 | 1.96 | A | Raman and infrared | 29.7 | Eu 53%, Yb 25%, Sm 22% |
| 91 | 66.0 | 1.98 | A | Raman and infrared | 29.5 | Eu 54%, Yb 33% |
| 92 | 66.2 | 1.98 | A | Raman and infrared | 30.3 | Eu 49%, Yb 35%, Sm 16% |
| 93 | 66.7 | 2.00 | A | Raman and infrared | 33.6 | Eu 59%, Yb 29% |
| 94 | 67.2 | 2.02 | A | Raman and infrared | 32.4 | Eu 60%, Yb 29% |
| 95 | 67.3 | 2.02 | A | Raman and infrared | 30.2 | Eu 65%, Yb 22% |
| 96 | 67.9 | 2.04 | A | Raman and infrared | 39.8 | Eu 63%, Yb 28% |
| 97 | 68.2 | 2.05 | A | Raman and infrared | 35.2 | Eu 59%, Yb 35% |
| 98 | 68.6 | 2.06 | A | Raman and infrared | 32.8 | Eu 55%, Yb 34% |
| 99 | 68.7 | 2.06 | A | Raman and infrared | 32.5 | Eu 55%, Yb 32% |
| 100 | 69.1 | 2.07 | A | Raman and infrared | 35.4 | Eu 54%, Yb 30%, Sm 16% |
| 101 | 69.5 | 2.08 | A | Raman and infrared | 33.4 | Eu 61%, Yb 28% |
| 102 | 69.7 | 2.09 | A | Raman and infrared | 34.1 | Eu 54%, Yb 36% |
| 103 | 69.9 | 2.09 | A | Raman and infrared | 35.2 | Eu 59%, Yb 29% |
| 104 | 70.1 | 2.10 | A | Raman and infrared | 39.2 | Eu 54%, Yb 30%, Sm 16% |
| 105 | 70.8 | 2.12 | A | Raman and infrared | 34.9 | Eu 52%, Yb 36% |
| 106 | 71.2 | 2.13 | A | Raman and infrared | 36.3 | Eu 64%, Yb 26% |
| 107 | 71.3 | 2.14 | A | Raman and infrared | 29.0 | Eu 54%, Yb 33% |
| 108 | 71.6 | 2.15 | A | Raman and infrared | 35.4 | Eu 57%, Yb 31% |
| 109 | 71.7 | 2.15 | A | Raman and infrared | 41.5 | Eu 57%, Yb 32% |
| 110 | 71.9 | 2.15 | A | Raman and infrared | 30.1 | Eu 61%, Yb 33% |
| 111 | 72.8 | 2.18 | A | Raman and infrared | 31.9 | Eu 52%, Yb 32%, Sm 16% |
| 112 | 73.0 | 2.19 | A | Raman and infrared | 29.3 | Eu 64%, Yb 26% |
| 113 | 73.3 | 2.20 | A | Raman and infrared | 31.7 | Eu 60%, Yb 26% |
| 114 | 73.5 | 2.20 | A | Raman and infrared | 36.0 | Eu 56%, Yb 28%, Sm 17% |
| 115 | 73.8 | 2.21 | A | Raman and infrared | 33.4 | Eu 54%, Yb 29%, Sm 17% |
| 116 | 74.3 | 2.23 | A | Raman and infrared | 38.2 | Eu 51%, Yb 36% |
| 117 | 74.8 | 2.24 | A | Raman and infrared | 36.9 | Eu 54%, Yb 32% |
| 118 | 75.9 | 2.27 | A | Raman and infrared | 32.7 | Eu 63%, Yb 31% |
| 119 | 76.6 | 2.30 | A | Raman and infrared | 33.4 | Eu 50%, Yb 38% |
| 120 | 77.4 | 2.32 | A | Raman and infrared | 28.9 | Eu 52%, Yb 34% |
| 121 | 78.2 | 2.34 | A | Raman and infrared | 34.4 | Eu 62%, Yb 32% |
| 122 | 78.8 | 2.36 | A | Raman and infrared | 28.0 | Eu 50%, Yb 41% |
| 123 | 79.4 | 2.38 | A | Raman and infrared | 33.3 | Eu 59%, Yb 29% |
| 124 | 79.5 | 2.38 | A | Raman and infrared | 35.1 | Eu 56%, Yb 33% |
| 125 | 79.7 | 2.39 | A | Raman and infrared | 32.0 | Eu 52%, Yb 36% |
| 126 | 80.4 | 2.41 | A | Raman and infrared | 30.5 | Eu 60%, Yb 28% |
| 127 | 80.6 | 2.42 | A | Raman and infrared | 35.2 | Eu 51%, Yb 37% |
| 128 | 80.9 | 2.43 | A | Raman and infrared | 29.8 | Eu 50%, Yb 39% |
| 129 | 81.0 | 2.43 | A | Raman and infrared | 29.6 | Eu 64%, Yb 26% |
| 130 | 81.5 | 2.44 | A | Raman and infrared | 32.5 | Eu 50%, Yb 35%, Sm 15% |
| 131 | 81.8 | 2.45 | A | Raman and infrared | 31.5 | Eu 59%, Yb 30% |
| 132 | 82.0 | 2.46 | A | Raman and infrared | 35.5 | Eu 60%, Yb 26% |
| 133 | 82.2 | 2.47 | A | Raman and infrared | 34.6 | Eu 54%, Yb 31% |
| 134 | 82.9 | 2.49 | A | Raman and infrared | 30.2 | Eu 52%, Yb 25%, Sm 23% |
| 135 | 83.3 | 2.50 | A | Raman and infrared | 24.1 | Eu 60%, Yb 28% |
| 136 | 83.4 | 2.50 | A | Raman and infrared | 20.8 | Eu 70%, Yb 21% |
| 137 | 83.5 | 2.50 | A | Raman and infrared | 28.9 | Eu 53%, Yb 30%, Sm 17% |
| 138 | 83.8 | 2.51 | A | Raman and infrared | 28.2 | Eu 61%, Yb 28% |
| 139 | 84.1 | 2.52 | A | Raman and infrared | 36.4 | Eu 56%, Yb 30% |
| 140 | 84.2 | 2.52 | A | Raman and infrared | 33.7 | Eu 56%, Yb 23%, Sm 21% |
| 141 | 84.4 | 2.53 | A | Raman and infrared | 25.0 | Eu 58%, Yb 29% |
| 142 | 84.7 | 2.54 | A | Raman and infrared | 35.1 | Eu 46%, Yb 31%, Sm 23% |
| 143 | 84.8 | 2.54 | A | Raman and infrared | 30.9 | Eu 56%, Yb 27%, Sm 17% |
| 144 | 85.4 | 2.56 | A | Raman and infrared | 22.4 | Eu 44%, Yb 28%, Sm 28% |
| 145 | 85.7 | 2.57 | A | Raman and infrared | 22.4 | Eu 56%, Yb 32% |
| 146 | 86.1 | 2.58 | A | Raman and infrared | 24.4 | Eu 56%, Yb 27%, Sm 17% |
| 147 | 86.4 | 2.59 | A | Raman and infrared | 34.4 | Eu 53%, Sm 25%, Yb 21% |
| 148 | 86.9 | 2.61 | A | Raman and infrared | 18.5 | Eu 45%, Sm 35%, Yb 20% |
| 149 | 87.1 | 2.61 | A | Raman and infrared | 11.9 | Sm 50%, Eu 32%, Yb 18% |
| 150 | 87.7 | 2.63 | A | Raman and infrared | 12.6 | Eu 51%, Sm 35% |
| 151 | 87.7 | 2.63 | A | Raman and infrared | 11.1 | Eu 45%, Sm 33%, Yb 21% |
| 152 | 88.0 | 2.64 | A | Raman and infrared | 21.0 | Eu 56%, Sm 25%, Yb 19% |
| 153 | 88.4 | 2.65 | A | Raman and infrared | 19.5 | Eu 67%, Sm 19% |
| 154 | 88.8 | 2.66 | A | Raman and infrared | 17.9 | Eu 46%, Sm 37%, Yb 18% |
| 155 | 89.0 | 2.67 | A | Raman and infrared | 22.8 | Eu 44%, Sm 34%, Yb 23% |
| 156 | 89.7 | 2.69 | A | Raman and infrared | 23.8 | Eu 45%, Sm 33%, Yb 22% |
| 157 | 89.9 | 2.69 | A | Raman and infrared | 29.3 | Eu 53%, Sm 31%, Yb 16% |
| 158 | 91.0 | 2.73 | A | Raman and infrared | 13.0 | Eu 48%, Sm 46% |
| 159 | 91.6 | 2.74 | A | Raman and infrared | 12.1 | Sm 56%, Eu 37% |

The eigenvectors of the lowest and highest modes follow, weighted by mass and of unit length, with one partner of any degenerate set:

| Atom | 21 cm⁻¹ (A) | 22 cm⁻¹ (A) | 25 cm⁻¹ (A) | 91 cm⁻¹ (A) | 92 cm⁻¹ (A) |
| --- | --- | --- | --- | --- | --- |
| Eu1 | 0.068 -0.048 0.016 | -0.084 0.153 0.007 | 0.051 0.100 -0.020 | 0.017 0.022 -0.020 | -0.125 -0.067 0.120 |
| Eu2 | 0.049 -0.196 -0.034 | -0.054 0.017 -0.012 | -0.119 -0.182 0.033 | -0.010 -0.009 0.020 | -0.026 -0.006 -0.038 |
| Eu3 | 0.059 -0.103 -0.037 | -0.067 0.115 0.013 | -0.011 0.067 0.059 | 0.150 0.198 -0.132 | 0.061 -0.028 -0.019 |
| Eu4 | 0.094 -0.122 0.001 | -0.028 -0.013 -0.028 | -0.009 0.066 -0.062 | 0.015 -0.004 0.013 | 0.099 0.009 -0.041 |
| Eu5 | 0.099 -0.139 0.014 | 0.013 0.044 0.024 | 0.029 0.105 -0.036 | 0.005 0.001 0.045 | 0.003 -0.008 0.012 |
| Eu6 | 0.016 -0.019 0.005 | -0.080 0.188 0.014 | 0.038 0.101 -0.012 | -0.032 0.008 -0.041 | 0.008 0.017 0.034 |
| Eu7 | 0.068 -0.125 -0.013 | 0.033 -0.028 0.026 | -0.027 0.131 0.046 | -0.093 -0.081 0.074 | -0.050 -0.009 0.018 |
| Eu8 | 0.044 -0.053 0.014 | 0.090 -0.130 -0.014 | -0.014 0.093 -0.112 | -0.023 0.003 -0.044 | -0.012 0.012 0.004 |
| Eu9 | -0.121 0.130 -0.031 | 0.005 -0.001 -0.008 | 0.044 0.074 -0.010 | -0.100 -0.069 -0.127 | -0.067 0.040 0.057 |
| Eu10 | -0.073 0.086 0.014 | 0.075 -0.091 0.019 | -0.006 -0.002 0.059 | 0.062 0.101 -0.043 | -0.078 -0.050 0.036 |
| Eu11 | 0.041 -0.029 0.044 | 0.127 -0.101 0.021 | 0.006 0.097 0.024 | 0.004 -0.037 0.048 | -0.006 0.004 -0.134 |
| Eu12 | 0.026 0.070 -0.006 | 0.093 -0.134 -0.007 | 0.015 0.028 -0.044 | -0.007 -0.047 -0.030 | 0.016 0.009 0.015 |
| Eu13 | -0.055 0.140 0.017 | -0.069 0.016 -0.024 | -0.031 -0.078 -0.025 | 0.292 0.135 -0.191 | 0.175 -0.004 -0.006 |
| Eu14 | -0.049 0.115 0.058 | 0.092 -0.119 -0.042 | -0.007 -0.015 -0.070 | 0.021 0.079 -0.008 | 0.001 -0.018 0.083 |
| Eu15 | -0.054 0.179 -0.013 | 0.041 -0.073 -0.008 | 0.047 -0.064 -0.058 | -0.030 0.095 0.034 | -0.133 0.095 -0.033 |
| Eu16 | 0.116 -0.093 0.037 | -0.009 0.115 0.023 | 0.100 0.133 -0.062 | 0.000 -0.011 0.015 | -0.138 0.037 0.098 |
| Eu17 | -0.079 0.138 -0.030 | -0.011 0.107 0.021 | 0.113 0.108 0.017 | -0.079 -0.046 -0.006 | -0.053 -0.031 0.043 |
| Eu18 | 0.087 -0.180 -0.003 | 0.030 -0.070 -0.022 | -0.023 -0.090 -0.004 | 0.022 0.029 -0.025 | -0.048 -0.026 0.023 |
| Eu19 | 0.071 -0.172 0.005 | -0.054 0.071 0.001 | -0.024 -0.214 -0.088 | -0.019 -0.006 0.034 | 0.043 0.007 -0.012 |
| Eu20 | 0.034 0.010 0.010 | -0.054 0.211 0.032 | 0.153 0.119 0.021 | -0.003 -0.007 -0.093 | 0.022 0.039 -0.165 |
| Eu21 | -0.075 0.143 0.020 | 0.010 -0.016 0.056 | 0.014 -0.093 0.089 | 0.145 0.134 0.108 | 0.181 -0.136 0.137 |
| Eu22 | 0.048 -0.100 -0.021 | -0.058 0.134 0.010 | 0.039 0.028 0.027 | -0.007 -0.068 0.028 | 0.004 0.001 -0.032 |
| Eu23 | -0.068 0.113 -0.046 | 0.079 -0.086 -0.028 | 0.084 0.077 -0.023 | 0.040 0.027 -0.016 | 0.088 -0.043 -0.028 |
| Eu24 | -0.015 0.024 0.016 | 0.089 -0.126 0.044 | -0.030 0.069 0.043 | 0.107 0.064 -0.166 | 0.039 0.005 -0.116 |
| Eu25 | -0.035 0.036 -0.017 | 0.083 -0.141 0.034 | -0.068 -0.002 0.108 | -0.047 -0.018 0.010 | -0.024 0.017 -0.020 |
| Eu26 | -0.049 0.062 0.013 | 0.082 -0.166 -0.044 | 0.018 0.093 -0.047 | 0.027 0.010 0.019 | 0.007 -0.021 -0.041 |
| Eu27 | 0.013 -0.092 -0.030 | 0.100 -0.156 -0.004 | -0.022 -0.011 0.035 | -0.006 -0.008 0.130 | 0.004 0.012 -0.137 |
| Eu28 | -0.056 0.129 -0.023 | -0.054 0.061 -0.009 | 0.027 -0.059 -0.077 | 0.029 -0.067 -0.042 | 0.019 -0.011 0.024 |
| Eu29 | 0.035 -0.013 -0.027 | 0.065 -0.159 -0.006 | -0.006 0.088 -0.057 | -0.023 0.015 -0.023 | -0.062 -0.025 0.081 |
| Eu30 | -0.050 0.039 0.026 | -0.081 0.120 0.009 | -0.005 -0.171 -0.008 | 0.046 0.034 -0.049 | -0.023 -0.031 0.046 |
| Yb1 | -0.020 -0.014 0.012 | -0.136 0.127 -0.022 | -0.125 -0.206 0.004 | 0.052 -0.047 -0.011 | -0.008 0.010 0.028 |
| Yb2 | 0.042 -0.158 -0.033 | 0.056 -0.153 0.002 | -0.101 -0.059 0.090 | 0.021 -0.009 0.034 | 0.022 -0.004 0.004 |
| Yb3 | 0.129 -0.107 0.015 | 0.051 -0.066 -0.054 | 0.062 0.072 -0.124 | -0.003 -0.005 -0.013 | 0.041 0.004 -0.059 |
| Yb4 | 0.038 0.008 -0.016 | 0.103 -0.176 -0.083 | 0.059 0.091 -0.071 | -0.003 -0.003 0.025 | -0.014 0.003 0.050 |
| Yb5 | -0.065 -0.001 0.011 | 0.081 -0.162 0.021 | -0.087 -0.006 0.140 | -0.031 -0.002 0.003 | -0.003 0.010 -0.046 |
| Yb6 | -0.027 0.075 0.050 | -0.081 0.105 0.028 | -0.039 -0.171 -0.032 | -0.074 -0.023 -0.043 | 0.007 0.020 -0.025 |
| Yb7 | 0.055 -0.102 0.016 | -0.119 0.110 -0.025 | -0.070 -0.216 -0.039 | 0.000 0.012 0.037 | 0.034 -0.016 -0.009 |
| Yb8 | -0.088 0.061 -0.046 | -0.082 0.125 -0.017 | 0.039 -0.041 -0.024 | 0.016 0.044 -0.020 | -0.008 0.020 0.031 |
| Yb9 | 0.048 -0.059 -0.010 | -0.110 0.140 0.002 | 0.070 -0.028 0.004 | -0.002 0.028 0.040 | 0.013 0.039 -0.035 |
| Yb10 | -0.088 0.118 -0.013 | -0.058 0.177 0.026 | 0.080 0.123 0.045 | 0.024 0.005 0.014 | 0.048 0.019 -0.012 |
| Yb11 | -0.100 0.121 0.067 | -0.090 0.074 -0.002 | -0.123 -0.177 0.014 | -0.061 0.091 0.007 | -0.061 0.012 -0.095 |
| Yb12 | 0.111 -0.094 -0.002 | 0.059 -0.060 0.002 | 0.010 0.124 0.010 | -0.002 0.030 0.014 | -0.019 0.021 -0.022 |
| Yb13 | 0.105 -0.155 0.010 | 0.056 0.004 0.034 | 0.047 0.113 0.095 | 0.032 0.082 0.019 | 0.001 -0.018 0.075 |
| Yb14 | 0.064 -0.196 -0.044 | -0.050 -0.019 -0.048 | -0.086 -0.135 0.024 | -0.028 -0.010 -0.098 | -0.132 0.073 -0.027 |
| Yb15 | 0.025 -0.160 -0.020 | 0.047 -0.132 0.004 | -0.150 -0.069 0.064 | 0.020 0.000 -0.028 | 0.018 -0.005 0.039 |
| Yb16 | -0.117 0.179 0.032 | -0.002 -0.033 -0.070 | 0.026 -0.066 -0.061 | -0.031 -0.066 0.024 | 0.016 -0.036 -0.035 |
| Sm1 | 0.087 -0.115 -0.026 | -0.023 0.077 0.034 | 0.035 0.080 0.033 | -0.047 -0.140 -0.167 | 0.208 -0.055 0.237 |
| Sm2 | -0.117 0.126 0.056 | 0.009 -0.039 0.042 | -0.082 -0.048 0.097 | 0.050 -0.193 -0.119 | 0.115 0.038 0.272 |
| Sm3 | -0.065 0.159 0.032 | 0.021 -0.089 0.012 | -0.068 -0.057 -0.058 | -0.226 -0.125 0.195 | -0.107 -0.036 0.050 |
| Sm4 | 0.005 0.063 0.013 | -0.051 0.187 0.045 | 0.102 0.118 0.036 | 0.079 -0.049 0.190 | 0.056 0.049 -0.436 |
| Sm5 | -0.110 0.146 0.027 | -0.010 0.028 0.012 | -0.011 -0.130 -0.010 | -0.036 -0.117 0.078 | 0.042 0.070 -0.066 |
| Sm6 | -0.003 -0.022 -0.058 | -0.112 0.127 -0.010 | -0.019 -0.045 0.012 | -0.242 -0.097 0.297 | -0.027 -0.071 0.035 |
| Sm7 | -0.047 0.101 -0.044 | 0.067 -0.142 -0.015 | -0.007 0.095 -0.053 | 0.043 -0.037 0.042 | 0.132 0.064 -0.112 |
| Sm8 | -0.058 0.129 -0.007 | -0.008 0.043 -0.001 | 0.089 0.084 0.049 | -0.055 0.142 -0.037 | -0.291 -0.007 0.159 |

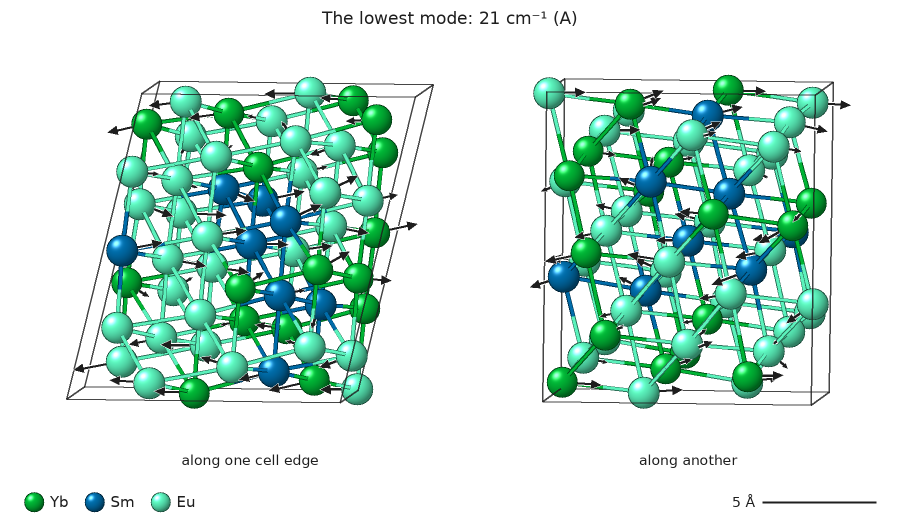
The lowest mode of ordering F3-866 (P1), at 21 cm⁻¹ (A). Its kinetic energy and motion: Eu 51%, Yb 33%, Sm 16%. The arrows give the atoms' displacements, much enlarged and seen along two edges of the cell. Those under 15% of the largest are left out.

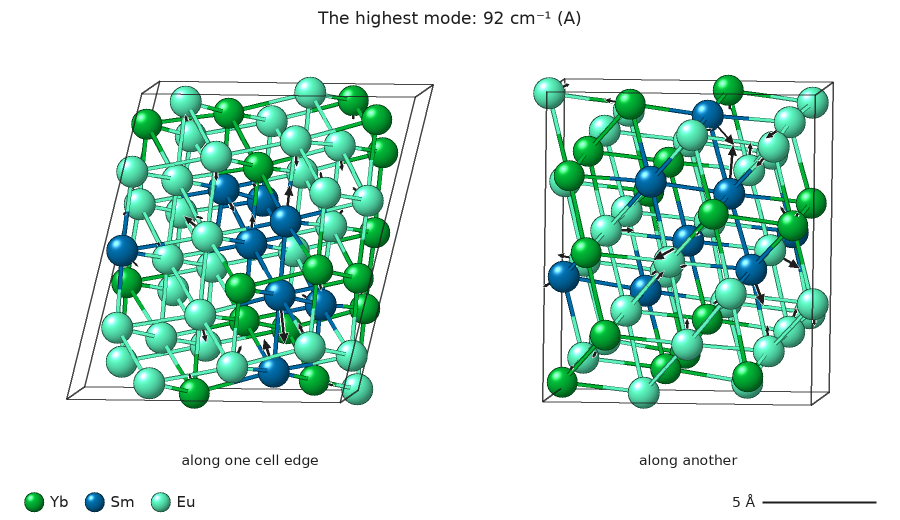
The highest mode of ordering F3-866 (P1), at 92 cm⁻¹ (A). Its kinetic energy and motion: Sm 56%, Eu 37%. The arrows give the atoms' displacements, much enlarged and seen along two edges of the cell. Those under 15% of the largest are left out.

#### Convergence and error bars

To test the settings, a mode was frozen in, by 0.03 Å for the atom that moves most, in both senses. The table has its normal coordinate Q in Å √amu, and the returned forces projected on it, in eV/(Å √amu). The frequency is 521.47 times the root of (F₋ − F₊)/2Q.

| Mode | k-mesh | Cutoff (eV) | Q | F₊ | F₋ | cm⁻¹ |
| --- | --- | --- | --- | --- | --- | --- |
| 21 cm⁻¹ (A) | 3×3×3 | 500 | 1.80461 | -0.002977 | 0.003058 | 21.32 |
| 21 cm⁻¹ (A) | 5×5×4 | 500 | 1.80461 | -0.003124 | 0.002944 | 21.38 |
| 21 cm⁻¹ (A) | 3×3×3 | 650 | 1.80461 | -0.002986 | 0.003050 | 21.32 |
| 92 cm⁻¹ (A) | 3×3×3 | 500 | 0.83127 | -0.025581 | 0.025656 | 91.55 |
| 92 cm⁻¹ (A) | 5×5×4 | 500 | 0.83127 | -0.025735 | 0.025325 | 91.39 |
| 92 cm⁻¹ (A) | 3×3×3 | 650 | 0.83127 | -0.025582 | 0.025676 | 91.56 |

So the mode at 21 cm⁻¹ (A) moves by 0.06 for the finer mesh, 0.00 for the higher cutoff, 0.00 for freezing the mode in place of single atoms and 0.05 for the noise in the force constants, which add in quadrature to ±0.1 cm⁻¹.

So the mode at 92 cm⁻¹ (A) moves by 0.16 for the finer mesh, 0.02 for the higher cutoff, 0.01 for freezing the mode in place of single atoms and 0.01 for the noise in the force constants, which add in quadrature to ±0.2 cm⁻¹.

The error bars are numerical, and rounded up. They leave out the functional's own error, which is usually the larger, and all effects of temperature.

#### Against the learned potential

The search kept no frequencies for this cell, so they can't be compared.

```
Our DFT code, r²SCAN+rVV10+U with spin, the search for a lower electronic state: 54 atoms (P1 at rest), 2×2×2 k-points, 500 eV, 5.1 min on one NVIDIA H100 GPU
Our DFT code, r²SCAN+rVV10+U with spin, a relaxation of the cell and the atoms: 54 atoms (P1 at rest), 3×3×3 k-points, 500 eV, 49.8 min on one NVIDIA H100 GPU
Our DFT code, r²SCAN+rVV10+U with spin, the forces and stress at rest: 54 atoms (P1 at rest), 3×3×3 k-points, 500 eV, 9.5 min on one NVIDIA H100 GPU
Our DFT code, r²SCAN+rVV10+U with spin, the forces of a displaced cell: 54 atoms (P1 at rest), 3×3×3 k-points, 500 eV, 9.7 min (median of 324 runs) on one NVIDIA H100 GPU
Our DFT code, r²SCAN+rVV10+U with spin, the forces of a frozen mode: 54 atoms (P1 at rest), 3×3×3 k-points, 500 eV, 4.0 min (median of 4 runs) on one NVIDIA H100 GPU
Our DFT code, r²SCAN+rVV10+U with spin, the forces of a frozen mode: 54 atoms (P1 at rest), 5×5×4 k-points, 500 eV, 22.2 min (median of 4 runs) on one NVIDIA H100 GPU
Our DFT code, r²SCAN+rVV10+U with spin, the forces of a frozen mode: 54 atoms (P1 at rest), 3×3×3 k-points, 650 eV, 7.6 min (median of 4 runs) on one NVIDIA H100 GPU
Our DFT code, r²SCAN+rVV10+U with spin, the search for a lower electronic state: 54 atoms (P1 at rest), 2×2×2 k-points, 500 eV, 7.9 min on one NVIDIA H100 GPU
Our DFT code, r²SCAN+rVV10+U with spin, a relaxation of the cell and the atoms: 54 atoms (P1 at rest), 3×3×3 k-points, 500 eV, 40.6 min on one NVIDIA H100 GPU
Our DFT code, r²SCAN+rVV10+U with spin, the forces and stress at rest: 54 atoms (P1 at rest), 3×3×3 k-points, 500 eV, 10.9 min on one NVIDIA H100 GPU
Our DFT code, r²SCAN+rVV10+U with spin, the forces of a displaced cell: 54 atoms (P1 at rest), 3×3×3 k-points, 500 eV, 9.4 min (median of 324 runs) on one NVIDIA H100 GPU
Our DFT code, r²SCAN+rVV10+U with spin, the forces of a frozen mode: 54 atoms (P1 at rest), 3×3×3 k-points, 500 eV, 3.5 min (median of 4 runs) on one NVIDIA H100 GPU
Our DFT code, r²SCAN+rVV10+U with spin, the forces of a frozen mode: 54 atoms (P1 at rest), 5×5×4 k-points, 500 eV, 18.9 min (median of 4 runs) on one NVIDIA H100 GPU
Our DFT code, r²SCAN+rVV10+U with spin, the forces of a frozen mode: 54 atoms (P1 at rest), 3×3×3 k-points, 650 eV, 6.1 min (median of 4 runs) on one NVIDIA H100 GPU
Our DFT code, r²SCAN+rVV10+U with spin, the search for a lower electronic state: 54 atoms (P1 at rest), 2×2×2 k-points, 500 eV, 15.7 min on one NVIDIA H100 GPU
Our DFT code, r²SCAN+rVV10+U with spin, a relaxation of the cell and the atoms: 54 atoms (P1 at rest), 3×3×3 k-points, 500 eV, 39.1 min on one NVIDIA H100 GPU
Our DFT code, r²SCAN+rVV10+U with spin, the forces and stress at rest: 54 atoms (P1 at rest), 3×3×3 k-points, 500 eV, 10.1 min on one NVIDIA H100 GPU
Our DFT code, r²SCAN+rVV10+U with spin, the forces of a displaced cell: 54 atoms (P1 at rest), 3×3×3 k-points, 500 eV, 3.9 min (median of 324 runs) on one NVIDIA H100 GPU
Our DFT code, r²SCAN+rVV10+U with spin, the forces of a frozen mode: 54 atoms (P1 at rest), 3×3×3 k-points, 500 eV, 3.7 min (median of 4 runs) on one NVIDIA H100 GPU
Our DFT code, r²SCAN+rVV10+U with spin, the forces of a frozen mode: 54 atoms (P1 at rest), 5×5×4 k-points, 500 eV, 20.0 min (median of 4 runs) on one NVIDIA H100 GPU
Our DFT code, r²SCAN+rVV10+U with spin, the forces of a frozen mode: 54 atoms (P1 at rest), 3×3×3 k-points, 650 eV, 8.2 min (median of 4 runs) on one NVIDIA H100 GPU
```

### Limits

Only Γ was calculated, so these modes say nothing of distortions that enlarge the cell. They are harmonic, at 0 K.
